# Simulated properties of AlCrGaAgBr8O, polymorph F1 (part 1 of 5)

The nominal charges in AlCrGaAgBr8O are Al +3, Cr +3, Ga +3, Ag +1, Br -1 and O -2. A structure search gave the polymorphs and their orderings their names. “The learned potential” is the interatomic potential of that search. PET-MAD and PET-OMat are open learned potentials, and are named wherever they're used. Our DFT code, like VASP, is a plane-wave DFT code. These logs supplement a report on the compound, whose other calculations supply the inputs that aren't derived here.

F1-1, one ordering of polymorph F1, as relaxed in r²SCAN+rVV10 with no U, in fractional coordinates:
P-1; a 7.700, b 8.461, c 13.257, α 73.6, β 74.2, γ 70.2
Al 2i 0.205 0.298 0.748
Cr 2i 0.718 0.926 0.409
Ga 2i 0.808 0.121 0.174
Ag 2i 0.762 0.211 0.765
Br 2i 0.228 0.778 0.665
Br 2i 0.119 0.087 0.085
Br 2i 0.574 0.267 0.081
Br 2i 0.374 0.062 0.398
Br 2i 0.603 0.680 0.154
Br 2i 0.674 0.629 0.438
Br 2i 0.952 0.204 0.569
Br 2i 0.096 0.543 0.198
O 2i 0.221 0.089 0.743
Al has 4 Br/O at 1.74–2.37 Å; Cr has 6 Br/O at 1.97–2.56 Å; Ga has 4 Br/O at 1.86–2.42 Å; Ag has 4 Br at 2.61–2.87 Å.
By those neighbours, no two Al share an anion; the Cr polyhedra share edges with one another and form isolated groups; no two Ga share an anion; no two Ag share an anion. All the bonds between cations and anions together form chains.

F1-7, an ordering of polymorph F1, as relaxed in r²SCAN+rVV10 with no U, in fractional coordinates:
P1; a 9.284, b 13.245, c 13.277, α 70.3, β 88.1, γ 84.3
Al 0.346 0.540 0.821
Al 0.655 0.461 0.179
Al 0.454 0.251 0.251
Al 0.546 0.750 0.749
Cr 0.896 0.177 0.591
Cr 0.104 0.823 0.409
Cr 0.395 0.678 0.592
Cr 0.605 0.323 0.408
Ga 0.949 0.748 0.250
Ga 0.052 0.253 0.750
Ga 0.842 0.034 0.826
Ga 0.158 0.967 0.174
Ag 0.276 0.516 0.234
Ag 0.724 0.485 0.766
Ag 0.778 0.016 0.235
Ag 0.222 0.984 0.765
Br 0.728 0.496 0.334
Br 0.014 0.896 0.915
Br 0.158 0.577 0.917
Br 0.156 0.783 0.603
Br 0.986 0.104 0.085
Br 0.272 0.504 0.666
Br 0.844 0.217 0.398
Br 0.843 0.423 0.083
Br 0.961 0.358 0.850
Br 0.022 0.348 0.561
Br 0.375 0.424 0.429
Br 0.040 0.642 0.149
Br 0.776 0.679 0.803
Br 0.626 0.577 0.571
Br 0.978 0.652 0.439
Br 0.224 0.321 0.197
Br 0.227 0.998 0.336
Br 0.511 0.399 0.912
Br 0.652 0.079 0.919
Br 0.655 0.282 0.601
Br 0.490 0.601 0.088
Br 0.773 0.003 0.665
Br 0.345 0.719 0.399
Br 0.348 0.921 0.081
Br 0.460 0.856 0.847
Br 0.523 0.847 0.564
Br 0.873 0.922 0.430
Br 0.539 0.144 0.153
Br 0.283 0.178 0.803
Br 0.127 0.077 0.570
Br 0.477 0.153 0.437
Br 0.717 0.823 0.197
O 0.069 0.847 0.259
O 0.932 0.153 0.741
O 0.568 0.347 0.255
O 0.433 0.653 0.745
Al has 4 Br/O at 1.75–2.39 Å; Cr has 6 Br/O at 1.95–2.56 Å; Ga has 4 Br/O at 1.84–2.43 Å; Ag has 4 Br at 2.61–2.89 Å.
By those neighbours, the Al polyhedra share corners with one another and form isolated groups; the Cr polyhedra share edges with one another and form isolated groups; the Ga polyhedra share corners with one another and form isolated groups; no two Ag share an anion. All the bonds between cations and anions together form chains.

A calculation below may use another cell or other axes, or relax the structure again.

## Magnetism of AlCrGaAgBr8O, polymorph F1

The report has this polymorph's magnetic study, which fixed its Hubbard U as follows.

Our DFT code, linear response in r²SCAN+U, polymorph F1, in a first state, with U in = Cr 4.0 eV, cell repeated 1×1×1
Crystal: 26 atoms, lattice volume = 764.364 Å³
Cr (atom 4 and its equivalents): n₀ = 4.4182, χ₀ = -0.3114 eV⁻¹, χ = -0.1454 eV⁻¹, U = 3.667 eV

Our DFT code, linear response in r²SCAN+U, polymorph F1, in the lowest state of that study, with U in = Cr 3.67 eV, cell repeated 1×1×1
Crystal: 26 atoms, lattice volume = 764.364 Å³
Cr (atom 4 and its equivalents): n₀ = 4.4255, χ₀ = -0.3156 eV⁻¹, χ = -0.1466 eV⁻¹, U = 3.654 eV

U by element, polymorph F1. The U used comes from the state before the last search, as the mean over that element's sites, and the last column is how far it moves when recalculated in that search's lowest state
element  U used (eV)  from             change (eV)
Cr       3.67         linear response  -0.02

## The Hubbard U of AlCrGaAgBr8O, polymorph F1

Semilocal functionals spread the electrons of a partly filled d or f shell too far, because each electron partly repels itself. DFT+U adds a penalty on fractional occupations of that shell, and its strength U has to come from somewhere. Here it is calculated in two ways, in VASP 6.6.1 with r²SCAN.

The structure is state F1-1 of polymorph F1. These are its lattice vectors in Å, and its atoms with their fractional coordinates:

```
   7.6997   -0.0076   -0.0095
   2.8756    7.9570   -0.0003
   3.6214    2.6799   12.4682
1 O 0.2209 0.0893 0.7427
2 O 0.7791 0.9107 0.2573
3 Al 0.2048 0.2976 0.7479
4 Al 0.7952 0.7024 0.2521
5 Cr 0.7184 0.9263 0.4089
6 Cr 0.2816 0.0737 0.5911
7 Ga 0.8084 0.1215 0.1743
8 Ga 0.1916 0.8785 0.8257
9 Br 0.2275 0.7783 0.6650
10 Br 0.1189 0.0870 0.0851
11 Br 0.5738 0.2668 0.0813
12 Br 0.3744 0.0620 0.3978
13 Br 0.8811 0.9130 0.9149
14 Br 0.7725 0.2217 0.3350
15 Br 0.6256 0.9380 0.6022
16 Br 0.4262 0.7332 0.9187
17 Br 0.6033 0.6802 0.1537
18 Br 0.6740 0.6289 0.4385
19 Br 0.9519 0.2040 0.5692
20 Br 0.3967 0.3198 0.8463
21 Br 0.0955 0.5426 0.1976
22 Br 0.0481 0.7960 0.4308
23 Br 0.3260 0.3711 0.5615
24 Br 0.9045 0.4574 0.8024
25 Ag 0.7620 0.2111 0.7647
26 Ag 0.2380 0.7889 0.2353
```

### The U that matches a hybrid functional

A hybrid functional removes part of the same self-interaction error as a U does, with no parameter for each element. So one way to fix U is to ask at which value r²SCAN+U leaves the same moment on the open shell as HSE06 does. That moment measures how far the shell's electrons are shared with its neighbours. All these runs have the cell of 26 atoms, a 2×2×1 k-mesh and a cutoff of 500 eV, so that they can be compared directly. The U has Dudarev's form, in which it stands for U − J. Every run starts from the orbitals at U = 4 eV, directly or through its neighbours in U, and is restarted if it doesn't settle, sometimes from free atoms. The inputs shown are excerpts, and the cycles shown are the last start's last. HSE06 has PRECFOCK = Fast. In the tables of moments, ion 5 is Cr, ion 6 is Cr.

#### r²SCAN+U at U = 0 eV

```
DAV:  10    -0.363490154973E+03   -0.77545E-05   -0.28802E-04  3136   0.316E-01    0.353E-02
DAV:  11    -0.363490155914E+03   -0.94109E-06   -0.60163E-05  1760   0.992E-02
   1 F= -.36349016E+03 E0= -.36349016E+03  d E =-.158904E-25  mag=     6.0000

 magnetization (x)
# of ion       s       p       d       f       tot
    5        0.013   0.018   2.708   0.000   2.739
    6        0.013   0.018   2.708   0.000   2.739
```

| Spin | Highest filled level (eV) | Lowest empty level (eV) |
| --- | --- | --- |
| 1 | 0.0008 | 1.8509 |
| 2 | -0.1203 | 3.0594 |

The gap is 1.8509 − (0.0008) = 1.8501 eV.

#### r²SCAN+U at U = 2 eV

```
DAV:  10    -0.361377965145E+03    0.37408E-04   -0.16015E-04  2752   0.235E-01    0.220E-02
DAV:  11    -0.361377967984E+03   -0.28383E-05   -0.78695E-05  2256   0.582E-02
   1 F= -.36137797E+03 E0= -.36137797E+03  d E =-.704439E-54  mag=     6.0000

 magnetization (x)
# of ion       s       p       d       f       tot
    5        0.014   0.018   2.768   0.000   2.800
    6        0.014   0.018   2.768   0.000   2.800
```

| Spin | Highest filled level (eV) | Lowest empty level (eV) |
| --- | --- | --- |
| 1 | -0.0433 | 1.9747 |
| 2 | -0.1043 | 3.4688 |

The gap is 1.9747 − (-0.0433) = 2.0180 eV.

#### r²SCAN+U at U = 4 eV

```
ENCUT = 500
LASPH = True
LMAXMIX = 6
EDIFF = 2.6e-05
ISMEAR = 0
SIGMA = 0.03
ISPIN = 2
LDAU = True
LDAUTYPE = 2
LDAUL = -1 -1 2 -1 -1 -1
LDAUU = 0 0 4 0 0 0
LDAUJ = 0 0 0 0 0 0
METAGGA = R2SCAN
ISTART = 0
ICHARG = 2
```

```
DAV:  26    -0.359411365355E+03    0.13781E-03   -0.22071E-05  1848   0.549E-02    0.320E-01
DAV:  27    -0.359411364511E+03    0.84350E-06   -0.14718E-05  1824   0.542E-02
   1 F= -.35941136E+03 E0= -.35941136E+03  d E =-.325219E-18  mag=     6.0000

 magnetization (x)
# of ion       s       p       d       f       tot
    5        0.014   0.019   2.812   0.000   2.845
    6        0.014   0.019   2.812   0.000   2.845
```

| Spin | Highest filled level (eV) | Lowest empty level (eV) |
| --- | --- | --- |
| 1 | -0.0480 | 2.1347 |
| 2 | -0.0891 | 3.5869 |

The gap is 2.1347 − (-0.0480) = 2.1827 eV.

#### r²SCAN+U at U = 6 eV

```
DAV:   9    -0.357581489393E+03    0.45787E-04   -0.93712E-05  2232   0.134E-01    0.489E-02
DAV:  10    -0.357581476364E+03    0.13029E-04   -0.25048E-04  3056   0.133E-01
   1 F= -.35758148E+03 E0= -.35758148E+03  d E =-.171215E-65  mag=     6.0000

 magnetization (x)
# of ion       s       p       d       f       tot
    5        0.014   0.019   2.842   0.000   2.875
    6        0.014   0.019   2.842   0.000   2.875
```

| Spin | Highest filled level (eV) | Lowest empty level (eV) |
| --- | --- | --- |
| 1 | -0.0437 | 2.3401 |
| 2 | -0.0748 | 3.6187 |

The gap is 2.3401 − (-0.0437) = 2.3838 eV.

#### r²SCAN+U at U = 8 eV

```
DAV:  10    -0.355884352669E+03   -0.43665E-04   -0.92450E-05  2256   0.152E-01    0.320E-02
DAV:  11    -0.355884359061E+03   -0.63927E-05   -0.15625E-04  2552   0.679E-02
   1 F= -.35588436E+03 E0= -.35588436E+03  d E =-.157989E-47  mag=     6.0000

 magnetization (x)
# of ion       s       p       d       f       tot
    5        0.014   0.019   2.857   0.000   2.891
    6        0.014   0.019   2.857   0.000   2.891
```

| Spin | Highest filled level (eV) | Lowest empty level (eV) |
| --- | --- | --- |
| 1 | -0.0363 | 2.6018 |
| 2 | -0.0613 | 3.6372 |

The gap is 2.6018 − (-0.0363) = 2.6381 eV.

#### r²SCAN+U at U = 10 eV

```
DAV:  10    -0.354316653075E+03   -0.51062E-04   -0.11548E-04  2440   0.157E-01    0.334E-02
DAV:  11    -0.354316659033E+03   -0.59587E-05   -0.13380E-04  2534   0.647E-02
   1 F= -.35431666E+03 E0= -.35431666E+03  d E =-.494375E-47  mag=     6.0000

 magnetization (x)
# of ion       s       p       d       f       tot
    5        0.014   0.019   2.861   0.000   2.895
    6        0.014   0.019   2.861   0.000   2.895
```

| Spin | Highest filled level (eV) | Lowest empty level (eV) |
| --- | --- | --- |
| 1 | -0.0259 | 2.9340 |
| 2 | -0.0466 | 3.6512 |

The gap is 2.9340 − (-0.0259) = 2.9599 eV.

#### HSE06

```
ENCUT = 500
LASPH = True
LMAXMIX = 6
EDIFF = 0.000104
ISMEAR = 0
SIGMA = 0.03
ISPIN = 2
GGA = PE
LHFCALC = True
HFSCREEN = 0.20787
PRECFOCK = Fast
ISTART = 1
ICHARG = 0
```

```
DAV:   4    -0.122031799562E+03    0.69354E-04   -0.38807E-04  2200   0.121E-01    0.907E-02
DAV:   5    -0.122031728394E+03    0.71168E-04   -0.13436E-04  1744   0.157E-01
   1 F= -.12203173E+03 E0= -.12203173E+03  d E =-.559827E-23  mag=     6.0000

 magnetization (x)
# of ion       s       p       d       f       tot
    5        0.011   0.018   2.775   0.000   2.804
    6        0.011   0.018   2.775   0.000   2.804
```

| Spin | Highest filled level (eV) | Lowest empty level (eV) |
| --- | --- | --- |
| 1 | -0.6204 | 2.2366 |
| 2 | -0.7012 | 3.7442 |

The gap is 2.2366 − (-0.6204) = 2.8570 eV.

#### Matching

The gap matches HSE06's at U = 8 + 2 × (2.8570 − 2.6381) / (2.9599 − 2.6381) = 9.36 eV. Between those runs, 0.1 eV of gap is worth 0.62 eV of U.

Cr's mean moment is 2.7750 μB in HSE06, and 2.7680 and 2.8120 at U = 2 and 4 eV. So U = 2 + 2 × (2.7750 − 2.7680) / (2.8120 − 2.7680) = 2.32 eV. Atom by atom the same working gives 2.32, 2.32, and those that match have a standard deviation of 0.00 eV. The moment changes by 0.0220 μB per eV there, so its last printed digit is worth 0.05 eV. In quadrature these give ± 0.05 eV, which is numerical only.

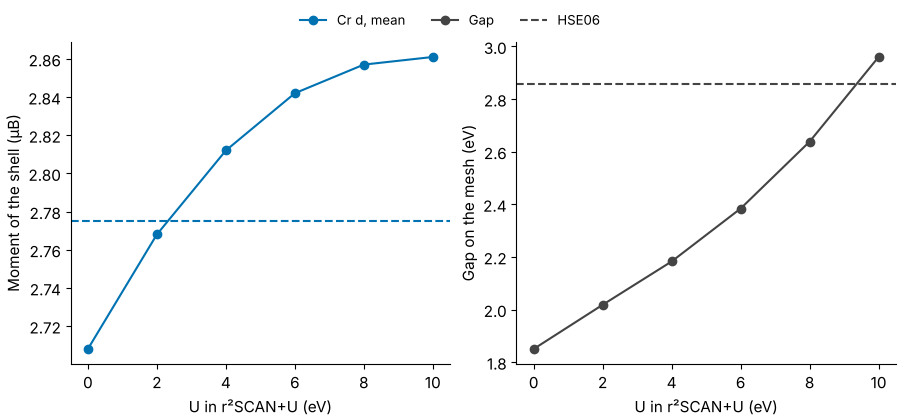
The open shell's moment (left) and the gap (right) in r²SCAN+U against U. The dashed lines are HSE06's values on the same cell and k-mesh.

### Linear response

The exact energy is straight between whole numbers of electrons, and a semilocal functional's is curved. DFT+U assumes that the same should hold for one shell. Linear response measures that curvature. The levels of one atom's shell are lowered by a small amount α, and the shell's electrons N are counted. With the density held the answer is χ₀ = dN/dα, which comes from the orbitals mixing anew, and in a metal also from their refilling. Once the density is self-consistent it is χ, which the electrons' repulsion has made smaller. Then U = 1/χ − 1/χ₀. In VASP the shift is LDAUTYPE = 3, whose LDAUU and LDAUJ lower the two spins' levels. It can't be joined with a U, so the state that answers is plain r²SCAN's. A meta-GGA's potential depends on the kinetic-energy density too, so that is held along with the density. The occupation matrices are held with them, which is why the bare count is read from the table of charges. Only the shifted atom's own answer is inverted, and not the matrix over all sites.

#### Cr (atom 5), in a cell of 26 atoms

The cell is the primitive one, which puts the shifted atom's nearest image 7.7 Å away, and the k-mesh is 3×2×2. The shifted atom is made a species of its own, so these outputs number the ions anew, with it as ion 1. Of the other Cr, ion 26 lies 3.63 Å from it.

The main lines of the ground state's input and its cycles, both from its last start if it needed several, the shell's occupation matrix for each spin, and the charges and moments:

```
ENCUT = 500
LASPH = True
LMAXMIX = 6
EDIFF = 5.2e-07
ISMEAR = 0
SIGMA = 0.03
ISPIN = 2
METAGGA = R2SCAN
LDAU = True
LDAUTYPE = 3
LDAUL = 2 -1 -1 -1 -1 -1 2
LDAUU = 0 0 0 0 0 0 0
LDAUJ = 0 0 0 0 0 0 0
ISTART = 0
ICHARG = 2
```

```
       N       E                     dE             d eps       ncg     rms          rms(c)
DAV:   1     0.269612569970E+04    0.26961E+04   -0.97467E+04  5040   0.149E+03
DAV:   2     0.107706107829E+03   -0.25884E+04   -0.24631E+04  6226   0.632E+02
DAV:   3    -0.378129625098E+03   -0.48584E+03   -0.46705E+03  8704   0.367E+02
DAV:   4    -0.432452585341E+03   -0.54323E+02   -0.52199E+02  8616   0.118E+02
DAV:   5    -0.438656883673E+03   -0.62043E+01   -0.59626E+01  8784   0.475E+01
DAV:   6    -0.439768079431E+03   -0.11112E+01   -0.10728E+01  8664   0.138E+01    0.349E+01
DAV:   7    -0.363302232793E+03    0.76466E+02   -0.73913E+01  8128   0.741E+01    0.151E+01
DAV:   8    -0.363292401824E+03    0.98310E-02   -0.13498E+01  8480   0.211E+01    0.119E+01
DAV:   9    -0.363309549780E+03   -0.17148E-01   -0.26694E+00  8584   0.114E+01    0.787E+00
DAV:  10    -0.363389145383E+03   -0.79596E-01   -0.13722E+00  8408   0.796E+00    0.350E+00
DAV:  11    -0.363498621621E+03   -0.10948E+00   -0.48091E-01  7992   0.469E+00    0.149E+00
DAV:  12    -0.363504670636E+03   -0.60490E-02   -0.10077E-01  8600   0.251E+00    0.148E+00
DAV:  13    -0.363505913879E+03   -0.12432E-02   -0.13012E-02  8816   0.705E-01    0.194E+00
DAV:  14    -0.363502472917E+03    0.34410E-02   -0.39992E-02  8112   0.250E+00    0.103E+00
DAV:  15    -0.363506101230E+03   -0.36283E-02   -0.36280E-02  8560   0.870E-01    0.103E+00
DAV:  16    -0.363505691154E+03    0.41008E-03   -0.42937E-03  8536   0.388E-01    0.125E+00
DAV:  17    -0.363504988673E+03    0.70248E-03   -0.20342E-03  8216   0.357E-01    0.128E+00
DAV:  18    -0.363504481788E+03    0.50689E-03   -0.45480E-03  7928   0.708E-01    0.977E-01
DAV:  19    -0.363504389935E+03    0.91853E-04   -0.16979E-03  8328   0.217E-01    0.826E-01
DAV:  20    -0.363504085414E+03    0.30452E-03   -0.51411E-04  8448   0.119E-01    0.719E-01
DAV:  21    -0.363503975080E+03    0.11033E-03   -0.23582E-04  8248   0.880E-02    0.645E-01
DAV:  22    -0.363503819153E+03    0.15593E-03   -0.10780E-04  8000   0.520E-02    0.481E-01
DAV:  23    -0.363503645175E+03    0.17398E-03   -0.84724E-05  8208   0.678E-02    0.280E-01
DAV:  24    -0.363503604779E+03    0.40396E-04   -0.59270E-05  8112   0.457E-02    0.281E-01
DAV:  25    -0.363503457156E+03    0.14762E-03   -0.75113E-05  8360   0.509E-02    0.135E-01
DAV:  26    -0.363503396045E+03    0.61111E-04   -0.33593E-05  8056   0.265E-02    0.708E-02
DAV:  27    -0.363503380881E+03    0.15164E-04   -0.90517E-06  7240   0.219E-02    0.624E-02
DAV:  28    -0.363503350237E+03    0.30644E-04   -0.92670E-06  7104   0.157E-02    0.321E-02
DAV:  29    -0.363503337616E+03    0.12621E-04   -0.16448E-06  4480   0.103E-02    0.194E-02
DAV:  30    -0.363503334789E+03    0.28275E-05   -0.53995E-07  3944   0.786E-03    0.175E-02
DAV:  31    -0.363503329587E+03    0.52012E-05   -0.26682E-07  3696   0.672E-03    0.113E-02
DAV:  32    -0.363503326750E+03    0.28377E-05   -0.20994E-07  3648   0.584E-03    0.779E-03
DAV:  33    -0.363503324505E+03    0.22452E-05   -0.16138E-07  3648   0.615E-03    0.535E-03
DAV:  34    -0.363503323081E+03    0.14240E-05   -0.12384E-07  3648   0.471E-03    0.375E-03
DAV:  35    -0.363503322663E+03    0.41716E-06   -0.10100E-07  3640   0.468E-03
   1 F= -.36350332E+03 E0= -.36350332E+03  d E =-.279668E-12  mag=     6.0000
```

```
spin component  1
  0.5540  0.0815 -0.0200  0.0804  0.2715
  0.0815  0.7271 -0.2386 -0.0398 -0.0578
 -0.0200 -0.2386  0.3783 -0.0324  0.0408
  0.0804 -0.0398 -0.0324  0.8490 -0.0652
  0.2715 -0.0578  0.0408 -0.0652  0.6338
spin component  2
  0.1006 -0.0130  0.0147 -0.0152 -0.0573
 -0.0130  0.0582  0.0509  0.0050  0.0093
  0.0147  0.0509  0.1390  0.0051 -0.0179
 -0.0152  0.0050  0.0051  0.0394  0.0146
 -0.0573  0.0093 -0.0179  0.0146  0.0837
```

```
 total charge
# of ion       s       p       d       f       tot
    1        2.077   6.079   3.539   0.012  11.707
   26        2.077   6.079   3.539   0.012  11.707

 magnetization (x)
# of ion       s       p       d       f       tot
    1        0.013   0.018   2.708   0.000   2.739
   26        0.013   0.018   2.708   0.000   2.739
```

The two traces add to 3.1422 + 0.4209 = 3.5631 d electrons. The table of charges is a slightly different projection, and has 3.539. A run with the density held has this input, and a self-consistent one ICHARG = 1 in place of 11:

```
ENCUT = 500
LASPH = True
LMAXMIX = 6
EDIFF = 5.2e-07
ISMEAR = 0
SIGMA = 0.03
ISPIN = 2
METAGGA = R2SCAN
LDAU = True
LDAUTYPE = 3
LDAUL = 2 -1 -1 -1 -1 -1 2
LDAUU = 0.4 0.0 0.0 0.0 0.0 0.0 0.0
LDAUJ = 0.4 0.0 0.0 0.0 0.0 0.0 0.0
ISTART = 1
ICHARG = 11
```

With the density held, and LDAUU = 0 and LDAUJ = 0, which should give back the ground state:

```
DAV:   5    -0.363503321443E+03   -0.58171E-08   -0.59510E-08  3432   0.307E-03
DAV:   6    -0.363503321448E+03   -0.57225E-08   -0.54816E-08  3424   0.310E-03
   1 F= -.36350332E+03 E0= -.36350332E+03  d E =-.185454E-80  mag=     6.0000

 total charge
# of ion       s       p       d       f       tot
    1        2.077   6.079   3.539   0.012  11.707
   26        2.077   6.079   3.539   0.012  11.707

 magnetization (x)
# of ion       s       p       d       f       tot
    1        0.013   0.018   2.708   0.000   2.739
   26        0.013   0.018   2.708   0.000   2.739
```

With the density held, and LDAUU = 0.4 and LDAUJ = 0.4:

```
DAV:   5    -0.364950288798E+03   -0.12988E-06   -0.13006E-06  3648   0.126E-02
DAV:   6    -0.364950288861E+03   -0.63104E-07   -0.62906E-07  3560   0.885E-03
   1 F= -.36495029E+03 E0= -.36495029E+03  d E =-.136870E-11  mag=     6.0000

 total charge
# of ion       s       p       d       f       tot
    1        2.077   6.079   3.648   0.012  11.816
   26        2.077   6.079   3.537   0.012  11.705

 magnetization (x)
# of ion       s       p       d       f       tot
    1        0.013   0.018   2.733   0.000   2.764
   26        0.013   0.018   2.706   0.000   2.737
```

With the density held, and LDAUU = -0.4 and LDAUJ = -0.4:

```
DAV:   5    -0.362098538428E+03   -0.14532E-06   -0.14531E-06  3648   0.128E-02
DAV:   6    -0.362098538493E+03   -0.65607E-07   -0.65635E-07  3584   0.919E-03
   1 F= -.36209854E+03 E0= -.36209854E+03  d E =-.317668E-64  mag=     6.0000

 total charge
# of ion       s       p       d       f       tot
    1        2.077   6.079   3.438   0.012  11.606
   26        2.077   6.079   3.540   0.012  11.708

 magnetization (x)
# of ion       s       p       d       f       tot
    1        0.013   0.018   2.680   0.000   2.711
   26        0.013   0.018   2.709   0.000   2.740
```

Self-consistent, with LDAUU = 0.4 and LDAUJ = 0.4:

```
DAV:  11    -0.364934654413E+03    0.73043E-06   -0.54149E-06  6568   0.259E-02    0.695E-02
DAV:  12    -0.364934654536E+03   -0.12320E-06   -0.11238E-06  4320   0.788E-03
   1 F= -.36493465E+03 E0= -.36493465E+03  d E =-.537716E-78  mag=     6.0000

spin component  1
  0.5596  0.0805 -0.0196  0.0794  0.2680
  0.0805  0.7300 -0.2364 -0.0394 -0.0571
 -0.0196 -0.2364  0.3843 -0.0323  0.0402
  0.0794 -0.0394 -0.0323  0.8508 -0.0643
  0.2680 -0.0571  0.0402 -0.0643  0.6385
spin component  2
  0.1030 -0.0133  0.0150 -0.0155 -0.0585
 -0.0133  0.0595  0.0519  0.0051  0.0095
  0.0150  0.0519  0.1420  0.0052 -0.0182
 -0.0155  0.0051  0.0052  0.0404  0.0150
 -0.0585  0.0095 -0.0182  0.0150  0.0857
```

The traces are 3.1632 + 0.4306 = 3.5938.

Self-consistent, with LDAUU = -0.4 and LDAUJ = -0.4:

```
DAV:  13    -0.362084215442E+03    0.64206E-06   -0.69936E-07  3896   0.861E-03    0.171E-03
DAV:  14    -0.362084215175E+03    0.26659E-06   -0.57659E-07  3744   0.931E-03
   1 F= -.36208422E+03 E0= -.36208422E+03  d E =-.162389E-71  mag=     6.0000

spin component  1
  0.5484  0.0825 -0.0206  0.0815  0.2753
  0.0825  0.7244 -0.2408 -0.0402 -0.0585
 -0.0206 -0.2408  0.3722 -0.0326  0.0415
  0.0815 -0.0402 -0.0326  0.8474 -0.0661
  0.2753 -0.0585  0.0415 -0.0661  0.6293
spin component  2
  0.0982 -0.0127  0.0144 -0.0148 -0.0560
 -0.0127  0.0568  0.0499  0.0049  0.0090
  0.0144  0.0499  0.1360  0.0050 -0.0175
 -0.0148  0.0049  0.0050  0.0384  0.0143
 -0.0560  0.0090 -0.0175  0.0143  0.0817
```

The traces are 3.1217 + 0.4111 = 3.5328.

With the density held, and LDAUU = 0.2 and LDAUJ = 0.2:

```
DAV:   5    -0.364221299235E+03   -0.96406E-07   -0.96190E-07  3648   0.103E-02
DAV:   6    -0.364221299285E+03   -0.50113E-07   -0.50118E-07  3480   0.784E-03
   1 F= -.36422130E+03 E0= -.36422130E+03  d E =-.330932E-11  mag=     6.0000

 total charge
# of ion       s       p       d       f       tot
    1        2.077   6.079   3.592   0.012  11.760
   26        2.077   6.079   3.538   0.012  11.706

 magnetization (x)
# of ion       s       p       d       f       tot
    1        0.013   0.018   2.721   0.000   2.752
   26        0.013   0.018   2.707   0.000   2.738
```

With the density held, and LDAUU = -0.2 and LDAUJ = -0.2:

```
DAV:   5    -0.362795882458E+03   -0.95424E-07   -0.95430E-07  3632   0.105E-02
DAV:   6    -0.362795882507E+03   -0.48611E-07   -0.48396E-07  3512   0.745E-03
   1 F= -.36279588E+03 E0= -.36279588E+03  d E =-.136078E-74  mag=     6.0000

 total charge
# of ion       s       p       d       f       tot
    1        2.077   6.079   3.487   0.012  11.656
   26        2.077   6.079   3.539   0.012  11.707

 magnetization (x)
# of ion       s       p       d       f       tot
    1        0.013   0.018   2.694   0.000   2.725
   26        0.013   0.018   2.708   0.000   2.739
```

Self-consistent, with LDAUU = 0.2 and LDAUJ = 0.2:

```
DAV:   9    -0.364217459565E+03    0.41523E-05   -0.49480E-06  6720   0.188E-02    0.734E-02
DAV:  10    -0.364217459377E+03    0.18743E-06   -0.44175E-07  3680   0.696E-03
   1 F= -.36421746E+03 E0= -.36421746E+03  d E =-.119882E-78  mag=     6.0000

spin component  1
  0.5568  0.0810 -0.0199  0.0800  0.2700
  0.0810  0.7287 -0.2376 -0.0397 -0.0574
 -0.0199 -0.2376  0.3812 -0.0324  0.0405
  0.0800 -0.0397 -0.0324  0.8501 -0.0648
  0.2700 -0.0574  0.0405 -0.0648  0.6362
spin component  2
  0.1018 -0.0132  0.0148 -0.0153 -0.0579
 -0.0132  0.0588  0.0514  0.0050  0.0094
  0.0148  0.0514  0.1405  0.0051 -0.0181
 -0.0153  0.0050  0.0051  0.0399  0.0148
 -0.0579  0.0094 -0.0181  0.0148  0.0847
```

The traces are 3.1530 + 0.4257 = 3.5787.

Self-consistent, with LDAUU = -0.2 and LDAUJ = -0.2:

```
DAV:  12    -0.362792379849E+03    0.61631E-06   -0.33212E-07  3584   0.620E-03    0.148E-01
DAV:  13    -0.362792379364E+03    0.48495E-06   -0.13127E-07  3440   0.470E-03
   1 F= -.36279238E+03 E0= -.36279238E+03  d E =-.117185E-73  mag=     6.0000

spin component  1
  0.5514  0.0818 -0.0202  0.0806  0.2720
  0.0818  0.7249 -0.2389 -0.0398 -0.0580
 -0.0202 -0.2389  0.3760 -0.0325  0.0410
  0.0806 -0.0398 -0.0325  0.8470 -0.0654
  0.2720 -0.0580  0.0410 -0.0654  0.6315
spin component  2
  0.0997 -0.0128  0.0146 -0.0150 -0.0568
 -0.0128  0.0577  0.0505  0.0050  0.0092
  0.0146  0.0505  0.1379  0.0050 -0.0178
 -0.0150  0.0050  0.0050  0.0390  0.0145
 -0.0568  0.0092 -0.0178  0.0145  0.0830
```

The traces are 3.1308 + 0.4173 = 3.5481.

With the density held, and LDAUU = 0.4 and LDAUJ = -0.4:

```
DAV:   5    -0.364612811738E+03   -0.13432E-06   -0.13444E-06  3648   0.127E-02
DAV:   6    -0.364612811802E+03   -0.64363E-07   -0.64248E-07  3560   0.895E-03
   1 F= -.36461281E+03 E0= -.36461281E+03  d E =-.244314E-12  mag=     6.0000

 total charge
# of ion       s       p       d       f       tot
    1        2.077   6.079   3.570   0.012  11.738
   26        2.077   6.079   3.538   0.012  11.706

 magnetization (x)
# of ion       s       p       d       f       tot
    1        0.013   0.018   2.812   0.000   2.843
   26        0.013   0.018   2.706   0.000   2.737
```

With the density held, and LDAUU = -0.4 and LDAUJ = 0.4:

```
DAV:   5    -0.362436015488E+03   -0.14087E-06   -0.14094E-06  3648   0.127E-02
DAV:   6    -0.362436015553E+03   -0.64199E-07   -0.64292E-07  3584   0.910E-03
   1 F= -.36243602E+03 E0= -.36243602E+03  d E =-.256189E-62  mag=     6.0000

 total charge
# of ion       s       p       d       f       tot
    1        2.077   6.079   3.517   0.012  11.685
   26        2.077   6.079   3.540   0.012  11.708

 magnetization (x)
# of ion       s       p       d       f       tot
    1        0.013   0.018   2.602   0.000   2.633
   26        0.013   0.018   2.709   0.000   2.740
```

Self-consistent, with LDAUU = 0.4 and LDAUJ = -0.4:

```
DAV:   9    -0.364620697611E+03    0.16136E-06   -0.87939E-07  3960   0.789E-03    0.158E-03
DAV:  10    -0.364620697742E+03   -0.13094E-06   -0.30505E-07  3648   0.764E-03
   1 F= -.36462070E+03 E0= -.36462070E+03  d E =-.364758E-11  mag=     6.0000

spin component  1
  0.5762  0.0772 -0.0174  0.0758  0.2549
  0.0772  0.7364 -0.2292 -0.0380 -0.0547
 -0.0174 -0.2292  0.4022 -0.0316  0.0375
  0.0758 -0.0380 -0.0316  0.8536 -0.0613
  0.2549 -0.0547  0.0375 -0.0613  0.6514
spin component  2
  0.0837 -0.0107  0.0124 -0.0123 -0.0475
 -0.0107  0.0499  0.0442  0.0042  0.0073
  0.0124  0.0442  0.1200  0.0046 -0.0152
 -0.0123  0.0042  0.0046  0.0337  0.0121
 -0.0475  0.0073 -0.0152  0.0121  0.0697
```

The traces are 3.2198 + 0.3570 = 3.5768.

Self-consistent, with LDAUU = -0.4 and LDAUJ = 0.4:

```
DAV:   9    -0.362446039884E+03   -0.10199E-06   -0.75911E-07  3896   0.846E-03    0.150E-03
DAV:  10    -0.362446039619E+03    0.26500E-06   -0.29791E-07  3648   0.860E-03
   1 F= -.36244604E+03 E0= -.36244604E+03  d E =-.189012E-62  mag=     6.0000

spin component  1
  0.5306  0.0856 -0.0229  0.0850  0.2881
  0.0856  0.7167 -0.2478 -0.0414 -0.0607
 -0.0229 -0.2478  0.3534 -0.0331  0.0443
  0.0850 -0.0414 -0.0331  0.8431 -0.0692
  0.2881 -0.0607  0.0443 -0.0692  0.6151
spin component  2
  0.1211 -0.0159  0.0173 -0.0186 -0.0692
 -0.0159  0.0678  0.0586  0.0060  0.0117
  0.0173  0.0586  0.1609  0.0056 -0.0210
 -0.0186  0.0060  0.0056  0.0462  0.0176
 -0.0692  0.0117 -0.0210  0.0176  0.1006
```

The traces are 3.0589 + 0.4966 = 3.5555.

For shifts of ±0.4 eV, χ₀ = (3.648 − 3.438) / 0.8 = 0.26250 and χ = (3.5938 − 3.5328) / 0.8 = 0.07625 electrons per eV. So U = 1/χ − 1/χ₀ = 13.11 − 3.81 = 9.31 eV, which the rounding of the printed numbers leaves uncertain by 0.03.

The energy falls by Nα + χα²/2, so the last cycles' energies give the same quantities by another road: χ₀ = (2 × (-363.5033214) − (-364.9502889) − (-362.0985385)) / 0.4² = 0.26365, and χ = (2 × (-363.5033227) − (-364.9346545) − (-362.0842152)) / 0.4² = 0.07640. From these U = 9.30 eV.

For shifts of ±0.2 eV, χ₀ = (3.592 − 3.487) / 0.4 = 0.26250 and χ = (3.5787 − 3.5481) / 0.4 = 0.07650 electrons per eV. So U = 1/χ − 1/χ₀ = 13.07 − 3.81 = 9.26 eV, which the rounding of the printed numbers leaves uncertain by 0.06.

The energy falls by Nα + χα²/2, so the last cycles' energies give the same quantities by another road: χ₀ = (2 × (-363.5033214) − (-364.2212993) − (-362.7958825)) / 0.2² = 0.26347, and χ = (2 × (-363.5033227) − (-364.2174594) − (-362.7923794)) / 0.2² = 0.07984. From these U = 8.73 eV.

For Hund's J the two spins are counted apart. With the density held they are half the sum and half the difference of the charge and the moment.

| Run | Lowering of ↑ (eV) | Of ↓ (eV) | ↑ electrons | ↓ electrons |
| --- | --- | --- | --- | --- |
| bare | 0.4 | 0.4 | 3.1905 | 0.4575 |
| bare | -0.4 | -0.4 | 3.0590 | 0.3790 |
| bare | 0.4 | -0.4 | 3.1910 | 0.3790 |
| bare | -0.4 | 0.4 | 3.0595 | 0.4575 |
| screened | 0.4 | 0.4 | 3.1632 | 0.4306 |
| screened | -0.4 | -0.4 | 3.1217 | 0.4111 |
| screened | 0.4 | -0.4 | 3.2198 | 0.3570 |
| screened | -0.4 | 0.4 | 3.0589 | 0.4966 |

Half the sum of the two kinds of shift's slopes is the answer to ↑ alone, and half their difference that to ↓ alone. With a row for each spin that answers and a column for each that is shifted, χ₀ = [[0.1644, 0.0000], [0.0000, 0.0981]] and χ = [[0.1265, -0.0746], [-0.0751, 0.0994]]. Then f = χ⁻¹ − χ₀⁻¹ = [[8.17, 10.70], [10.76, 7.94]] eV, and J = (f↑↓ + f↓↑ − f↑↑ − f↓↓) / 4 = 1.34 eV. With no numerical error f↑↓ and f↓↑ would be equal. That formula weighs the two spins equally. Under opposite shifts they really change by a = 0.2011 and b = -0.1745 per eV, and with those weights J = −((f↑↑ − f↓↑)a + (f↑↓ − f↓↓)b) / (2(a − b)) = 1.33 eV. The latter is the one quoted, and moving the printed numbers at random by their rounding moves it by 0.009 eV.

#### Cr (atom 5), in a cell of 52 atoms

The cell is the primitive one repeated 2×1×1, which puts the shifted atom's nearest image 8.46 Å away, and the k-mesh is 1×2×2. The shifted atom is made a species of its own, so these outputs number the ions anew, with it as ion 1. Of the other Cr, ion 50 lies 3.63 Å from it, ion 51 lies 7.7 Å from it, ion 52 lies 6.1 Å from it.

The main lines of the ground state's input and its cycles, both from its last start if it needed several, the shell's occupation matrix for each spin, and the charges and moments:

```
ENCUT = 500
LASPH = True
LMAXMIX = 6
EDIFF = 1.04e-06
ISMEAR = 0
SIGMA = 0.03
ISPIN = 2
METAGGA = R2SCAN
LDAU = True
LDAUTYPE = 3
LDAUL = 2 -1 -1 -1 -1 -1 2
LDAUU = 0 0 0 0 0 0 0
LDAUJ = 0 0 0 0 0 0 0
ISTART = 0
ICHARG = 2
```

```
       N       E                     dE             d eps       ncg     rms          rms(c)
DAV:   1     0.498874340635E+04    0.49887E+04   -0.19678E+05  4968   0.149E+03
DAV:   2     0.182774612903E+03   -0.48060E+04   -0.45475E+04  5520   0.561E+02
DAV:   3    -0.703775779512E+03   -0.88655E+03   -0.85161E+03  8448   0.353E+02
DAV:   4    -0.847661508616E+03   -0.14389E+03   -0.13895E+03  8776   0.190E+02
DAV:   5    -0.872120715403E+03   -0.24459E+02   -0.23670E+02  8832   0.901E+01
DAV:   6    -0.877986779307E+03   -0.58661E+01   -0.56736E+01  8832   0.369E+01    0.482E+01
DAV:   7    -0.726358518439E+03    0.15163E+03   -0.15267E+02  7984   0.746E+01    0.211E+01
DAV:   8    -0.726206496019E+03    0.15202E+00   -0.32977E+01  8584   0.276E+01    0.167E+01
DAV:   9    -0.726528815454E+03   -0.32232E+00   -0.76583E+00  8696   0.171E+01    0.114E+01
DAV:  10    -0.726713476539E+03   -0.18466E+00   -0.34379E+00  8424   0.896E+00    0.560E+00
DAV:  11    -0.726972709513E+03   -0.25923E+00   -0.12957E+00  8192   0.626E+00    0.196E+00
DAV:  12    -0.726992576701E+03   -0.19867E-01   -0.23166E-01  8456   0.357E+00    0.176E+00
DAV:  13    -0.726995376741E+03   -0.28000E-02   -0.48295E-02  8768   0.107E+00    0.208E+00
DAV:  14    -0.726993625087E+03    0.17517E-02   -0.54060E-02  8056   0.196E+00    0.151E+00
DAV:  15    -0.726997654613E+03   -0.40295E-02   -0.41591E-02  8592   0.118E+00    0.165E+00
DAV:  16    -0.726997904877E+03   -0.25026E-03   -0.75540E-03  8744   0.459E-01    0.182E+00
DAV:  17    -0.726997457848E+03    0.44703E-03   -0.39745E-03  8456   0.323E-01    0.180E+00
DAV:  18    -0.726997002126E+03    0.45572E-03   -0.25102E-03  8688   0.269E-01    0.168E+00
DAV:  19    -0.726996453884E+03    0.54824E-03   -0.15257E-03  8584   0.182E-01    0.160E+00
DAV:  20    -0.726996493040E+03   -0.39156E-04   -0.83942E-04  8240   0.123E-01    0.169E+00
DAV:  21    -0.726996291935E+03    0.20110E-03   -0.50596E-04  8256   0.120E-01    0.175E+00
DAV:  22    -0.726996368132E+03   -0.76197E-04   -0.31413E-04  8096   0.710E-02    0.182E+00
DAV:  23    -0.726996040375E+03    0.32776E-03   -0.28749E-04  8024   0.110E-01    0.180E+00
DAV:  24    -0.726995779741E+03    0.26063E-03   -0.71163E-04  7912   0.122E-01    0.178E+00
DAV:  25    -0.726995784407E+03   -0.46652E-05   -0.15778E-04  8392   0.682E-02    0.181E+00
DAV:  26    -0.726995612323E+03    0.17208E-03   -0.35661E-04  7960   0.119E-01    0.176E+00
DAV:  27    -0.726995591100E+03    0.21223E-04   -0.12302E-03  7736   0.178E-01    0.171E+00
DAV:  28    -0.726995671137E+03   -0.80037E-04   -0.31544E-04  8608   0.790E-02    0.175E+00
DAV:  29    -0.726995693452E+03   -0.22315E-04   -0.35155E-05  7112   0.246E-02    0.178E+00
DAV:  30    -0.726995719017E+03   -0.25565E-04   -0.20000E-05  6408   0.249E-02    0.180E+00
DAV:  31    -0.726995753463E+03   -0.34447E-04   -0.31563E-05  7624   0.312E-02    0.181E+00
DAV:  32    -0.726995764514E+03   -0.11051E-04   -0.12015E-05  6256   0.178E-02    0.181E+00
DAV:  33    -0.726995757687E+03    0.68269E-05   -0.17370E-05  7000   0.286E-02    0.178E+00
DAV:  34    -0.726995567922E+03    0.18977E-03   -0.25485E-05  6480   0.485E-02    0.164E+00
DAV:  35    -0.726995627399E+03   -0.59478E-04   -0.12394E-05  5944   0.299E-02    0.168E+00
DAV:  36    -0.726995663719E+03   -0.36320E-04   -0.10366E-05  6048   0.118E-02    0.171E+00
DAV:  37    -0.726995585028E+03    0.78691E-04   -0.54720E-06  4296   0.174E-02    0.165E+00
DAV:  38    -0.726995383187E+03    0.20184E-03   -0.36542E-05  7712   0.290E-02    0.150E+00
DAV:  39    -0.726995326849E+03    0.56337E-04   -0.14709E-05  6328   0.215E-02    0.145E+00
DAV:  40    -0.726995248624E+03    0.78225E-04   -0.80922E-06  4592   0.146E-02    0.140E+00
DAV:  41    -0.726995067055E+03    0.18157E-03   -0.25842E-05  7072   0.414E-02    0.123E+00
DAV:  42    -0.726994364411E+03    0.70264E-03   -0.11955E-04  7784   0.663E-02    0.693E-01
DAV:  43    -0.726994009970E+03    0.35444E-03   -0.95207E-05  8256   0.538E-02    0.441E-01
DAV:  44    -0.726993855255E+03    0.15471E-03   -0.48387E-05  7416   0.434E-02    0.351E-01
DAV:  45    -0.726993762999E+03    0.92256E-04   -0.28877E-05  7712   0.243E-02    0.290E-01
DAV:  46    -0.726993568883E+03    0.19412E-03   -0.14187E-05  5296   0.213E-02    0.152E-01
DAV:  47    -0.726993462644E+03    0.10624E-03   -0.23921E-05  6712   0.327E-02    0.872E-02
DAV:  48    -0.726993421000E+03    0.41645E-04   -0.21131E-05  7160   0.197E-02    0.642E-02
DAV:  49    -0.726993399827E+03    0.21173E-04   -0.44237E-06  4376   0.133E-02    0.534E-02
DAV:  50    -0.726993352659E+03    0.47168E-04   -0.82438E-06  5288   0.227E-02    0.274E-02
DAV:  51    -0.726993318373E+03    0.34286E-04   -0.76824E-06  5432   0.141E-02    0.286E-02
DAV:  52    -0.726993309501E+03    0.88721E-05   -0.10263E-05  5744   0.216E-02    0.228E-02
DAV:  53    -0.726993296681E+03    0.12820E-04   -0.73712E-06  5328   0.132E-02    0.274E-02
DAV:  54    -0.726993297338E+03   -0.65691E-06   -0.82352E-07  3464   0.101E-02
   1 F= -.72699330E+03 E0= -.72699330E+03  d E =-.371868E-47  mag=    12.0000
```

```
spin component  1
  0.5543  0.0815 -0.0200  0.0803  0.2714
  0.0815  0.7271 -0.2385 -0.0398 -0.0579
 -0.0200 -0.2385  0.3784 -0.0324  0.0409
  0.0803 -0.0398 -0.0324  0.8490 -0.0652
  0.2714 -0.0579  0.0409 -0.0652  0.6334
spin component  2
  0.1004 -0.0130  0.0146 -0.0151 -0.0573
 -0.0130  0.0582  0.0509  0.0050  0.0093
  0.0146  0.0509  0.1390  0.0051 -0.0179
 -0.0151  0.0050  0.0051  0.0394  0.0146
 -0.0573  0.0093 -0.0179  0.0146  0.0838
```

```
 total charge
# of ion       s       p       d       f       tot
    1        2.077   6.079   3.539   0.012  11.707
   50        2.077   6.079   3.539   0.012  11.707
   51        2.077   6.079   3.539   0.012  11.707
   52        2.077   6.079   3.539   0.012  11.707

 magnetization (x)
# of ion       s       p       d       f       tot
    1        0.013   0.018   2.708   0.000   2.739
   50        0.013   0.018   2.708   0.000   2.739
   51        0.013   0.018   2.708   0.000   2.739
   52        0.013   0.018   2.708   0.000   2.739
```

The two traces add to 3.1422 + 0.4208 = 3.5630 d electrons. The table of charges is a slightly different projection, and has 3.539. A run with the density held has this input, and a self-consistent one ICHARG = 1 in place of 11:

```
ENCUT = 500
LASPH = True
LMAXMIX = 6
EDIFF = 1.04e-06
ISMEAR = 0
SIGMA = 0.03
ISPIN = 2
METAGGA = R2SCAN
LDAU = True
LDAUTYPE = 3
LDAUL = 2 -1 -1 -1 -1 -1 2
LDAUU = 0.4 0.0 0.0 0.0 0.0 0.0 0.0
LDAUJ = 0.4 0.0 0.0 0.0 0.0 0.0 0.0
ISTART = 1
ICHARG = 11
```

With the density held, and LDAUU = 0 and LDAUJ = 0, which should give back the ground state:

```
DAV:   5    -0.726993305307E+03   -0.79206E-07   -0.78475E-07  3288   0.735E-03
DAV:   6    -0.726993305369E+03   -0.62224E-07   -0.63007E-07  3288   0.862E-03
   1 F= -.72699331E+03 E0= -.72699331E+03  d E =-.818873E-43  mag=    12.0000

 total charge
# of ion       s       p       d       f       tot
    1        2.077   6.079   3.539   0.012  11.707
   50        2.077   6.079   3.539   0.012  11.707
   51        2.077   6.079   3.539   0.012  11.707
   52        2.077   6.079   3.539   0.012  11.707

 magnetization (x)
# of ion       s       p       d       f       tot
    1        0.013   0.018   2.708   0.000   2.739
   50        0.013   0.018   2.708   0.000   2.739
   51        0.013   0.018   2.708   0.000   2.739
   52        0.013   0.018   2.708   0.000   2.739
```

With the density held, and LDAUU = 0.4 and LDAUJ = 0.4:

```
DAV:   5    -0.728440256117E+03   -0.27729E-06   -0.27697E-06  3552   0.143E-02
DAV:   6    -0.728440256283E+03   -0.16674E-06   -0.16627E-06  3488   0.104E-02
   1 F= -.72844026E+03 E0= -.72844026E+03  d E =-.806147E-44  mag=    12.0000

 total charge
# of ion       s       p       d       f       tot
    1        2.077   6.079   3.648   0.012  11.816
   50        2.077   6.079   3.537   0.012  11.705
   51        2.077   6.079   3.538   0.012  11.707
   52        2.077   6.079   3.538   0.012  11.707

 magnetization (x)
# of ion       s       p       d       f       tot
    1        0.013   0.018   2.734   0.000   2.765
   50        0.013   0.018   2.707   0.000   2.738
   51        0.013   0.018   2.708   0.000   2.739
   52        0.013   0.018   2.708   0.000   2.739
```

With the density held, and LDAUU = -0.4 and LDAUJ = -0.4:

```
DAV:   5    -0.725588589493E+03   -0.36381E-06   -0.36422E-06  3576   0.155E-02
DAV:   6    -0.725588589687E+03   -0.19356E-06   -0.19306E-06  3536   0.108E-02
   1 F= -.72558859E+03 E0= -.72558859E+03  d E =-.548680E-32  mag=    12.0000

 total charge
# of ion       s       p       d       f       tot
    1        2.077   6.079   3.438   0.012  11.606
   50        2.077   6.079   3.540   0.012  11.708
   51        2.077   6.079   3.539   0.012  11.707
   52        2.077   6.079   3.539   0.012  11.707

 magnetization (x)
# of ion       s       p       d       f       tot
    1        0.013   0.018   2.680   0.000   2.711
   50        0.013   0.018   2.709   0.000   2.740
   51        0.013   0.018   2.708   0.000   2.739
   52        0.013   0.018   2.708   0.000   2.739
```

Self-consistent, with LDAUU = 0.4 and LDAUJ = 0.4:

```
DAV:  10    -0.728424615849E+03    0.61674E-05   -0.20019E-05  6992   0.355E-02    0.803E-02
DAV:  11    -0.728424615212E+03    0.63761E-06   -0.23696E-06  4312   0.119E-02
   1 F= -.72842462E+03 E0= -.72842462E+03  d E =-.133162E-41  mag=    12.0000

spin component  1
  0.5599  0.0806 -0.0196  0.0794  0.2681
  0.0806  0.7299 -0.2365 -0.0395 -0.0572
 -0.0196 -0.2365  0.3843 -0.0323  0.0403
  0.0794 -0.0395 -0.0323  0.8509 -0.0644
  0.2681 -0.0572  0.0403 -0.0644  0.6380
spin component  2
  0.1028 -0.0133  0.0149 -0.0154 -0.0585
 -0.0133  0.0596  0.0519  0.0051  0.0095
  0.0149  0.0519  0.1420  0.0052 -0.0182
 -0.0154  0.0051  0.0052  0.0405  0.0150
 -0.0585  0.0095 -0.0182  0.0150  0.0858
```

The traces are 3.1630 + 0.4307 = 3.5937.

Self-consistent, with LDAUU = -0.4 and LDAUJ = -0.4:

```
DAV:  11    -0.725574265345E+03   -0.17498E-04   -0.43738E-05  7392   0.394E-02    0.592E-03
DAV:  12    -0.725574265442E+03   -0.96254E-07   -0.53214E-06  5120   0.180E-02
   1 F= -.72557427E+03 E0= -.72557427E+03  d E =-.434235E-39  mag=    12.0000

spin component  1
  0.5487  0.0825 -0.0205  0.0814  0.2753
  0.0825  0.7244 -0.2408 -0.0402 -0.0586
 -0.0205 -0.2408  0.3722 -0.0326  0.0416
  0.0814 -0.0402 -0.0326  0.8475 -0.0661
  0.2753 -0.0586  0.0416 -0.0661  0.6289
spin component  2
  0.0979 -0.0127  0.0143 -0.0147 -0.0560
 -0.0127  0.0568  0.0499  0.0049  0.0090
  0.0143  0.0499  0.1360  0.0050 -0.0175
 -0.0147  0.0049  0.0050  0.0384  0.0143
 -0.0560  0.0090 -0.0175  0.0143  0.0817
```

The traces are 3.1217 + 0.4108 = 3.5325.

With the density held, and LDAUU = 0.4 and LDAUJ = -0.4:

```
DAV:   5    -0.728102888423E+03   -0.29382E-06   -0.29366E-06  3552   0.150E-02
DAV:   6    -0.728102888602E+03   -0.17910E-06   -0.17922E-06  3488   0.106E-02
   1 F= -.72810289E+03 E0= -.72810289E+03  d E =-.260949E-44  mag=    12.0000

 total charge
# of ion       s       p       d       f       tot
    1        2.077   6.079   3.570   0.012  11.738
   50        2.077   6.079   3.538   0.012  11.706
   51        2.077   6.079   3.538   0.012  11.707
   52        2.077   6.079   3.539   0.012  11.707

 magnetization (x)
# of ion       s       p       d       f       tot
    1        0.013   0.018   2.812   0.000   2.843
   50        0.013   0.018   2.706   0.000   2.737
   51        0.013   0.018   2.708   0.000   2.739
   52        0.013   0.018   2.708   0.000   2.739
```

With the density held, and LDAUU = -0.4 and LDAUJ = 0.4:

```
DAV:   5    -0.725925957188E+03   -0.34803E-06   -0.34752E-06  3576   0.148E-02
DAV:   6    -0.725925957368E+03   -0.17980E-06   -0.18011E-06  3536   0.106E-02
   1 F= -.72592596E+03 E0= -.72592596E+03  d E =-.142008E-31  mag=    12.0000

 total charge
# of ion       s       p       d       f       tot
    1        2.077   6.079   3.517   0.012  11.685
   50        2.077   6.079   3.540   0.012  11.708
   51        2.077   6.079   3.539   0.012  11.707
   52        2.077   6.079   3.539   0.012  11.707

 magnetization (x)
# of ion       s       p       d       f       tot
    1        0.013   0.018   2.602   0.000   2.633
   50        0.013   0.018   2.709   0.000   2.740
   51        0.013   0.018   2.708   0.000   2.739
   52        0.013   0.018   2.708   0.000   2.739
```

Self-consistent, with LDAUU = 0.4 and LDAUJ = -0.4:

```
DAV:   9    -0.728110784701E+03    0.36371E-06   -0.91786E-07  3616   0.868E-03    0.140E-03
DAV:  10    -0.728110784721E+03   -0.19762E-07   -0.78439E-07  3560   0.770E-03
   1 F= -.72811078E+03 E0= -.72811078E+03  d E =-.320607E-42  mag=    12.0000

spin component  1
  0.5764  0.0773 -0.0174  0.0757  0.2549
  0.0773  0.7364 -0.2291 -0.0380 -0.0548
 -0.0174 -0.2291  0.4022 -0.0316  0.0376
  0.0757 -0.0380 -0.0316  0.8537 -0.0612
  0.2549 -0.0548  0.0376 -0.0612  0.6510
spin component  2
  0.0835 -0.0107  0.0124 -0.0123 -0.0475
 -0.0107  0.0499  0.0442  0.0042  0.0074
  0.0124  0.0442  0.1200  0.0046 -0.0152
 -0.0123  0.0042  0.0046  0.0337  0.0122
 -0.0475  0.0074 -0.0152  0.0122  0.0698
```

The traces are 3.2197 + 0.3569 = 3.5766.

Self-consistent, with LDAUU = -0.4 and LDAUJ = 0.4:

```
DAV:   9    -0.725935991687E+03   -0.96534E-06   -0.11468E-06  3704   0.978E-03    0.149E-03
DAV:  10    -0.725935991707E+03   -0.19929E-07   -0.79957E-07  3584   0.851E-03
   1 F= -.72593599E+03 E0= -.72593599E+03  d E =-.135256E-32  mag=    12.0000

spin component  1
  0.5310  0.0857 -0.0229  0.0849  0.2881
  0.0857  0.7167 -0.2478 -0.0414 -0.0608
 -0.0229 -0.2478  0.3535 -0.0331  0.0444
  0.0849 -0.0414 -0.0331  0.8432 -0.0691
  0.2881 -0.0608  0.0444 -0.0691  0.6147
spin component  2
  0.1208 -0.0159  0.0172 -0.0185 -0.0692
 -0.0159  0.0679  0.0586  0.0060  0.0117
  0.0172  0.0586  0.1609  0.0056 -0.0210
 -0.0185  0.0060  0.0056  0.0462  0.0176
 -0.0692  0.0117 -0.0210  0.0176  0.1007
```

The traces are 3.0591 + 0.4965 = 3.5556.

For shifts of ±0.4 eV, χ₀ = (3.648 − 3.438) / 0.8 = 0.26250 and χ = (3.5937 − 3.5325) / 0.8 = 0.07650 electrons per eV. So U = 1/χ − 1/χ₀ = 13.07 − 3.81 = 9.26 eV, which the rounding of the printed numbers leaves uncertain by 0.03.

The energy falls by Nα + χα²/2, so the last cycles' energies give the same quantities by another road: χ₀ = (2 × (-726.9933054) − (-728.4402563) − (-725.5885897)) / 0.4² = 0.26397, and χ = (2 × (-726.9932973) − (-728.4246152) − (-725.5742654)) / 0.4² = 0.07679. From these U = 9.23 eV.

For Hund's J the two spins are counted apart. With the density held they are half the sum and half the difference of the charge and the moment.

| Run | Lowering of ↑ (eV) | Of ↓ (eV) | ↑ electrons | ↓ electrons |
| --- | --- | --- | --- | --- |
| bare | 0.4 | 0.4 | 3.1910 | 0.4570 |
| bare | -0.4 | -0.4 | 3.0590 | 0.3790 |
| bare | 0.4 | -0.4 | 3.1910 | 0.3790 |
| bare | -0.4 | 0.4 | 3.0595 | 0.4575 |
| screened | 0.4 | 0.4 | 3.1630 | 0.4307 |
| screened | -0.4 | -0.4 | 3.1217 | 0.4108 |
| screened | 0.4 | -0.4 | 3.2197 | 0.3569 |
| screened | -0.4 | 0.4 | 3.0591 | 0.4965 |

Half the sum of the two kinds of shift's slopes is the answer to ↑ alone, and half their difference that to ↓ alone. With a row for each spin that answers and a column for each that is shifted, χ₀ = [[0.1647, 0.0003], [-0.0003, 0.0978]] and χ = [[0.1262, -0.0746], [-0.0748, 0.0997]]. Then f = χ⁻¹ − χ₀⁻¹ = [[8.17, 10.67], [10.67, 7.80]] eV, and J = (f↑↓ + f↓↑ − f↑↑ − f↓↓) / 4 = 1.34 eV. With no numerical error f↑↓ and f↓↑ would be equal. That formula weighs the two spins equally. Under opposite shifts they really change by a = 0.2008 and b = -0.1745 per eV, and with those weights J = −((f↑↑ − f↓↑)a + (f↑↓ − f↓↓)b) / (2(a − b)) = 1.34 eV. The latter is the one quoted, and moving the printed numbers at random by their rounding moves it by 0.009 eV.

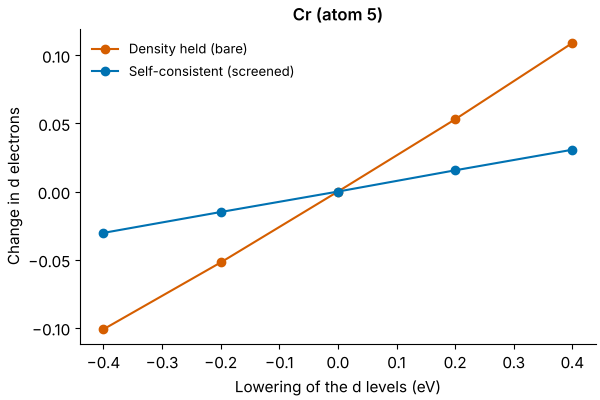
The electrons that one atom's shell gains as its levels are lowered, in the cell of 26 atoms. U is the inverse slope of the screened line less that of the bare one.

#### Results of the linear response

Cr (atom 5) has U = 9.26 eV in the cell of 52 atoms, from the counts. Its errors are 0.03 eV from the printed digits, 0.03 eV from the difference between counts and energies, 0.57 eV from halving the shift (by the energies), 0.04 eV from the change from the smaller cell, or 0.57 eV in quadrature. Its J is 1.34 ± 0.01 eV, with 0.01 from the printed digits, 0.01 from the weighting of the spins, 0.00 from the cell.

### The U that is adopted

All of this crystal's polymorphs share one U for each element, so that their results can be compared. It was fixed on polymorph F1, and is rounded to 0.1 eV. Cr takes the U that matches HSE06's moment, since a d shell's sharing of electrons with its neighbours sets bond lengths and magnetic couplings.

| Element | U (eV) | Fixed by |
| --- | --- | --- |
| Cr | 2.3 | HSE06's moment |

### Wall times of this state's scan and responses

```
VASP, r²SCAN+U at U = 4 eV, begun from free atoms: 26 atoms, 2×2×1 k-mesh, 470 s with any restarts, on 16 CPU cores (AMD EPYC)
VASP, r²SCAN+U at U = 2 eV, begun from another U's orbitals: 26 atoms, 2×2×1 k-mesh, 179 s with any restarts, on 16 CPU cores (AMD EPYC)
VASP, r²SCAN+U at U = 0 eV, begun from another U's orbitals: 26 atoms, 2×2×1 k-mesh, 166 s with any restarts, on 16 CPU cores (AMD EPYC)
VASP, r²SCAN+U at U = 6 eV, begun from another U's orbitals: 26 atoms, 2×2×1 k-mesh, 230 s with any restarts, on 16 CPU cores (AMD EPYC)
VASP, r²SCAN+U at U = 8 eV, begun from another U's orbitals: 26 atoms, 2×2×1 k-mesh, 285 s with any restarts, on 16 CPU cores (AMD EPYC)
VASP, r²SCAN+U at U = 10 eV, begun from another U's orbitals: 26 atoms, 2×2×1 k-mesh, 263 s with any restarts, on 16 CPU cores (AMD EPYC)
VASP, HSE06, begun from r²SCAN+U's orbitals: 26 atoms, 2×2×1 k-mesh, 2985 s with any restarts, on 16 CPU cores (AMD EPYC)
VASP, r²SCAN's ground state, from free atoms: 26 atoms, 3×2×2 k-mesh, 653 s with any restarts, on 16 CPU cores (AMD EPYC)
VASP, r²SCAN, with the density held, after a shift of 0 eV on atom 5: 26 atoms, 3×2×2 k-mesh, 80 s with any restarts, on 16 CPU cores (AMD EPYC)
VASP, r²SCAN, with the density held, after a shift of 0.4 eV on atom 5: 26 atoms, 3×2×2 k-mesh, 88 s with any restarts, on 16 CPU cores (AMD EPYC)
VASP, r²SCAN, with the density held, after a shift of -0.4 eV on atom 5: 26 atoms, 3×2×2 k-mesh, 71 s with any restarts, on 16 CPU cores (AMD EPYC)
VASP, r²SCAN, self-consistent, after a shift of 0.4 eV on atom 5: 26 atoms, 3×2×2 k-mesh, 242 s with any restarts, on 16 CPU cores (AMD EPYC)
VASP, r²SCAN, self-consistent, after a shift of -0.4 eV on atom 5: 26 atoms, 3×2×2 k-mesh, 258 s with any restarts, on 16 CPU cores (AMD EPYC)
VASP, r²SCAN, with the density held, after a shift of 0.2 eV on atom 5: 26 atoms, 3×2×2 k-mesh, 89 s with any restarts, on 16 CPU cores (AMD EPYC)
VASP, r²SCAN, with the density held, after a shift of -0.2 eV on atom 5: 26 atoms, 3×2×2 k-mesh, 96 s with any restarts, on 16 CPU cores (AMD EPYC)
VASP, r²SCAN, self-consistent, after a shift of 0.2 eV on atom 5: 26 atoms, 3×2×2 k-mesh, 152 s with any restarts, on 16 CPU cores (AMD EPYC)
VASP, r²SCAN, self-consistent, after a shift of -0.2 eV on atom 5: 26 atoms, 3×2×2 k-mesh, 186 s with any restarts, on 16 CPU cores (AMD EPYC)
VASP, r²SCAN, with the density held, after opposite shifts of 0.4 eV on atom 5: 26 atoms, 3×2×2 k-mesh, 75 s with any restarts, on 16 CPU cores (AMD EPYC)
VASP, r²SCAN, with the density held, after opposite shifts of -0.4 eV on atom 5: 26 atoms, 3×2×2 k-mesh, 80 s with any restarts, on 16 CPU cores (AMD EPYC)
VASP, r²SCAN, self-consistent, after opposite shifts of 0.4 eV on atom 5: 26 atoms, 3×2×2 k-mesh, 165 s with any restarts, on 16 CPU cores (AMD EPYC)
VASP, r²SCAN, self-consistent, after opposite shifts of -0.4 eV on atom 5: 26 atoms, 3×2×2 k-mesh, 173 s with any restarts, on 16 CPU cores (AMD EPYC)
VASP, r²SCAN's ground state, from free atoms: 52 atoms, 1×2×2 k-mesh, 2503 s with any restarts, on 16 CPU cores (AMD EPYC)
VASP, r²SCAN, with the density held, after a shift of 0 eV on atom 5: 52 atoms, 1×2×2 k-mesh, 220 s with any restarts, on 16 CPU cores (AMD EPYC)
VASP, r²SCAN, with the density held, after a shift of 0.4 eV on atom 5: 52 atoms, 1×2×2 k-mesh, 267 s with any restarts, on 16 CPU cores (AMD EPYC)
VASP, r²SCAN, with the density held, after a shift of -0.4 eV on atom 5: 52 atoms, 1×2×2 k-mesh, 279 s with any restarts, on 16 CPU cores (AMD EPYC)
VASP, r²SCAN, self-consistent, after a shift of 0.4 eV on atom 5: 52 atoms, 1×2×2 k-mesh, 604 s with any restarts, on 16 CPU cores (AMD EPYC)
VASP, r²SCAN, self-consistent, after a shift of -0.4 eV on atom 5: 52 atoms, 1×2×2 k-mesh, 611 s with any restarts, on 16 CPU cores (AMD EPYC)
VASP, r²SCAN, with the density held, after opposite shifts of 0.4 eV on atom 5: 52 atoms, 1×2×2 k-mesh, 261 s with any restarts, on 16 CPU cores (AMD EPYC)
VASP, r²SCAN, with the density held, after opposite shifts of -0.4 eV on atom 5: 52 atoms, 1×2×2 k-mesh, 259 s with any restarts, on 16 CPU cores (AMD EPYC)
VASP, r²SCAN, self-consistent, after opposite shifts of 0.4 eV on atom 5: 52 atoms, 1×2×2 k-mesh, 509 s with any restarts, on 16 CPU cores (AMD EPYC)
VASP, r²SCAN, self-consistent, after opposite shifts of -0.4 eV on atom 5: 52 atoms, 1×2×2 k-mesh, 491 s with any restarts, on 16 CPU cores (AMD EPYC)
```

### Limits

The open shells' moments start parallel. That need not be the lowest spin order, so gaps in another order or on another k-mesh will differ. There is no spin–orbit coupling, and the atoms are held where r²SCAN+rVV10 put them. The runs leave out rVV10. A U belongs to the projectors on which it acts, here those of VASP's Cr_sv_GW, and doesn't carry over to another code or another PAW file. Only the atoms named were shifted. Any other kind of site may answer differently, which the errors leave out. A matched U is a fit to HSE06, and the linear response's is a curvature of r²SCAN's energy, so the two need not agree, and neither's error covers their difference.

## Charges and bonding of AlCrGaAgBr8O in polymorph F1

Values are weighted means over 3 orderings of this polymorph, ordering F1-7 (P-1) (50%), ordering F1-3 (P1) (33%) and ordering F1-20 (P1) (14%), which together stand for 97% of its weight at 300 K. Each one's share includes the orderings that it stands for, which have no DFT of their own.

Bader's analysis divides space at the surfaces across which the electron density has no gradient, so that each nucleus has a basin. The basins were found in the density of all electrons, rebuilt from the projector-augmented waves, with the weights of Yu and Trinkle in critic2. The smooth valence density was then added up in them, since a grid can't resolve the cusps at the nuclei.

### Ordering F1-7 (P-1)

The cell has 52 atoms, and these vectors in Å, which fix the axes x, y and z and all fractional coordinates: a₁ = (9.2838, 0.0039, 0.0112); a₂ = (1.3176, 13.1788, -0.0073); a₃ = (0.4197, 4.4645, 12.4967). The density is that of r²SCAN+rVV10 in VASP at 600 eV, on a 2×2×2 mesh of k-points, and is tabulated on a grid of 160×240×240 points. A Hubbard U − J of 2.3 eV on the d shell of Cr is added, as calculated in VASP for this composition, chosen within the range tried to match HSE06's moment, and the structure is kept as it was relaxed, without a U and with the relaxation's own spins. The spins are parallel, as in the relaxation, which need not be the lowest order.

```
       N       E                     dE             d eps       ncg     rms          rms(c)
DAV:   1     0.592736194918E+04    0.59274E+04   -0.20820E+05  9720   0.172E+03
DAV:   2     0.377730382666E+03   -0.55496E+04   -0.52700E+04 10412   0.620E+02
DAV:   3    -0.635434290620E+03   -0.10132E+04   -0.96776E+03 16544   0.369E+02
DAV:   4    -0.816661658049E+03   -0.18123E+03   -0.17495E+03 17664   0.227E+02
DAV:   5    -0.847974850310E+03   -0.31313E+02   -0.30329E+02 17664   0.103E+02
DAV:   6    -0.855654980727E+03   -0.76801E+01   -0.73936E+01 17664   0.462E+01    0.496E+01
DAV:   7    -0.703817792648E+03    0.15184E+03   -0.18335E+02 16040   0.815E+01    0.226E+01
DAV:   8    -0.706410299879E+03   -0.25925E+01   -0.35743E+01 17352   0.322E+01    0.181E+01
DAV:   9    -0.707343951769E+03   -0.93365E+00   -0.10180E+01 17520   0.179E+01    0.118E+01
DAV:  10    -0.707720499440E+03   -0.37655E+00   -0.39884E+00 17032   0.105E+01    0.615E+00
DAV:  11    -0.708031003067E+03   -0.31050E+00   -0.15682E+00 16944   0.730E+00    0.189E+00
DAV:  12    -0.708060136790E+03   -0.29134E-01   -0.31533E-01 17104   0.463E+00    0.167E+00
DAV:  13    -0.708065072059E+03   -0.49353E-02   -0.60824E-02 17624   0.114E+00    0.186E+00
DAV:  14    -0.708068657717E+03   -0.35857E-02   -0.20387E-02 16608   0.101E+00    0.204E+00
DAV:  15    -0.708085134494E+03   -0.16477E-01   -0.70034E-02 15456   0.210E+00    0.258E+00
DAV:  16    -0.708098779059E+03   -0.13645E-01   -0.45166E-02 17072   0.987E-01    0.339E+00
DAV:  17    -0.708122485951E+03   -0.23707E-01   -0.25958E-02 16824   0.106E+00    0.476E+00
DAV:  18    -0.708252933815E+03   -0.13045E+00   -0.22471E-01 15120   0.298E+00    0.823E+00
DAV:  19    -0.708133013781E+03    0.11992E+00   -0.13637E-01 15584   0.324E+00    0.493E+00
DAV:  20    -0.708125510582E+03    0.75032E-02   -0.53988E-02 16976   0.665E-01    0.461E+00
DAV:  21    -0.708083267364E+03    0.42243E-01   -0.50209E-02 15704   0.151E+00    0.285E+00
DAV:  22    -0.708070420764E+03    0.12847E-01   -0.70034E-02 16880   0.113E+00    0.175E+00
DAV:  23    -0.708062720726E+03    0.77000E-02   -0.20315E-02 16856   0.893E-01    0.917E-01
DAV:  24    -0.708063312482E+03   -0.59176E-03   -0.12754E-02 17344   0.493E-01    0.912E-01
DAV:  25    -0.708062980299E+03    0.33218E-03   -0.28126E-03 16408   0.305E-01    0.100E+00
DAV:  26    -0.708065680266E+03   -0.27000E-02   -0.33586E-02 14728   0.126E+00    0.850E-01
DAV:  27    -0.708065184436E+03    0.49583E-03   -0.13101E-02 17056   0.650E-01    0.660E-01
DAV:  28    -0.708064465670E+03    0.71877E-03   -0.16139E-03 16216   0.174E-01    0.522E-01
DAV:  29    -0.708065801383E+03   -0.13357E-02   -0.10576E-03 14704   0.233E-01    0.798E-01
DAV:  30    -0.708064925794E+03    0.87559E-03   -0.40475E-04 14768   0.142E-01    0.792E-01
DAV:  31    -0.708063581331E+03    0.13445E-02   -0.67417E-04 15208   0.141E-01    0.871E-01
DAV:  32    -0.708062583958E+03    0.99737E-03   -0.98560E-04 16184   0.147E-01    0.789E-01
DAV:  33    -0.708062094462E+03    0.48950E-03   -0.38510E-04 16312   0.112E-01    0.676E-01
DAV:  34    -0.708061480498E+03    0.61396E-03   -0.84044E-04 15128   0.181E-01    0.427E-01
DAV:  35    -0.708061274578E+03    0.20592E-03   -0.10983E-03 16576   0.162E-01    0.213E-01
DAV:  36    -0.708061274626E+03   -0.47949E-07   -0.15132E-04 12976   0.804E-02
   1 F= -.70806127E+03 E0= -.70806127E+03  d E =-.115810E-60  mag=    12.0001
```

This is critic2's table, with the atoms in order of atomic number. Volumes are in bohr³, each of 0.14818 Å³. The last column has the valence electrons in each basin, and the columns cp, ncp and mult, which label the sites, aren't used. Nor are Pop and Lap, the sums of the whole density and its Laplacian, which the cusps spoil.

```
* Integrated atomic properties
# Integrable properties 1 to 4
# Id   cp   ncp   Name  Z   mult     Volume            Pop             Lap          electrons
  1    1    1      O    8   --   9.49774776E+01  9.29574777E+00 -9.47086652E-03  7.27596068E+00
  2    2    2      O    8   --   9.49853101E+01  9.33233564E+00 -8.77965729E-02  7.27592990E+00
  3    3    3      O    8   --   1.06594673E+02  9.60798482E+00  1.05046293E+00  7.57375491E+00
  4    4    4      O    8   --   1.06579666E+02  9.61123446E+00  8.13806868E-01  7.57375796E+00
  5    5    5      Al   13  --   3.36686518E+01  1.05114945E+01 -3.79635472E-01  6.38525685E-01
  6    6    6      Al   13  --   3.36653256E+01  1.05355397E+01 -4.47651948E-01  6.38500028E-01
  7    7    7      Al   13  --   3.36637314E+01  1.05541066E+01 -1.32003586E-01  6.39413831E-01
  8    8    8      Al   13  --   3.36662854E+01  1.05977932E+01  1.28942097E-02  6.39417484E-01
  9    9    9      Cr   24  --   6.43360656E+01  2.17957400E+01 -2.24241990E-01  1.23835280E+01
  10   10   10     Cr   24  --   6.43460347E+01  2.18786738E+01 -2.53706750E-01  1.23834437E+01
  11   11   11     Cr   24  --   6.43651056E+01  2.22948337E+01 -1.06888617E+00  1.23951451E+01
  12   12   12     Cr   24  --   6.43611264E+01  2.21996940E+01 -7.41054417E-01  1.23951607E+01
  13   13   13     Ga   31  --   7.96423069E+01  2.91727945E+01  1.68590110E-01  1.14669197E+01
  14   14   14     Ga   31  --   7.96406234E+01  2.94545994E+01  2.04741453E-01  1.14670266E+01
  15   15   15     Ga   31  --   8.14451467E+01  2.87928345E+01 -3.52453503E-01  1.14689649E+01
  16   16   16     Ga   31  --   8.14791801E+01  2.99664377E+01 -9.98198997E-01  1.14692539E+01
  17   17   17     Br   35  --   2.51887796E+02  3.49530625E+01  7.32457983E-01  7.67270246E+00
  18   18   18     Br   35  --   2.79480729E+02  3.56474208E+01 -2.26975517E-01  7.47071580E+00
  19   19   19     Br   35  --   3.00711887E+02  3.49408105E+01 -6.36032680E-01  7.76100118E+00
  20   20   20     Br   35  --   2.44848709E+02  3.52146104E+01 -3.36578932E-01  7.54317597E+00
  21   21   21     Br   35  --   2.79448543E+02  3.46821878E+01 -1.66952427E+00  7.47046061E+00
  22   22   22     Br   35  --   2.51763343E+02  3.49545389E+01  1.49466865E+00  7.67274477E+00
  23   23   23     Br   35  --   2.44773957E+02  3.50850611E+01 -3.50604139E-01  7.54330117E+00
  24   24   24     Br   35  --   3.00637532E+02  3.51124157E+01 -4.78566732E-01  7.76100980E+00
  25   25   25     Br   35  --   2.65452938E+02  3.72110065E+01  3.28435574E-01  7.45027391E+00
  26   26   26     Br   35  --   2.49558626E+02  3.40440657E+01 -2.20611002E-01  7.48831303E+00
  27   27   27     Br   35  --   2.38862610E+02  3.71800168E+01 -3.35967665E+00  7.50732741E+00
  28   28   28     Br   35  --   2.65528195E+02  3.48547232E+01 -1.29389060E-01  7.45012222E+00
  29   29   29     Br   35  --   3.06012966E+02  3.83947274E+01 -1.64651327E+00  7.71566505E+00
  30   30   30     Br   35  --   2.39057141E+02  3.49821785E+01  1.22339282E+00  7.50724028E+00
  31   31   31     Br   35  --   2.49440810E+02  3.40475654E+01 -1.23732698E-01  7.48850559E+00
  32   32   32     Br   35  --   3.05940509E+02  3.69095049E+01  3.27570199E-01  7.71567898E+00
  33   33   33     Br   35  --   2.44211251E+02  3.42435219E+01  1.26376540E+00  7.50453757E+00
  34   34   34     Br   35  --   2.91011318E+02  3.50235869E+01 -3.18835449E-01  7.71169912E+00
  35   35   35     Br   35  --   2.85081368E+02  3.46318392E+01 -1.10249272E-01  7.47721247E+00
  36   36   36     Br   35  --   2.44986481E+02  3.61797150E+01 -1.05855967E+00  7.53542564E+00
  37   37   37     Br   35  --   2.91011563E+02  3.46665293E+01  7.72614703E-03  7.71178523E+00
  38   38   38     Br   35  --   2.44363222E+02  3.41526317E+01  4.55221091E-01  7.50470199E+00
  39   39   39     Br   35  --   2.45116803E+02  3.45226724E+01  1.95672881E+00  7.53541660E+00
  40   40   40     Br   35  --   2.85215482E+02  3.42728298E+01 -7.77594312E-02  7.47743665E+00
  41   41   41     Br   35  --   2.77625127E+02  3.43821500E+01  2.86112870E-01  7.69497036E+00
  42   42   42     Br   35  --   2.55796011E+02  3.45519792E+01  1.02132479E-01  7.66456690E+00
  43   43   43     Br   35  --   2.38397769E+02  3.42234171E+01  5.68039935E-01  7.50646884E+00
  44   44   44     Br   35  --   2.77503037E+02  3.44810221E+01  2.35385721E-01  7.69507831E+00
  45   45   45     Br   35  --   2.94046441E+02  3.42434861E+01  8.11045804E-01  7.46130242E+00
  46   46   46     Br   35  --   2.38238556E+02  3.43632829E+01  7.38423017E-01  7.50657050E+00
  47   47   47     Br   35  --   2.55950140E+02  3.55170821E+01  8.37119119E-01  7.66456654E+00
  48   48   48     Br   35  --   2.94131533E+02  3.42640753E+01  6.92796193E-01  7.46137398E+00
  49   49   49     Ag   47  --   1.66945834E+02  4.89014644E+01  8.43830302E-01  1.84967930E+01
  50   50   50     Ag   47  --   1.66913139E+02  4.63793859E+01  1.77733161E+00  1.84967936E+01
  51   51   51     Ag   47  --   1.66131106E+02  4.48905269E+01 -6.45321377E-01  1.84951418E+01
  52   52   52     Ag   47  --   1.66171753E+02  4.49401373E+01 -8.48648856E-01  1.84952155E+01
------------------------------------------------------------------------------------------------
  Sum                            1.03196709E+04  1.59264708E+03 -2.06834549E-12  4.43999998E+02
```

critic2 took 31.8 s, reading the grids included, with 16 threads (AMD EPYC).

The basins hold 444.000 of the cell's 444 valence electrons, and fill 1529.22 of its 1529.22 Å³. An atom's charge is the valence count that the calculation gives it, less the electrons N in its basin. Its radius is that of a sphere of the basin's volume.

The moments are sums of VASP's spin density in soft-edged spheres round the atoms, as large as can be without overlapping (radii Cr 0.88 Å). They miss the spin between the spheres, so they can lie below VASP's projected moments.

Atoms count as one site here only if symmetry matches them within 0.01 Å. That gives more sites than the space group has, so a label here need not name the same atoms as in this polymorph's spectra.

| Site | Atoms | Fractional position | Valence | N | Charge (e) | Volume (Å³) | Radius (Å) | Moment in a sphere (μB) |
| --- | --- | --- | --- | --- | --- | --- | --- | --- |
| Al1 | 1 | 0.346 0.540 0.821 | 3 | 0.638 | +2.361 | 4.99 | 1.06 | 0.00 |
| Al2 | 1 | 0.655 0.461 0.179 | 3 | 0.638 | +2.361 | 4.99 | 1.06 | 0.00 |
| Al3 | 1 | 0.454 0.251 0.251 | 3 | 0.639 | +2.361 | 4.99 | 1.06 | 0.00 |
| Al4 | 1 | 0.546 0.750 0.749 | 3 | 0.639 | +2.361 | 4.99 | 1.06 | 0.00 |
| Cr1 | 1 | 0.896 0.177 0.591 | 14 | 12.383 | +1.617 | 9.53 | 1.32 | +2.50 |
| Cr2 | 1 | 0.104 0.823 0.409 | 14 | 12.383 | +1.617 | 9.54 | 1.32 | +2.50 |
| Cr3 | 1 | 0.395 0.678 0.592 | 14 | 12.395 | +1.605 | 9.54 | 1.32 | +2.50 |
| Cr4 | 1 | 0.605 0.323 0.408 | 14 | 12.395 | +1.605 | 9.54 | 1.32 | +2.50 |
| Ga1 | 1 | 0.949 0.748 0.250 | 13 | 11.467 | +1.533 | 11.80 | 1.41 | 0.00 |
| Ga2 | 1 | 0.052 0.253 0.750 | 13 | 11.467 | +1.533 | 11.80 | 1.41 | 0.00 |
| Ga3 | 1 | 0.842 0.034 0.826 | 13 | 11.469 | +1.531 | 12.07 | 1.42 | 0.00 |
| Ga4 | 1 | 0.158 0.967 0.174 | 13 | 11.469 | +1.531 | 12.07 | 1.42 | 0.00 |
| Ag1 | 1 | 0.276 0.516 0.234 | 19 | 18.497 | +0.503 | 24.74 | 1.81 | 0.00 |
| Ag2 | 1 | 0.724 0.485 0.766 | 19 | 18.497 | +0.503 | 24.73 | 1.81 | 0.00 |
| Ag3 | 1 | 0.778 0.016 0.235 | 19 | 18.495 | +0.505 | 24.62 | 1.80 | 0.00 |
| Ag4 | 1 | 0.222 0.984 0.765 | 19 | 18.495 | +0.505 | 24.62 | 1.80 | 0.00 |
| Br1 | 1 | 0.728 0.496 0.334 | 7 | 7.673 | -0.673 | 37.33 | 2.07 | -0.02 |
| Br2 | 1 | 0.014 0.896 0.915 | 7 | 7.471 | -0.471 | 41.41 | 2.15 | 0.00 |
| Br3 | 1 | 0.158 0.577 0.917 | 7 | 7.761 | -0.761 | 44.56 | 2.20 | 0.00 |
| Br4 | 1 | 0.156 0.783 0.603 | 7 | 7.543 | -0.543 | 36.28 | 2.05 | -0.02 |
| Br5 | 1 | 0.986 0.104 0.085 | 7 | 7.471 | -0.471 | 41.41 | 2.15 | 0.00 |
| Br6 | 1 | 0.272 0.504 0.666 | 7 | 7.673 | -0.673 | 37.31 | 2.07 | -0.02 |
| Br7 | 1 | 0.844 0.217 0.398 | 7 | 7.543 | -0.543 | 36.27 | 2.05 | -0.02 |
| Br8 | 1 | 0.843 0.423 0.083 | 7 | 7.761 | -0.761 | 44.55 | 2.20 | 0.00 |
| Br9 | 1 | 0.961 0.358 0.850 | 7 | 7.450 | -0.450 | 39.34 | 2.11 | 0.00 |
| Br10 | 1 | 0.022 0.348 0.561 | 7 | 7.488 | -0.488 | 36.98 | 2.07 | -0.02 |
| Br11 | 1 | 0.375 0.424 0.429 | 7 | 7.507 | -0.507 | 35.40 | 2.04 | -0.02 |
| Br12 | 1 | 0.040 0.642 0.149 | 7 | 7.450 | -0.450 | 39.35 | 2.11 | 0.00 |
| Br13 | 1 | 0.776 0.679 0.803 | 7 | 7.716 | -0.716 | 45.35 | 2.21 | 0.00 |
| Br14 | 1 | 0.626 0.577 0.571 | 7 | 7.507 | -0.507 | 35.42 | 2.04 | -0.02 |
| Br15 | 1 | 0.978 0.652 0.439 | 7 | 7.489 | -0.489 | 36.96 | 2.07 | -0.02 |
| Br16 | 1 | 0.224 0.321 0.197 | 7 | 7.716 | -0.716 | 45.34 | 2.21 | 0.00 |
| Br17 | 1 | 0.227 0.998 0.336 | 7 | 7.505 | -0.505 | 36.19 | 2.05 | -0.02 |
| Br18 | 1 | 0.511 0.399 0.912 | 7 | 7.712 | -0.712 | 43.12 | 2.18 | 0.00 |
| Br19 | 1 | 0.652 0.079 0.919 | 7 | 7.477 | -0.477 | 42.24 | 2.16 | 0.00 |
| Br20 | 1 | 0.655 0.282 0.601 | 7 | 7.535 | -0.535 | 36.30 | 2.05 | -0.03 |
| Br21 | 1 | 0.490 0.601 0.088 | 7 | 7.712 | -0.712 | 43.12 | 2.18 | 0.00 |
| Br22 | 1 | 0.773 0.003 0.665 | 7 | 7.505 | -0.505 | 36.21 | 2.05 | -0.02 |
| Br23 | 1 | 0.345 0.719 0.399 | 7 | 7.535 | -0.535 | 36.32 | 2.05 | -0.03 |
| Br24 | 1 | 0.348 0.921 0.081 | 7 | 7.477 | -0.477 | 42.26 | 2.16 | 0.00 |
| Br25 | 1 | 0.460 0.856 0.847 | 7 | 7.695 | -0.695 | 41.14 | 2.14 | 0.00 |
| Br26 | 1 | 0.523 0.847 0.564 | 7 | 7.665 | -0.665 | 37.91 | 2.08 | -0.02 |
| Br27 | 1 | 0.873 0.922 0.430 | 7 | 7.506 | -0.506 | 35.33 | 2.04 | -0.02 |
| Br28 | 1 | 0.539 0.144 0.153 | 7 | 7.695 | -0.695 | 41.12 | 2.14 | 0.00 |
| Br29 | 1 | 0.283 0.178 0.803 | 7 | 7.461 | -0.461 | 43.57 | 2.18 | 0.00 |
| Br30 | 1 | 0.127 0.077 0.570 | 7 | 7.507 | -0.507 | 35.30 | 2.04 | -0.02 |
| Br31 | 1 | 0.477 0.153 0.437 | 7 | 7.665 | -0.665 | 37.93 | 2.08 | -0.02 |
| Br32 | 1 | 0.717 0.823 0.197 | 7 | 7.461 | -0.461 | 43.59 | 2.18 | 0.00 |
| O1 | 1 | 0.069 0.847 0.259 | 6 | 7.276 | -1.276 | 14.07 | 1.50 | +0.01 |
| O2 | 1 | 0.932 0.153 0.741 | 6 | 7.276 | -1.276 | 14.08 | 1.50 | +0.01 |
| O3 | 1 | 0.568 0.347 0.255 | 6 | 7.574 | -1.574 | 15.80 | 1.56 | 0.00 |
| O4 | 1 | 0.433 0.653 0.745 | 6 | 7.574 | -1.574 | 15.79 | 1.56 | 0.00 |

For an error bar the charges were found again in r²SCAN+U with lighter settings: 500 eV, a 1×1×1 mesh, a grid of 128×192×192 points and no rVV10.

```
* Integrated atomic properties
# Integrable properties 1 to 4
# Id   cp   ncp   Name  Z   mult     Volume            Pop             Lap          electrons
  1    1    1      O    8   --   9.49635109E+01  9.24407520E+00  4.36984902E-01  7.27284283E+00
  2    2    2      O    8   --   9.49741930E+01  9.24308886E+00  2.71318942E-01  7.27283344E+00
  3    3    3      O    8   --   1.06531279E+02  9.56937299E+00  8.42131255E-01  7.57093370E+00
  4    4    4      O    8   --   1.06515177E+02  9.56214633E+00  1.08507587E+00  7.57093612E+00
  5    5    5      Al   13  --   3.39199984E+01  1.03900456E+01  4.23950220E-01  6.43548960E-01
  6    6    6      Al   13  --   3.39165763E+01  1.04247541E+01  4.62345951E-01  6.43521294E-01
  7    7    7      Al   13  --   3.39387025E+01  1.08809100E+01 -3.45328541E-01  6.44204394E-01
  8    8    8      Al   13  --   3.39411050E+01  1.11161811E+01 -5.06685908E-01  6.44198078E-01
  9    9    9      Cr   24  --   6.42361103E+01  2.14645281E+01 -9.75257786E-02  1.23806749E+01
  10   10   10     Cr   24  --   6.42461525E+01  2.14214442E+01 -9.43045396E-02  1.23806054E+01
  11   11   11     Cr   24  --   6.42662151E+01  2.14507202E+01 -8.27155890E-01  1.23919527E+01
  12   12   12     Cr   24  --   6.42622282E+01  2.13797782E+01 -6.71761533E-01  1.23919564E+01
  13   13   13     Ga   31  --   7.97702614E+01  2.80281465E+01 -2.74202276E-01  1.14710947E+01
  14   14   14     Ga   31  --   7.97658539E+01  2.80992181E+01 -1.81070963E-01  1.14711975E+01
  15   15   15     Ga   31  --   8.14832106E+01  2.80376150E+01 -2.75677979E-01  1.14730119E+01
  16   16   16     Ga   31  --   8.15147619E+01  2.81290930E+01 -2.07518726E-01  1.14732259E+01
  17   17   17     Br   35  --   2.51931641E+02  3.58293627E+01 -9.37409879E-01  7.67304776E+00
  18   18   18     Br   35  --   2.79403397E+02  3.66136446E+01 -1.33913950E+00  7.47046284E+00
  19   19   19     Br   35  --   3.00606226E+02  3.97397392E+01 -2.87884261E+00  7.75994527E+00
  20   20   20     Br   35  --   2.44913915E+02  3.57510009E+01  7.31334563E-01  7.54534306E+00
  21   21   21     Br   35  --   2.79379626E+02  3.62269861E+01 -1.13337360E+00  7.47029365E+00
  22   22   22     Br   35  --   2.51808204E+02  3.76559672E+01 -5.26449546E-01  7.67308778E+00
  23   23   23     Br   35  --   2.44838182E+02  3.56183420E+01  4.64514953E-01  7.54546995E+00
  24   24   24     Br   35  --   3.00533374E+02  4.16371322E+01 -1.73548361E+00  7.75996870E+00
  25   25   25     Br   35  --   2.65264175E+02  3.80014088E+01  2.29108997E+00  7.45003257E+00
  26   26   26     Br   35  --   2.49598883E+02  3.46357747E+01  1.37253798E-01  7.48843495E+00
  27   27   27     Br   35  --   2.38837352E+02  3.41235620E+01  2.85749425E-01  7.50888781E+00
  28   28   28     Br   35  --   2.65341806E+02  3.47842470E+01  2.03240051E+00  7.44989048E+00
  29   29   29     Br   35  --   3.06249232E+02  3.41624285E+01  2.42353007E+00  7.71373068E+00
  30   30   30     Br   35  --   2.39033904E+02  3.42958806E+01  1.00831758E+00  7.50880059E+00
  31   31   31     Br   35  --   2.49480433E+02  3.45618439E+01 -6.24253318E-03  7.48862818E+00
  32   32   32     Br   35  --   3.06184157E+02  3.42163757E+01  2.45968183E+00  7.71374736E+00
  33   33   33     Br   35  --   2.44199910E+02  3.43252033E+01  3.01743869E-01  7.50503156E+00
  34   34   34     Br   35  --   2.90894565E+02  3.44926679E+01 -2.93412141E-02  7.71154530E+00
  35   35   35     Br   35  --   2.84999006E+02  3.38859749E+01 -7.41975333E-01  7.47613167E+00
  36   36   36     Br   35  --   2.45048134E+02  3.44285824E+01 -1.16505185E-01  7.53745672E+00
  37   37   37     Br   35  --   2.90895903E+02  3.46460439E+01 -7.55412918E-02  7.71162466E+00
  38   38   38     Br   35  --   2.44362195E+02  3.41529591E+01  1.68235233E-01  7.50521548E+00
  39   39   39     Br   35  --   2.45179526E+02  3.45829765E+01  5.31609425E-02  7.53745485E+00
  40   40   40     Br   35  --   2.85135769E+02  3.38941674E+01 -6.03806362E-01  7.47638615E+00
  41   41   41     Br   35  --   2.77444740E+02  3.47980967E+01  7.11125954E-01  7.69501261E+00
  42   42   42     Br   35  --   2.55832606E+02  3.62404778E+01 -4.61533895E-01  7.66450206E+00
  43   43   43     Br   35  --   2.38381695E+02  3.48332450E+01  1.02089493E+00  7.50832710E+00
  44   44   44     Br   35  --   2.77320763E+02  3.46042383E+01  5.72741064E-01  7.69511521E+00
  45   45   45     Br   35  --   2.94321461E+02  3.50954327E+01  2.75218631E-01  7.45959228E+00
  46   46   46     Br   35  --   2.38219423E+02  3.44385235E+01  8.47715266E-01  7.50842222E+00
  47   47   47     Br   35  --   2.55984821E+02  3.49990127E+01 -2.59916271E-01  7.66450025E+00
  48   48   48     Br   35  --   2.94404520E+02  3.59153730E+01  9.61367227E-01  7.45968346E+00
  49   49   49     Ag   47  --   1.66770543E+02  4.63210707E+01 -1.78969037E+00  1.84926090E+01
  50   50   50     Ag   47  --   1.66739755E+02  4.75954694E+01 -1.44642234E+00  1.84926063E+01
  51   51   51     Ag   47  --   1.65923343E+02  4.48216935E+01 -1.51009605E+00  1.84911161E+01
  52   52   52     Ag   47  --   1.65962414E+02  4.49319283E+01 -1.19488123E+00  1.84911628E+01
------------------------------------------------------------------------------------------------
  Sum                            1.03196709E+04  1.59529795E+03 -6.33293418E-12  4.44000006E+02
```

critic2 took 25.4 s, reading the grids included, with 16 threads (AMD EPYC).

Then they were found with those settings in the hybrid HSE06, with no U.

```
       N       E                     dE             d eps       ncg     rms          rms(c)
DAV:   1    -0.244009021443E+03   -0.24401E+03   -0.51521E+00  1888   0.254E+01    0.105E+01
DAV:   2    -0.244220113840E+03   -0.21109E+00   -0.19245E+00  1600   0.480E+00    0.973E+00
DAV:   3    -0.244229027198E+03   -0.89134E-02   -0.19408E-01  1952   0.241E+00    0.891E+00
DAV:   4    -0.244221692804E+03    0.73344E-02   -0.32290E-02  1968   0.116E+00    0.715E+00
DAV:   5    -0.244220392786E+03    0.13000E-02   -0.12393E-02  1472   0.667E-01    0.549E+00
DAV:   6    -0.244220747665E+03   -0.35488E-03   -0.46669E-03  1008   0.395E-01    0.413E+00
DAV:   7    -0.244221184934E+03   -0.43727E-03   -0.29407E-03   928   0.316E-01    0.310E+00
DAV:   8    -0.244221513840E+03   -0.32891E-03   -0.10348E-03   688   0.302E-01    0.233E+00
DAV:   9    -0.244221724605E+03   -0.21076E-03   -0.73794E-04   608   0.259E-01    0.174E+00
DAV:  10    -0.244221878893E+03   -0.15429E-03   -0.65200E-04   608   0.276E-01    0.131E+00
DAV:  11    -0.244221997609E+03   -0.11872E-03   -0.60864E-04   608   0.248E-01    0.980E-01
DAV:  12    -0.244222093302E+03   -0.95693E-04   -0.55817E-04   656   0.251E-01    0.735E-01
DAV:  13    -0.244222168557E+03   -0.75256E-04   -0.47573E-04   608   0.224E-01    0.552E-01
DAV:  14    -0.244222229054E+03   -0.60496E-04   -0.41306E-04   608   0.218E-01
   1 F= -.24422223E+03 E0= -.24422223E+03  d E =-.390781E-28  mag=    12.0000
```

```
* Integrated atomic properties
# Integrable properties 1 to 4
# Id   cp   ncp   Name  Z   mult     Volume            Pop             Lap          electrons
  1    1    1      O    8   --   9.50906626E+01  9.25318970E+00  5.86259136E-01  7.28166991E+00
  2    2    2      O    8   --   9.51012943E+01  9.25219126E+00  3.25346590E-01  7.28164189E+00
  3    3    3      O    8   --   1.06173686E+02  9.56519176E+00  8.33083447E-01  7.56667289E+00
  4    4    4      O    8   --   1.06157847E+02  9.55796908E+00  1.07384779E+00  7.56667696E+00
  5    5    5      Al   13  --   3.45344924E+01  1.04095189E+01  4.52208646E-01  6.62490748E-01
  6    6    6      Al   13  --   3.45310657E+01  1.04442275E+01  4.85367136E-01  6.62463106E-01
  7    7    7      Al   13  --   3.45231032E+01  1.08999528E+01 -3.52918206E-01  6.62695308E-01
  8    8    8      Al   13  --   3.45254470E+01  1.11352331E+01 -5.08198225E-01  6.62687857E-01
  9    9    9      Cr   24  --   6.52899992E+01  2.14975187E+01 -1.84672455E-01  1.24134678E+01
  10   10   10     Cr   24  --   6.53004471E+01  2.14544415E+01 -1.84047089E-01  1.24133974E+01
  11   11   11     Cr   24  --   6.53564973E+01  2.14847605E+01 -7.37052206E-01  1.24257369E+01
  12   12   12     Cr   24  --   6.53527465E+01  2.14138244E+01 -6.20097615E-01  1.24257506E+01
  13   13   13     Ga   31  --   7.85865209E+01  2.79989220E+01 -2.73072179E-01  1.14424598E+01
  14   14   14     Ga   31  --   7.85829885E+01  2.80700105E+01 -1.94991796E-01  1.14425925E+01
  15   15   15     Ga   31  --   8.02286871E+01  2.80098722E+01 -1.04371375E-01  1.14458832E+01
  16   16   16     Ga   31  --   8.02594663E+01  2.81013436E+01 -4.38791288E-02  1.14460792E+01
  17   17   17     Br   35  --   2.51633206E+02  3.58186341E+01 -9.78060113E-01  7.66222203E+00
  18   18   18     Br   35  --   2.80130188E+02  3.66213020E+01 -1.54796935E+00  7.47844053E+00
  19   19   19     Br   35  --   3.00319923E+02  3.97343342E+01 -2.58290523E+00  7.75470016E+00
  20   20   20     Br   35  --   2.44746417E+02  3.57384018E+01  8.19305697E-01  7.53236868E+00
  21   21   21     Br   35  --   2.80104501E+02  3.62346546E+01 -1.24468061E+00  7.47825288E+00
  22   22   22     Br   35  --   2.51509096E+02  3.76452536E+01 -5.70122591E-01  7.66226466E+00
  23   23   23     Br   35  --   2.44669165E+02  3.56057379E+01  6.56674953E-01  7.53249175E+00
  24   24   24     Br   35  --   3.00246236E+02  4.16317258E+01 -1.46214524E+00  7.75471990E+00
  25   25   25     Br   35  --   2.65824125E+02  3.80085834E+01  2.02878218E+00  7.45749681E+00
  26   26   26     Br   35  --   2.49956991E+02  3.46368469E+01  4.05593208E-02  7.48952190E+00
  27   27   27     Br   35  --   2.38579593E+02  3.41141502E+01  2.38622270E-01  7.49911992E+00
  28   28   28     Br   35  --   2.65902300E+02  3.47914260E+01  1.80927301E+00  7.45736597E+00
  29   29   29     Br   35  --   3.06486246E+02  3.41571202E+01  2.01551647E+00  7.70858342E+00
  30   30   30     Br   35  --   2.38779303E+02  3.42864698E+01  9.03683616E-01  7.49903087E+00
  31   31   31     Br   35  --   2.49837069E+02  3.45629069E+01 -6.91425000E-02  7.48970945E+00
  32   32   32     Br   35  --   3.06422003E+02  3.42110732E+01  2.19954432E+00  7.70859945E+00
  33   33   33     Br   35  --   2.44337910E+02  3.43251476E+01  2.77084611E-01  7.50480821E+00
  34   34   34     Br   35  --   2.91032524E+02  3.44866446E+01 -1.17359977E-02  7.70571213E+00
  35   35   35     Br   35  --   2.85422245E+02  3.38955616E+01 -7.82561591E-01  7.48584379E+00
  36   36   36     Br   35  --   2.44846380E+02  3.44156668E+01 -2.48090233E-01  7.52417546E+00
  37   37   37     Br   35  --   2.91032652E+02  3.46400254E+01 -7.56313380E-02  7.70579094E+00
  38   38   38     Br   35  --   2.44499832E+02  3.41528449E+01  1.22705628E-01  7.50493892E+00
  39   39   39     Br   35  --   2.44978528E+02  3.45700636E+01 -1.30194534E-01  7.52417102E+00
  40   40   40     Br   35  --   2.85559807E+02  3.39037311E+01 -6.50003585E-01  7.48607541E+00
  41   41   41     Br   35  --   2.77413455E+02  3.47919453E+01  6.71474507E-01  7.68891781E+00
  42   42   42     Br   35  --   2.55744407E+02  3.62298119E+01 -4.62183823E-01  7.65380435E+00
  43   43   43     Br   35  --   2.38117642E+02  3.48242231E+01  1.03020859E+00  7.49895902E+00
  44   44   44     Br   35  --   2.77288135E+02  3.45980807E+01  5.49399264E-01  7.68900901E+00
  45   45   45     Br   35  --   2.95084958E+02  3.51038204E+01  5.36098179E-02  7.46819373E+00
  46   46   46     Br   35  --   2.37953801E+02  3.44294921E+01  8.72086240E-01  7.49904975E+00
  47   47   47     Br   35  --   2.55896665E+02  3.49883578E+01 -2.45326689E-01  7.65379885E+00
  48   48   48     Br   35  --   2.95167050E+02  3.59237894E+01  7.23164034E-01  7.46829643E+00
  49   49   49     Ag   47  --   1.65567861E+02  4.63217917E+01 -1.41661661E+00  1.84938396E+01
  50   50   50     Ag   47  --   1.65538285E+02  4.75961837E+01 -9.50650263E-01  1.84938458E+01
  51   51   51     Ag   47  --   1.64704032E+02  4.48218609E+01 -1.26878453E+00  1.84917144E+01
  52   52   52     Ag   47  --   1.64743454E+02  4.49321324E+01 -8.67702160E-01  1.84918066E+01
------------------------------------------------------------------------------------------------
  Sum                            1.03196709E+04  1.59529796E+03 -1.48728807E-11  4.44000006E+02
```

The error bar is the root of the sum of the squares of the two changes in each element's mean. It covers the settings and the choice between these two functionals, and not the choice of how to divide space.

| Element | First run (e) | Lighter settings (e) | HSE06 (e) | ± |
| --- | --- | --- | --- | --- |
| Al | +2.361 | +2.356 | +2.337 | 0.019 |
| Cr | +1.611 | +1.614 | +1.580 | 0.033 |
| Ga | +1.532 | +1.528 | +1.556 | 0.028 |
| Ag | +0.504 | +0.508 | +0.507 | 0.004 |
| Br | -0.573 | -0.573 | -0.570 | 0.003 |
| O | -1.425 | -1.422 | -1.424 | 0.004 |

Hirshfeld's rule divides space otherwise. It shares the density at each point among the atoms in proportion to their free, neutral densities, and usually gives smaller charges. Here it was applied to the smooth valence density of the first run.

```
* Integrated atomic properties
# Integrable properties 1 to 4
# Id   cp   ncp   Name  Z   mult     Volume            Pop             Lap          electrons
  1    1    1      O    8   --   5.79359887E+01  8.40012649E+00 -2.13741948E+00  6.37476749E+00
  2    2    2      O    8   --   5.79376188E+01  8.43670922E+00 -2.14112233E+00  6.37470781E+00
  3    3    3      O    8   --   5.65745133E+01  8.40166804E+00 -2.77980978E+00  6.35003422E+00
  4    4    4      O    8   --   5.65726985E+01  8.40491207E+00 -2.77962127E+00  6.35004496E+00
  5    5    5      Al   13  --   1.76800889E+02  1.25878393E+01  3.36123016E+00  2.71545383E+00
  6    6    6      Al   13  --   1.76837216E+02  1.26118869E+01  3.36093084E+00  2.71543309E+00
  7    7    7      Al   13  --   1.70227586E+02  1.26244283E+01  3.37978260E+00  2.71080198E+00
  8    8    8      Al   13  --   1.70210489E+02  1.26680623E+01  3.38364524E+00  2.71073690E+00
  9    9    9      Cr   24  --   1.32858035E+02  2.30040866E+01  1.93554130E+00  1.35527796E+01
  10   10   10     Cr   24  --   1.32880163E+02  2.30870324E+01  1.93160472E+00  1.35527256E+01
  11   11   11     Cr   24  --   1.31536047E+02  2.34788037E+01  1.77277736E+00  1.35342838E+01
  12   12   12     Cr   24  --   1.31533394E+02  2.33836671E+01  1.78449743E+00  1.35342982E+01
  13   13   13     Ga   31  --   1.71689741E+02  3.03788570E+01  1.86377971E+00  1.26582778E+01
  14   14   14     Ga   31  --   1.71721951E+02  3.06605865E+01  1.86836979E+00  1.26583234E+01
  15   15   15     Ga   31  --   1.78764246E+02  2.99992873E+01  1.85641606E+00  1.26603432E+01
  16   16   16     Ga   31  --   1.78767376E+02  3.11727002E+01  1.84110555E+00  1.26604291E+01
  17   17   17     Br   35  --   2.13319944E+02  3.43408628E+01 -8.60017129E-01  7.07112138E+00
  18   18   18     Br   35  --   2.40938364E+02  3.52685280E+01 -4.48443607E-01  7.10096040E+00
  19   19   19     Br   35  --   2.48328307E+02  3.43335994E+01 -8.15796203E-01  7.15766397E+00
  20   20   20     Br   35  --   2.16415756E+02  3.47918553E+01 -6.08462728E-01  7.13548140E+00
  21   21   21     Br   35  --   2.40927678E+02  3.43033926E+01 -4.42054139E-01  7.10079622E+00
  22   22   22     Br   35  --   2.13207308E+02  3.43422515E+01 -8.59994431E-01  7.07108135E+00
  23   23   23     Br   35  --   2.16340703E+02  3.46621771E+01 -6.08634398E-01  7.13548044E+00
  24   24   24     Br   35  --   2.48266600E+02  3.45051920E+01 -8.16411686E-01  7.15766011E+00
  25   25   25     Br   35  --   2.28984126E+02  3.68414881E+01 -3.98308165E-01  7.09057658E+00
  26   26   26     Br   35  --   2.22272229E+02  3.36218443E+01 -5.43794377E-01  7.07803439E+00
  27   27   27     Br   35  --   2.11720970E+02  3.68389855E+01 -4.08754427E-01  7.17867320E+00
  28   28   28     Br   35  --   2.29088555E+02  3.44852947E+01 -3.89133678E-01  7.09051195E+00
  29   29   29     Br   35  --   2.55249429E+02  3.77841005E+01 -8.02687926E-01  7.11105116E+00
  30   30   30     Br   35  --   2.11886170E+02  3.46411601E+01 -4.00459569E-01  7.17860212E+00
  31   31   31     Br   35  --   2.22181184E+02  3.36252958E+01 -5.44400870E-01  7.07817704E+00
  32   32   32     Br   35  --   2.55138341E+02  3.62988573E+01 -7.95412034E-01  7.11104099E+00
  33   33   33     Br   35  --   2.13865007E+02  3.38105565E+01 -5.82949443E-01  7.08361595E+00
  34   34   34     Br   35  --   2.38903280E+02  3.44070958E+01 -8.19789898E-01  7.10198968E+00
  35   35   35     Br   35  --   2.48959358E+02  3.42951051E+01 -4.00123248E-01  7.14763565E+00
  36   36   36     Br   35  --   2.17610332E+02  3.57654744E+01 -5.85020356E-01  7.13639732E+00
  37   37   37     Br   35  --   2.38892849E+02  3.40499770E+01 -8.18945195E-01  7.10201218E+00
  38   38   38     Br   35  --   2.13994274E+02  3.37196480E+01 -5.84477235E-01  7.08377114E+00
  39   39   39     Br   35  --   2.17726118E+02  3.41084877E+01 -5.77294101E-01  7.13643479E+00
  40   40   40     Br   35  --   2.49068038E+02  3.39360630E+01 -3.96606296E-01  7.14782488E+00
  41   41   41     Br   35  --   2.27668409E+02  3.37759679E+01 -7.63120956E-01  7.09601886E+00
  42   42   42     Br   35  --   2.20245571E+02  3.39398723E+01 -8.33221654E-01  7.06283182E+00
  43   43   43     Br   35  --   2.11456693E+02  3.38883453E+01 -3.79325062E-01  7.18383075E+00
  44   44   44     Br   35  --   2.27531801E+02  3.38747334E+01 -7.63503332E-01  7.09601898E+00
  45   45   45     Br   35  --   2.56056019E+02  3.38828733E+01 -4.05814972E-01  7.10921751E+00
  46   46   46     Br   35  --   2.11312026E+02  3.40281317E+01 -3.79992991E-01  7.18386021E+00
  47   47   47     Br   35  --   2.20375611E+02  3.49050179E+01 -8.37829405E-01  7.06287212E+00
  48   48   48     Br   35  --   2.56178411E+02  3.39034414E+01 -4.06559209E-01  7.10926753E+00
  49   49   49     Ag   47  --   2.05977951E+02  4.92124983E+01  1.75845303E-01  1.87957499E+01
  50   50   50     Ag   47  --   2.05932518E+02  4.66903962E+01  1.76167820E-01  1.87957194E+01
  51   51   51     Ag   47  --   2.05359753E+02  4.52091126E+01  2.11643271E-01  1.88022457E+01
  52   52   52     Ag   47  --   2.05443300E+02  4.52587402E+01  2.11974423E-01  1.88023303E+01
------------------------------------------------------------------------------------------------
  Sum                            1.03196709E+04  1.59264708E+03 -5.81204807E-10  4.43999998E+02
```

critic2 took 41.0 s, reading the grids included, with 16 threads (AMD EPYC).

| Element | Valence | Mean N | Hirshfeld charge (e) | Bader charge (e) |
| --- | --- | --- | --- | --- |
| Al | 3 | 2.713 | +0.287 | +2.361 |
| Cr | 14 | 13.544 | +0.456 | +1.611 |
| Ga | 13 | 12.659 | +0.341 | +1.532 |
| Ag | 19 | 18.799 | +0.201 | +0.504 |
| Br | 7 | 7.115 | -0.115 | -0.573 |
| O | 6 | 6.362 | -0.362 | -1.425 |

The nominal charges are oxidation states that were assumed with the composition, and not calculated, so they need not be this structure's. Against them the mean Bader charges are Al +2.36 for +3 (79%), Cr +1.61 for +3 (54%), Ga +1.53 for +3 (51%), Ag +0.50 for +1 (50%), Br -0.57 for -1 (57%) and O -1.42 for -2 (71%).

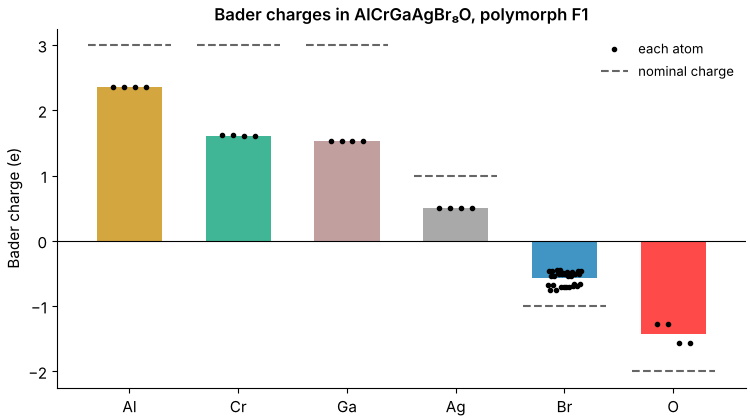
Ordering F1-7 (P-1). The Bader charge of each atom (dots) and each element's mean (bars), with the assumed nominal charges (dashed).

Neighbours are pairs with no third atom in the sphere that they span, and within 1.2 times either atom's nearest distance, with each distance scaled by the two covalent radii. A contact with under a fifth of the density of the densest one between the same elements is left out, as is one whose line dips twice. Along each pair's straight line the density of all electrons was interpolated, and its least value found. That lies close to the bond critical point of an unbent bond. It is low where closed shells touch, and higher where electrons are shared. Its place divides the distance into two radii.

| Pair | Distance (Å) | In the cell | Least density (e/Å³) | First radius (Å) | Second radius (Å) |
| --- | --- | --- | --- | --- | --- |
| Ga1–O1 | 1.844 | 1 | 0.820 | 0.89 | 0.96 |
| Ga2–O2 | 1.844 | 1 | 0.820 | 0.89 | 0.96 |
| Ga3–O2 | 1.857 | 1 | 0.792 | 0.89 | 0.97 |
| Ga4–O1 | 1.858 | 1 | 0.790 | 0.89 | 0.97 |
| Al3–O3 | 1.748 | 1 | 0.686 | 0.75 | 1.00 |
| Al4–O4 | 1.748 | 1 | 0.686 | 0.75 | 1.00 |
| Al1–O4 | 1.758 | 1 | 0.668 | 0.76 | 1.00 |
| Al2–O3 | 1.758 | 1 | 0.667 | 0.76 | 1.00 |
| Cr1–O2 | 1.946 | 1 | 0.667 | 0.95 | 0.99 |
| Cr2–O1 | 1.946 | 1 | 0.667 | 0.95 | 0.99 |
| Cr3–O4 | 1.993 | 1 | 0.584 | 0.96 | 1.04 |
| Cr4–O3 | 1.993 | 1 | 0.584 | 0.96 | 1.04 |
| Ga3–Br19 | 2.268 | 1 | 0.631 | 1.00 | 1.27 |
| Ga4–Br24 | 2.269 | 1 | 0.630 | 1.00 | 1.27 |
| Ga2–Br29 | 2.304 | 1 | 0.592 | 1.01 | 1.29 |
| Ga1–Br32 | 2.305 | 1 | 0.592 | 1.01 | 1.29 |
| Ga1–Br12 | 2.320 | 1 | 0.572 | 1.02 | 1.30 |
| Ga2–Br9 | 2.320 | 1 | 0.572 | 1.02 | 1.30 |
| Ga3–Br2 | 2.322 | 1 | 0.570 | 1.02 | 1.30 |
| Ga4–Br5 | 2.322 | 1 | 0.571 | 1.02 | 1.30 |
| Ga1–Br15 | 2.410 | 1 | 0.477 | 1.04 | 1.37 |
| Ga2–Br10 | 2.410 | 1 | 0.477 | 1.04 | 1.37 |
| Ga4–Br17 | 2.427 | 1 | 0.461 | 1.04 | 1.38 |
| Ga3–Br22 | 2.428 | 1 | 0.461 | 1.04 | 1.38 |
| Al1–Br3 | 2.248 | 1 | 0.473 | 0.81 | 1.44 |
| Al2–Br8 | 2.248 | 1 | 0.473 | 0.81 | 1.44 |
| Al3–Br16 | 2.283 | 1 | 0.444 | 0.82 | 1.46 |
| Al4–Br13 | 2.283 | 1 | 0.444 | 0.82 | 1.46 |
| Al3–Br28 | 2.298 | 1 | 0.426 | 0.83 | 1.47 |
| Al4–Br25 | 2.299 | 1 | 0.426 | 0.83 | 1.47 |
| Al1–Br18 | 2.301 | 1 | 0.425 | 0.83 | 1.47 |
| Al2–Br21 | 2.301 | 1 | 0.425 | 0.83 | 1.47 |
| Al3–Br31 | 2.371 | 1 | 0.364 | 0.85 | 1.52 |
| Al4–Br26 | 2.371 | 1 | 0.364 | 0.85 | 1.52 |
| Al1–Br6 | 2.392 | 1 | 0.348 | 0.86 | 1.53 |
| Al2–Br1 | 2.392 | 1 | 0.348 | 0.86 | 1.53 |
| Cr1–Br30 | 2.462 | 1 | 0.424 | 1.06 | 1.40 |
| Cr2–Br27 | 2.463 | 1 | 0.424 | 1.06 | 1.40 |
| Cr3–Br14 | 2.463 | 1 | 0.426 | 1.06 | 1.40 |
| Cr4–Br11 | 2.463 | 1 | 0.426 | 1.06 | 1.40 |
| Cr4–Br20 | 2.478 | 1 | 0.395 | 1.07 | 1.41 |
| Cr3–Br23 | 2.479 | 1 | 0.395 | 1.07 | 1.41 |
| Cr1–Br7 | 2.497 | 1 | 0.376 | 1.07 | 1.42 |
| Cr2–Br4 | 2.497 | 1 | 0.376 | 1.07 | 1.42 |
| Cr3–Br4 | 2.529 | 1 | 0.365 | 1.09 | 1.44 |
| Cr4–Br7 | 2.529 | 1 | 0.365 | 1.09 | 1.44 |
| Cr1–Br20 | 2.535 | 1 | 0.357 | 1.09 | 1.44 |
| Cr2–Br23 | 2.535 | 1 | 0.358 | 1.09 | 1.44 |
| Cr3–Br6 | 2.546 | 1 | 0.342 | 1.09 | 1.45 |
| Cr4–Br1 | 2.546 | 1 | 0.342 | 1.09 | 1.45 |
| Cr1–Br22 | 2.552 | 1 | 0.337 | 1.10 | 1.45 |
| Cr2–Br17 | 2.553 | 1 | 0.336 | 1.10 | 1.46 |
| Cr3–Br26 | 2.553 | 1 | 0.338 | 1.10 | 1.46 |
| Cr4–Br31 | 2.553 | 1 | 0.338 | 1.10 | 1.46 |
| Cr1–Br10 | 2.561 | 1 | 0.331 | 1.08 | 1.49 |
| Cr2–Br15 | 2.561 | 1 | 0.331 | 1.08 | 1.49 |
| Ag3–Br27 | 2.608 | 1 | 0.370 | 1.25 | 1.36 |
| Ag4–Br30 | 2.608 | 1 | 0.370 | 1.25 | 1.36 |
| Ag1–Br11 | 2.615 | 1 | 0.364 | 1.26 | 1.36 |
| Ag2–Br14 | 2.615 | 1 | 0.364 | 1.26 | 1.36 |
| Ag1–Br12 | 2.654 | 1 | 0.331 | 1.27 | 1.38 |
| Ag2–Br9 | 2.655 | 1 | 0.331 | 1.27 | 1.38 |
| Ag3–Br28 | 2.666 | 1 | 0.323 | 1.28 | 1.39 |
| Ag4–Br25 | 2.666 | 1 | 0.323 | 1.28 | 1.39 |
| Ag4–Br2 | 2.775 | 1 | 0.265 | 1.33 | 1.44 |
| Ag1–Br21 | 2.776 | 1 | 0.264 | 1.33 | 1.44 |
| Ag2–Br18 | 2.776 | 1 | 0.264 | 1.33 | 1.44 |
| Ag3–Br5 | 2.776 | 1 | 0.264 | 1.33 | 1.44 |
| Ag1–Br16 | 2.869 | 1 | 0.220 | 1.38 | 1.49 |
| Ag2–Br13 | 2.870 | 1 | 0.220 | 1.38 | 1.49 |
| Ag4–Br29 | 2.886 | 1 | 0.213 | 1.39 | 1.50 |
| Ag3–Br32 | 2.887 | 1 | 0.213 | 1.39 | 1.50 |

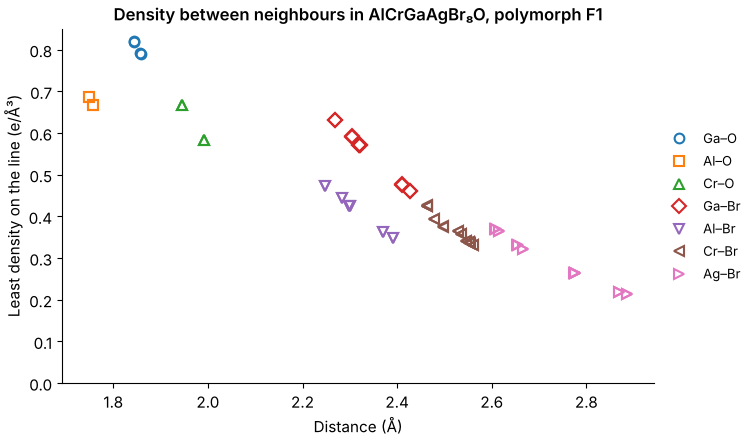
Ordering F1-7 (P-1). The least electron density on the straight line between each pair of neighbours, against their distance.

This is the density in e/Å³ along the densest contact of each pair of elements, against the share of the way from the first atom to the second.

| Share | Ga–O, 1.84 Å | Al–O, 1.75 Å | Cr–O, 1.95 Å | Ga–Br, 2.27 Å | Al–Br, 2.25 Å | Cr–Br, 2.46 Å | Ag–Br, 2.61 Å |
| --- | --- | --- | --- | --- | --- | --- | --- |
| 0.15 | 53.1 | 27.3 | 16.5 | 32.5 | 13.3 | 12.6 | 17.6 |
| 0.20 | 25.4 | 11.7 | 11.5 | 11.4 | 4.17 | 6.58 | 10.1 |
| 0.25 | 10.6 | 4.77 | 6.72 | 3.96 | 1.39 | 2.85 | 4.61 |
| 0.30 | 4.47 | 2.02 | 3.49 | 1.62 | 0.637 | 1.24 | 2.01 |
| 0.35 | 2.07 | 1.01 | 1.79 | 0.889 | 0.477 | 0.638 | 0.946 |
| 0.40 | 1.17 | 0.714 | 1.02 | 0.669 | 0.494 | 0.45 | 0.525 |
| 0.45 | 0.862 | 0.704 | 0.718 | 0.632 | 0.571 | 0.431 | 0.384 |
| 0.50 | 0.831 | 0.844 | 0.673 | 0.686 | 0.685 | 0.493 | 0.379 |
| 0.55 | 0.964 | 1.1 | 0.789 | 0.806 | 0.843 | 0.612 | 0.458 |
| 0.60 | 1.26 | 1.51 | 1.06 | 0.984 | 1.05 | 0.799 | 0.619 |
| 0.65 | 1.75 | 2.11 | 1.52 | 1.24 | 1.31 | 1.06 | 0.871 |
| 0.70 | 2.5 | 2.96 | 2.23 | 1.66 | 1.76 | 1.44 | 1.24 |
| 0.75 | 3.58 | 4.13 | 3.32 | 2.9 | 3.05 | 2.23 | 1.89 |
| 0.80 | 5.01 | 5.6 | 4.83 | 8.26 | 8.66 | 5.51 | 4.21 |
| 0.85 | 6.84 | 7.61 | 6.72 | 31.8 | 33 | 22.4 | 17.2 |

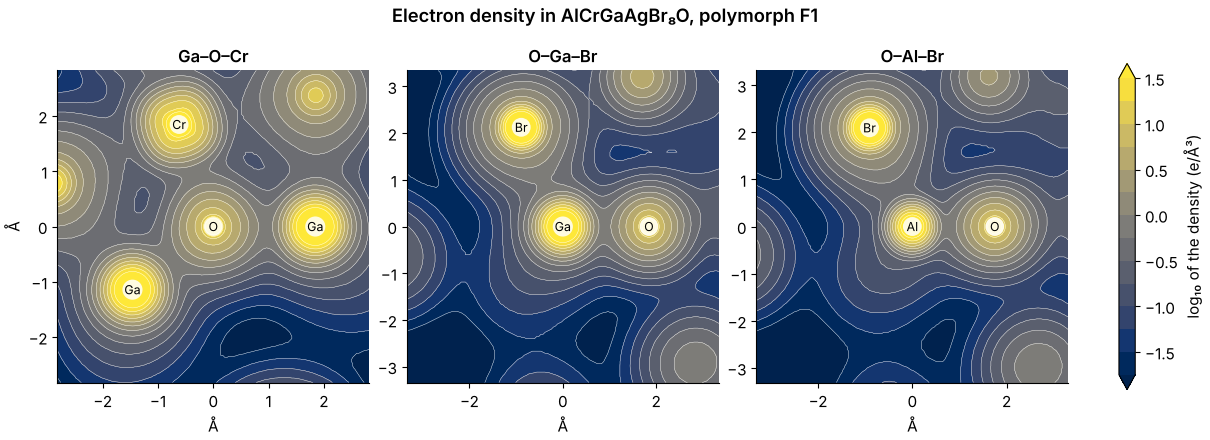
Ordering F1-7 (P-1). The density of all electrons in planes through Ga–O–Cr, O–Ga–Br and O–Al–Br, with contours a quarter of a decade apart. Atoms within 0.35 Å of a plane are labelled.

The electron localisation function, ELF, is near 1 where electrons pair, 0.5 in a uniform gas, and near 0 between closed shells. It was found from the smooth valence orbitals, as the mean of the two spins', on a grid of 56×80×80 points, so it is only qualitative near a nucleus, and means nothing inside the cores. These are its values along the same lines.

| Share | Ga–O | Al–O | Cr–O | Ga–Br | Al–Br | Cr–Br | Ag–Br |
| --- | --- | --- | --- | --- | --- | --- | --- |
| 0.25 | 0.04 | 0.19 | 0.67 | 0.12 | 0.55 | 0.54 | 0.58 |
| 0.30 | 0.10 | 0.37 | 0.57 | 0.19 | 0.73 | 0.32 | 0.45 |
| 0.35 | 0.16 | 0.56 | 0.37 | 0.21 | 0.82 | 0.14 | 0.27 |
| 0.40 | 0.18 | 0.69 | 0.18 | 0.27 | 0.85 | 0.15 | 0.15 |
| 0.45 | 0.20 | 0.77 | 0.11 | 0.48 | 0.87 | 0.35 | 0.14 |
| 0.50 | 0.31 | 0.82 | 0.24 | 0.69 | 0.87 | 0.64 | 0.28 |
| 0.55 | 0.53 | 0.85 | 0.50 | 0.79 | 0.87 | 0.81 | 0.55 |
| 0.60 | 0.73 | 0.86 | 0.72 | 0.81 | 0.86 | 0.86 | 0.77 |
| 0.65 | 0.82 | 0.86 | 0.84 | 0.81 | 0.84 | 0.87 | 0.85 |
| 0.70 | 0.83 | 0.85 | 0.86 | 0.77 | 0.80 | 0.85 | 0.87 |
| 0.75 | 0.79 | 0.80 | 0.83 | 0.71 | 0.73 | 0.81 | 0.85 |

| Pair | Mean ELF where the density is least |
| --- | --- |
| Ga–O | 0.24 |
| Al–O | 0.74 |
| Cr–O | 0.17 |
| Ga–Br | 0.40 |
| Al–Br | 0.82 |
| Cr–Br | 0.22 |
| Ag–Br | 0.16 |

Only the outer shell of Al counts in this ELF, which raises it beside that element even where a bond is ionic. A high value there doesn't show covalent bonding.

Its maxima above 0.6 that lie over 0.45 Å from every nucleus mark bonding pairs, lone pairs, or the closed outer shell of an anion or a cation. One this close to a heavy atom can lie inside its core. In a void with almost no density the function is unreliable. Those over 0.5 Å beyond the nearest atom's covalent radius aren't listed. This is the highest beside each site.

| Nearest site | ELF | Fractional position | Distance (Å) | Next nearest | Its distance (Å) |
| --- | --- | --- | --- | --- | --- |
| Br10 | 0.92 | 0.107 0.338 0.538 | 0.85 | Ga2 | 2.71 |
| Br17 | 0.92 | 0.161 0.050 0.338 | 0.88 | Ga4 | 2.74 |
| Br22 | 0.92 | 0.821 0.950 0.662 | 0.80 | Ga3 | 2.77 |
| Br15 | 0.92 | 0.893 0.662 0.462 | 0.86 | Ga1 | 2.72 |
| Br1 | 0.92 | 0.679 0.550 0.338 | 0.83 | Al2 | 2.77 |
| Br6 | 0.92 | 0.321 0.450 0.662 | 0.83 | Al1 | 2.77 |
| Br31 | 0.92 | 0.393 0.162 0.462 | 0.85 | Al3 | 2.72 |
| Br26 | 0.92 | 0.607 0.838 0.538 | 0.86 | Al4 | 2.72 |
| Br12 | 0.92 | 0.982 0.600 0.150 | 0.81 | Ga1 | 2.70 |
| Br9 | 0.92 | 0.018 0.400 0.850 | 0.80 | Ga2 | 2.69 |
| Br5 | 0.92 | 0.018 0.162 0.088 | 0.87 | Ga4 | 2.68 |
| Br2 | 0.92 | 0.982 0.838 0.912 | 0.87 | Ga3 | 2.69 |
| Br20 | 0.92 | 0.679 0.338 0.612 | 0.85 | Cr1 | 2.86 |
| Br23 | 0.92 | 0.339 0.662 0.388 | 0.81 | Cr3 | 2.85 |
| Br7 | 0.92 | 0.911 0.250 0.362 | 0.83 | Cr1 | 2.86 |
| Br29 | 0.92 | 0.339 0.200 0.750 | 0.85 | Ga2 | 2.69 |
| Br4 | 0.92 | 0.089 0.750 0.638 | 0.83 | Cr2 | 2.86 |
| Br32 | 0.92 | 0.714 0.825 0.138 | 0.78 | Ga1 | 2.60 |
| Br11 | 0.91 | 0.393 0.475 0.450 | 0.85 | Cr4 | 2.85 |
| Br25 | 0.91 | 0.518 0.900 0.850 | 0.83 | Al4 | 2.74 |
| Br14 | 0.91 | 0.679 0.625 0.538 | 0.84 | Cr3 | 2.79 |
| Br28 | 0.91 | 0.482 0.100 0.150 | 0.83 | Al3 | 2.74 |
| Br24 | 0.91 | 0.357 0.975 0.025 | 0.85 | Ga4 | 2.65 |
| Br30 | 0.91 | 0.107 0.025 0.550 | 0.86 | Cr1 | 2.84 |
| Br27 | 0.91 | 0.893 0.975 0.450 | 0.86 | Cr2 | 2.84 |
| Br19 | 0.91 | 0.643 0.025 0.975 | 0.85 | Ga3 | 2.64 |
| Br21 | 0.91 | 0.482 0.600 0.025 | 0.85 | Al2 | 2.69 |
| Br18 | 0.91 | 0.518 0.400 0.975 | 0.85 | Al1 | 2.69 |
| Br16 | 0.91 | 0.196 0.325 0.138 | 0.82 | Al3 | 2.78 |
| Br13 | 0.91 | 0.804 0.675 0.862 | 0.82 | Al4 | 2.78 |
| Br8 | 0.91 | 0.857 0.475 0.025 | 0.86 | Al2 | 2.70 |
| Br3 | 0.91 | 0.143 0.525 0.975 | 0.86 | Al1 | 2.71 |
| Al4 | 0.88 | 0.500 0.800 0.800 | 1.14 | Br25 | 1.16 |
| Al3 | 0.88 | 0.500 0.200 0.200 | 1.15 | Br28 | 1.15 |
| Al1 | 0.87 | 0.250 0.562 0.862 | 1.10 | Br3 | 1.15 |
| Al2 | 0.87 | 0.750 0.438 0.138 | 1.10 | Br8 | 1.15 |
| O3 | 0.87 | 0.607 0.388 0.225 | 0.68 | Al2 | 1.08 |
| O4 | 0.87 | 0.393 0.612 0.775 | 0.68 | Al1 | 1.08 |
| O1 | 0.86 | 0.125 0.825 0.250 | 0.60 | Ga4 | 1.86 |
| O2 | 0.86 | 0.875 0.175 0.750 | 0.60 | Ga3 | 1.85 |
| Cr4 | 0.78 | 0.571 0.312 0.438 | 0.48 | Br11 | 2.21 |
| Cr3 | 0.78 | 0.429 0.688 0.562 | 0.48 | Br14 | 2.21 |
| Cr2 | 0.78 | 0.071 0.812 0.438 | 0.47 | Br27 | 2.21 |
| Cr1 | 0.78 | 0.929 0.188 0.562 | 0.47 | Br30 | 2.21 |
| Ag2 | 0.62 | 0.714 0.500 0.725 | 0.52 | Br14 | 2.11 |
| Ag1 | 0.62 | 0.286 0.500 0.275 | 0.52 | Br11 | 2.11 |
| Ag3 | 0.62 | 0.786 0.012 0.275 | 0.52 | Br27 | 2.14 |
| Ag4 | 0.62 | 0.214 0.000 0.725 | 0.51 | Br30 | 2.11 |

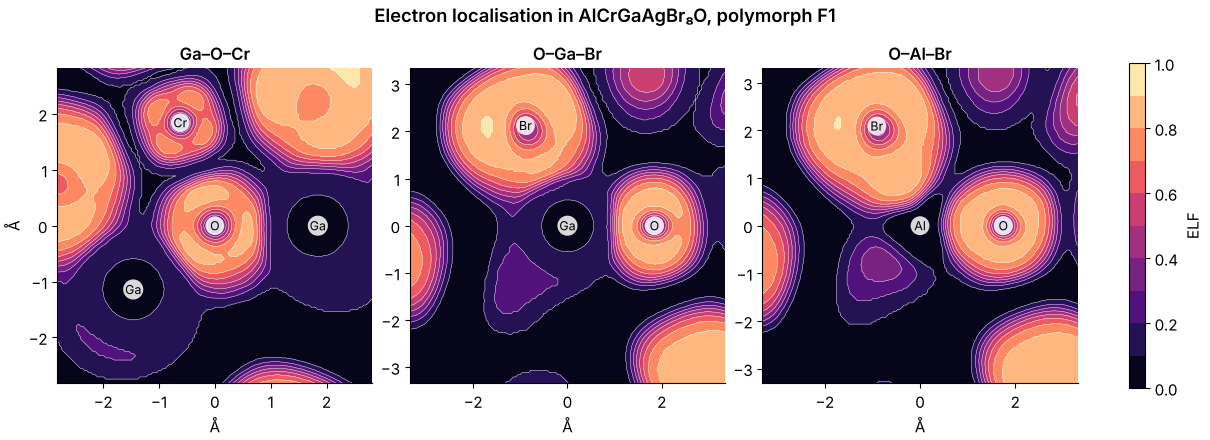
Ordering F1-7 (P-1). The electron localisation function of the valence electrons in planes through Ga–O–Cr, O–Ga–Br and O–Al–Br. Atoms within 0.35 Å of a plane are labelled, and values inside their cores mean nothing. Any specks or ragged edges where the density is low are numerical noise.

VASP averages an electron's electrostatic energy in the smooth density over a small sphere round each nucleus. Between atoms of one element, a lower energy tends to bind the core electrons more tightly. It isn't a core level, which also feels exchange and correlation, and the true shape of the atom's own shells inside its sphere. So calculated core levels can split by more or less. These are VASP's values in eV, with the atoms in order of atomic number.

```
 average (electrostatic) potential at core
       1-123.6609       2-123.6631       3-123.7483       4-123.7477       5 -82.5039
       6 -82.5034       7 -82.6813       8 -82.6815       9-103.4031      10-103.4030
      11-103.4977      12-103.4976      13-120.6477      14-120.6432      15-120.5051
      16-120.5056      17 -69.6070      18 -69.3589      19 -68.6473      20 -69.2807
      21 -69.3601      22 -69.6082      23 -69.2817      24 -68.6471      25 -69.5123
      26 -69.6688      27 -68.7986      28 -69.5132      29 -69.0868      30 -68.7989
      31 -69.6677      32 -69.0878      33 -69.5927      34 -69.1738      35 -68.9123
      36 -69.3028      37 -69.1733      38 -69.5915      39 -69.3022      40 -68.9108
      41 -69.3617      42 -69.6844      43 -68.7610      44 -69.3617      45 -69.2719
      46 -68.7617      47 -69.6843      48 -69.2709      49 -97.0755      50 -97.0763
      51 -97.0558      52 -97.0554
```

| Site | Energy at the core (eV) | Below the element's mean (eV) | Madelung potential of the Bader charges (V) | Of the nominal charges (V) |
| --- | --- | --- | --- | --- |
| Al1 | -82.504 | -0.09 | -18.54 | -23.76 |
| Al2 | -82.503 | -0.09 | -18.54 | -23.76 |
| Al3 | -82.681 | +0.09 | -18.36 | -23.62 |
| Al4 | -82.681 | +0.09 | -18.36 | -23.62 |
| Cr1 | -103.403 | -0.05 | -12.27 | -21.11 |
| Cr2 | -103.403 | -0.05 | -12.27 | -21.12 |
| Cr3 | -103.498 | +0.05 | -11.29 | -20.42 |
| Cr4 | -103.498 | +0.05 | -11.29 | -20.41 |
| Ga1 | -120.648 | +0.07 | -12.67 | -23.16 |
| Ga2 | -120.643 | +0.07 | -12.67 | -23.16 |
| Ga3 | -120.505 | -0.07 | -12.85 | -23.33 |
| Ga4 | -120.506 | -0.07 | -12.85 | -23.33 |
| Ag1 | -97.076 | +0.01 | -4.23 | -8.38 |
| Ag2 | -97.076 | +0.01 | -4.23 | -8.38 |
| Ag3 | -97.056 | -0.01 | -4.61 | -8.40 |
| Ag4 | -97.055 | -0.01 | -4.62 | -8.41 |
| Br1 | -69.607 | +0.36 | +8.14 | +12.04 |
| Br2 | -69.359 | +0.11 | +4.29 | +9.75 |
| Br3 | -68.647 | -0.60 | +6.23 | +6.96 |
| Br4 | -69.281 | +0.03 | +6.52 | +12.34 |
| Br5 | -69.360 | +0.11 | +4.29 | +9.75 |
| Br6 | -69.608 | +0.36 | +8.15 | +12.05 |
| Br7 | -69.282 | +0.03 | +6.53 | +12.35 |
| Br8 | -68.647 | -0.60 | +6.23 | +6.96 |
| Br9 | -69.512 | +0.26 | +3.68 | +8.57 |
| Br10 | -69.669 | +0.42 | +5.31 | +11.36 |
| Br11 | -68.799 | -0.45 | +4.92 | +9.65 |
| Br12 | -69.513 | +0.26 | +3.67 | +8.56 |
| Br13 | -69.087 | -0.16 | +7.02 | +8.83 |
| Br14 | -68.799 | -0.45 | +4.92 | +9.65 |
| Br15 | -69.668 | +0.42 | +5.31 | +11.35 |
| Br16 | -69.088 | -0.16 | +7.02 | +8.83 |
| Br17 | -69.593 | +0.34 | +5.73 | +11.62 |
| Br18 | -69.174 | -0.08 | +7.66 | +9.69 |
| Br19 | -68.912 | -0.34 | +2.89 | +6.86 |
| Br20 | -69.303 | +0.05 | +6.17 | +12.30 |
| Br21 | -69.173 | -0.08 | +7.66 | +9.68 |
| Br22 | -69.591 | +0.34 | +5.73 | +11.62 |
| Br23 | -69.302 | +0.05 | +6.16 | +12.29 |
| Br24 | -68.911 | -0.34 | +2.89 | +6.86 |
| Br25 | -69.362 | +0.11 | +6.78 | +8.66 |
| Br26 | -69.684 | +0.43 | +7.91 | +11.57 |
| Br27 | -68.761 | -0.49 | +4.52 | +9.40 |
| Br28 | -69.362 | +0.11 | +6.78 | +8.67 |
| Br29 | -69.272 | +0.02 | +3.90 | +8.75 |
| Br30 | -68.762 | -0.49 | +4.53 | +9.41 |
| Br31 | -69.684 | +0.43 | +7.91 | +11.57 |
| Br32 | -69.271 | +0.02 | +3.90 | +8.74 |
| O1 | -123.661 | -0.04 | +19.24 | +35.32 |
| O2 | -123.663 | -0.04 | +19.25 | +35.32 |
| O3 | -123.748 | +0.04 | +27.66 | +37.05 |
| O4 | -123.748 | +0.04 | +27.66 | +37.05 |

The Madelung potentials are Ewald sums over point charges at the other nuclei. A higher one binds electrons more tightly, but it leaves out the atom's own charge and the shapes of its neighbours, so it need not follow small shifts. Their energy, E = ½ Σ qV, is -5.60 eV per atom with the Bader charges and -13.96 with the nominal ones.

### Ordering F1-3 (P1)

The cell has 52 atoms, and these vectors in Å, which fix the axes x, y and z and all fractional coordinates: a₁ = (9.2933, 0.0000, 0.0000); a₂ = (1.3159, 13.1684, 0.0000); a₃ = (0.4141, 4.4579, 12.4893). The density is that of r²SCAN+rVV10 in VASP at 600 eV, on a 2×2×2 mesh of k-points, and is tabulated on a grid of 160×240×240 points. A Hubbard U − J of 2.3 eV on the d shell of Cr is added, as calculated in VASP for this composition, chosen within the range tried to match HSE06's moment, and the structure is kept as it was relaxed, without a U and with the relaxation's own spins. The spins are parallel, as in the relaxation, which need not be the lowest order.

```
       N       E                     dE             d eps       ncg     rms          rms(c)
DAV:   1    -0.708073474721E+03   -0.70807E+03   -0.31385E-02 13215   0.145E-01    0.194E+00
DAV:   2    -0.708073485115E+03   -0.10394E-04   -0.83137E-04 13215   0.128E-01    0.185E+00
DAV:   3    -0.708071524314E+03    0.19608E-02   -0.82948E-04  9870   0.253E-01    0.256E-01
DAV:   4    -0.708071236881E+03    0.28743E-03   -0.17517E-04  9060   0.618E-02    0.151E-01
DAV:   5    -0.708071510314E+03   -0.27343E-03   -0.10235E-04  8445   0.177E-01    0.234E-01
DAV:   6    -0.708071218322E+03    0.29199E-03   -0.31026E-05  7905   0.564E-02    0.277E-02
DAV:   7    -0.708071393367E+03   -0.17505E-03   -0.20076E-05  7800   0.745E-02    0.135E-01
DAV:   8    -0.708071309234E+03    0.84133E-04   -0.13186E-05  7800   0.481E-02
   1 F= -.70807131E+03 E0= -.70807131E+03  d E =-.267423E-23  mag=    12.0000
```

This is critic2's table, with the atoms in order of atomic number. Volumes are in bohr³, each of 0.14818 Å³. The last column has the valence electrons in each basin, and the columns cp, ncp and mult, which label the sites, aren't used. Nor are Pop and Lap, the sums of the whole density and its Laplacian, which the cusps spoil.

```
* Integrated atomic properties
# Integrable properties 1 to 4
# Id   cp   ncp   Name  Z   mult     Volume            Pop             Lap          electrons
  1    1    1      O    8   --   9.50894042E+01  9.28441529E+00  3.17455433E-01  7.27600148E+00
  2    2    2      O    8   --   1.06600139E+02  9.66952435E+00  9.38349534E-01  7.57310634E+00
  3    3    3      O    8   --   1.01022839E+02  9.42961468E+00  8.99813246E-02  7.43119990E+00
  4    4    4      O    8   --   1.01028440E+02  9.42827765E+00  1.77546167E-01  7.43251448E+00
  5    5    5      Al   13  --   3.36471643E+01  1.05119153E+01 -6.80175941E-01  6.39444095E-01
  6    6    6      Al   13  --   3.36541177E+01  1.06540387E+01 -5.78270562E-01  6.38607842E-01
  7    7    7      Al   13  --   3.37931407E+01  1.04522871E+01 -6.99363760E-01  6.41199193E-01
  8    8    8      Al   13  --   3.37631687E+01  1.06332008E+01 -3.77081545E-02  6.40933499E-01
  9    9    9      Cr   24  --   6.43586562E+01  2.22630222E+01  1.77075161E-01  1.23953519E+01
  10   10   10     Cr   24  --   6.43424653E+01  2.17485977E+01 -2.32693142E-01  1.23834178E+01
  11   11   11     Cr   24  --   6.43427864E+01  2.17448105E+01 -4.37172292E-01  1.23887161E+01
  12   12   12     Cr   24  --   6.43569730E+01  2.17194373E+01 -2.91643538E-01  1.23883491E+01
  13   13   13     Ga   31  --   8.10284148E+01  3.48257149E+01 -3.80856736E+00  1.14667676E+01
  14   14   14     Ga   31  --   8.11576097E+01  2.98079546E+01 -9.65781293E-01  1.14673812E+01
  15   15   15     Ga   31  --   7.96059560E+01  2.85893436E+01 -2.24460523E-02  1.14657940E+01
  16   16   16     Ga   31  --   8.14191488E+01  3.46682626E+01 -4.52964539E+00  1.14685215E+01
  17   17   17     Br   35  --   2.44592286E+02  3.44683970E+01 -7.12523628E-01  7.50369228E+00
  18   18   18     Br   35  --   2.90852416E+02  3.43374528E+01  1.45641621E+00  7.71102494E+00
  19   19   19     Br   35  --   2.85462420E+02  3.40213696E+01 -2.07249343E+00  7.47723328E+00
  20   20   20     Br   35  --   2.45951837E+02  3.52065163E+01  1.48769180E+00  7.54418361E+00
  21   21   21     Br   35  --   2.77580086E+02  3.43562649E+01 -5.62002540E+00  7.47174003E+00
  22   22   22     Br   35  --   2.42992797E+02  3.45859741E+01  4.04087547E+00  7.50298609E+00
  23   23   23     Br   35  --   2.44583731E+02  4.36126225E+01 -4.34962546E+00  7.53538295E+00
  24   24   24     Br   35  --   2.84502114E+02  3.40698199E+01 -2.54547581E+00  7.47606747E+00
  25   25   25     Br   35  --   2.76169251E+02  4.73194660E+01  5.57423748E+00  7.69499312E+00
  26   26   26     Br   35  --   2.56032408E+02  3.56363414E+01 -8.05726579E-02  7.66509869E+00
  27   27   27     Br   35  --   2.38410538E+02  3.61488218E+01 -1.79340197E+00  7.50675084E+00
  28   28   28     Br   35  --   2.66984918E+02  3.86872251E+01  1.33022927E+00  7.45509363E+00
  29   29   29     Br   35  --   3.06213517E+02  3.79908472E+01 -3.68826039E+00  7.71696239E+00
  30   30   30     Br   35  --   2.38796161E+02  3.44197400E+01  1.04248936E+00  7.50846935E+00
  31   31   31     Br   35  --   2.48957678E+02  3.41331839E+01  1.46437801E+00  7.48857305E+00
  32   32   32     Br   35  --   3.04981606E+02  3.46849966E+01  1.09773998E+00  7.71634100E+00
  33   33   33     Br   35  --   2.43493595E+02  3.55428947E+01  3.89734319E+00  7.50532569E+00
  34   34   34     Br   35  --   2.78946125E+02  3.40583206E+01 -5.33030676E+00  7.47027214E+00
  35   35   35     Br   35  --   3.00906419E+02  4.38063629E+01 -5.02319328E-01  7.76209986E+00
  36   36   36     Br   35  --   2.44660614E+02  3.49881407E+01 -2.96765697E-01  7.53927524E+00
  37   37   37     Br   35  --   2.78722128E+02  3.40089339E+01 -1.54797925E+00  7.47182933E+00
  38   38   38     Br   35  --   2.51675420E+02  3.49620067E+01  7.84123115E-01  7.67095367E+00
  39   39   39     Br   35  --   2.45713502E+02  3.47569350E+01  1.13509360E+00  7.54021105E+00
  40   40   40     Br   35  --   2.86097790E+02  3.40492343E+01 -3.69264224E+00  7.47682429E+00
  41   41   41     Br   35  --   2.77001482E+02  3.44855622E+01  1.23467392E-01  7.69250928E+00
  42   42   42     Br   35  --   2.56411427E+02  3.43332889E+01  9.69835371E-02  7.66604878E+00
  43   43   43     Br   35  --   2.39467149E+02  3.44850168E+01  4.02689898E+00  7.50793338E+00
  44   44   44     Br   35  --   2.76942223E+02  4.34396135E+01  4.20310453E+00  7.69431569E+00
  45   45   45     Br   35  --   3.06374888E+02  3.52741273E+01  4.45669427E+00  7.71818918E+00
  46   46   46     Br   35  --   2.38064213E+02  3.53399431E+01 -9.55393156E-01  7.50637913E+00
  47   47   47     Br   35  --   2.57003533E+02  3.48791539E+01  9.08696175E-01  7.66481279E+00
  48   48   48     Br   35  --   2.94480166E+02  3.41408393E+01  1.26078118E+00  7.46043769E+00
  49   49   49     Ag   47  --   1.67315922E+02  4.57577359E+01  2.29846741E+00  1.84946416E+01
  50   50   50     Ag   47  --   1.66132940E+02  4.51861863E+01  3.70457069E+00  1.84952873E+01
  51   51   51     Ag   47  --   1.66124407E+02  4.48724820E+01 -7.96608038E-01  1.84950431E+01
  52   52   52     Ag   47  --   1.66523847E+02  4.50390074E+01  1.77171398E-01  1.84957119E+01
------------------------------------------------------------------------------------------------
  Sum                            1.03143320E+04  1.63251524E+03 -1.74546766E-11  4.44000000E+02
```

critic2 took 29.2 s, reading the grids included, with 16 threads (AMD EPYC).

The basins hold 444.000 of the cell's 444 valence electrons, and fill 1528.43 of its 1528.43 Å³. An atom's charge is the valence count that the calculation gives it, less the electrons N in its basin. Its radius is that of a sphere of the basin's volume.

The moments are sums of VASP's spin density in soft-edged spheres round the atoms, as large as can be without overlapping (radii Cr 0.88 Å). They miss the spin between the spheres, so they can lie below VASP's projected moments.

| Site | Atoms | Fractional position | Valence | N | Charge (e) | Volume (Å³) | Radius (Å) | Moment in a sphere (μB) |
| --- | --- | --- | --- | --- | --- | --- | --- | --- |
| Al1 | 1 | 0.046 0.250 0.749 | 3 | 0.639 | +2.361 | 4.99 | 1.06 | 0.00 |
| Al2 | 1 | 0.845 0.040 0.822 | 3 | 0.639 | +2.361 | 4.99 | 1.06 | 0.00 |
| Al3 | 1 | 0.454 0.248 0.252 | 3 | 0.641 | +2.359 | 5.01 | 1.06 | 0.00 |
| Al4 | 1 | 0.546 0.749 0.750 | 3 | 0.641 | +2.359 | 5.00 | 1.06 | 0.00 |
| Cr1 | 1 | 0.895 0.177 0.592 | 14 | 12.395 | +1.605 | 9.54 | 1.32 | +2.51 |
| Cr2 | 1 | 0.104 0.822 0.409 | 14 | 12.383 | +1.617 | 9.53 | 1.32 | +2.50 |
| Cr3 | 1 | 0.396 0.677 0.592 | 14 | 12.389 | +1.611 | 9.53 | 1.32 | +2.50 |
| Cr4 | 1 | 0.604 0.323 0.409 | 14 | 12.388 | +1.612 | 9.54 | 1.32 | +2.50 |
| Ga1 | 1 | 0.343 0.533 0.826 | 13 | 11.467 | +1.533 | 12.01 | 1.42 | 0.00 |
| Ga2 | 1 | 0.657 0.464 0.174 | 13 | 11.467 | +1.533 | 12.03 | 1.42 | 0.00 |
| Ga3 | 1 | 0.948 0.748 0.250 | 13 | 11.466 | +1.534 | 11.80 | 1.41 | 0.00 |
| Ga4 | 1 | 0.157 0.967 0.175 | 13 | 11.469 | +1.531 | 12.07 | 1.42 | 0.00 |
| Ag1 | 1 | 0.274 0.513 0.234 | 19 | 18.495 | +0.505 | 24.79 | 1.81 | 0.00 |
| Ag2 | 1 | 0.725 0.486 0.766 | 19 | 18.495 | +0.505 | 24.62 | 1.80 | 0.00 |
| Ag3 | 1 | 0.778 0.016 0.236 | 19 | 18.495 | +0.505 | 24.62 | 1.80 | 0.00 |
| Ag4 | 1 | 0.222 0.982 0.767 | 19 | 18.496 | +0.504 | 24.68 | 1.81 | 0.00 |
| Br1 | 1 | 0.727 0.496 0.335 | 7 | 7.504 | -0.504 | 36.24 | 2.05 | -0.02 |
| Br2 | 1 | 0.009 0.900 0.914 | 7 | 7.711 | -0.711 | 43.10 | 2.18 | 0.00 |
| Br3 | 1 | 0.153 0.578 0.919 | 7 | 7.477 | -0.477 | 42.30 | 2.16 | 0.00 |
| Br4 | 1 | 0.156 0.781 0.603 | 7 | 7.544 | -0.544 | 36.45 | 2.06 | -0.02 |
| Br5 | 1 | 0.985 0.105 0.086 | 7 | 7.472 | -0.472 | 41.13 | 2.14 | 0.00 |
| Br6 | 1 | 0.275 0.502 0.664 | 7 | 7.503 | -0.503 | 36.01 | 2.05 | -0.02 |
| Br7 | 1 | 0.844 0.217 0.399 | 7 | 7.535 | -0.535 | 36.24 | 2.05 | -0.03 |
| Br8 | 1 | 0.847 0.418 0.082 | 7 | 7.476 | -0.476 | 42.16 | 2.16 | 0.00 |
| Br9 | 1 | 0.963 0.358 0.846 | 7 | 7.695 | -0.695 | 40.92 | 2.14 | 0.00 |
| Br10 | 1 | 0.023 0.347 0.563 | 7 | 7.665 | -0.665 | 37.94 | 2.08 | -0.02 |
| Br11 | 1 | 0.374 0.424 0.429 | 7 | 7.507 | -0.507 | 35.33 | 2.04 | -0.02 |
| Br12 | 1 | 0.039 0.642 0.149 | 7 | 7.455 | -0.455 | 39.56 | 2.11 | 0.00 |
| Br13 | 1 | 0.776 0.679 0.805 | 7 | 7.717 | -0.717 | 45.38 | 2.21 | 0.00 |
| Br14 | 1 | 0.627 0.577 0.570 | 7 | 7.508 | -0.508 | 35.39 | 2.04 | -0.02 |
| Br15 | 1 | 0.978 0.651 0.439 | 7 | 7.489 | -0.489 | 36.89 | 2.07 | -0.02 |
| Br16 | 1 | 0.223 0.319 0.197 | 7 | 7.716 | -0.716 | 45.19 | 2.21 | 0.00 |
| Br17 | 1 | 0.226 0.997 0.337 | 7 | 7.505 | -0.505 | 36.08 | 2.05 | -0.02 |
| Br18 | 1 | 0.515 0.395 0.915 | 7 | 7.470 | -0.470 | 41.34 | 2.14 | 0.00 |
| Br19 | 1 | 0.656 0.079 0.917 | 7 | 7.762 | -0.762 | 44.59 | 2.20 | 0.00 |
| Br20 | 1 | 0.656 0.283 0.602 | 7 | 7.539 | -0.539 | 36.26 | 2.05 | -0.03 |
| Br21 | 1 | 0.485 0.602 0.085 | 7 | 7.472 | -0.472 | 41.30 | 2.14 | 0.00 |
| Br22 | 1 | 0.772 0.004 0.667 | 7 | 7.671 | -0.671 | 37.29 | 2.07 | -0.02 |
| Br23 | 1 | 0.345 0.718 0.399 | 7 | 7.540 | -0.540 | 36.41 | 2.06 | -0.02 |
| Br24 | 1 | 0.346 0.922 0.081 | 7 | 7.477 | -0.477 | 42.40 | 2.16 | 0.00 |
| Br25 | 1 | 0.461 0.856 0.848 | 7 | 7.692 | -0.692 | 41.05 | 2.14 | 0.00 |
| Br26 | 1 | 0.523 0.847 0.564 | 7 | 7.666 | -0.666 | 38.00 | 2.09 | -0.02 |
| Br27 | 1 | 0.873 0.921 0.431 | 7 | 7.508 | -0.508 | 35.49 | 2.04 | -0.02 |
| Br28 | 1 | 0.538 0.141 0.154 | 7 | 7.694 | -0.694 | 41.04 | 2.14 | 0.00 |
| Br29 | 1 | 0.276 0.178 0.803 | 7 | 7.718 | -0.718 | 45.40 | 2.21 | 0.00 |
| Br30 | 1 | 0.125 0.076 0.572 | 7 | 7.506 | -0.506 | 35.28 | 2.03 | -0.02 |
| Br31 | 1 | 0.476 0.152 0.439 | 7 | 7.665 | -0.665 | 38.08 | 2.09 | -0.02 |
| Br32 | 1 | 0.716 0.822 0.197 | 7 | 7.460 | -0.460 | 43.64 | 2.18 | 0.00 |
| O1 | 1 | 0.067 0.847 0.259 | 6 | 7.276 | -1.276 | 14.09 | 1.50 | 0.00 |
| O2 | 1 | 0.932 0.154 0.746 | 6 | 7.573 | -1.573 | 15.80 | 1.56 | 0.00 |
| O3 | 1 | 0.566 0.344 0.258 | 6 | 7.431 | -1.431 | 14.97 | 1.53 | 0.00 |
| O4 | 1 | 0.434 0.653 0.744 | 6 | 7.433 | -1.433 | 14.97 | 1.53 | 0.00 |

For an error bar the charges were found again in r²SCAN+U with lighter settings: 500 eV, a 1×1×1 mesh, a grid of 128×192×192 points and no rVV10.

```
* Integrated atomic properties
# Integrable properties 1 to 4
# Id   cp   ncp   Name  Z   mult     Volume            Pop             Lap          electrons
  1    1    1      O    8   --   9.50852581E+01  9.22685760E+00  3.62690807E-01  7.27310114E+00
  2    2    2      O    8   --   1.06579088E+02  9.57771438E+00  9.28302829E-01  7.57046164E+00
  3    3    3      O    8   --   1.01014439E+02  9.39629631E+00  4.01715580E-01  7.42850229E+00
  4    4    4      O    8   --   1.01014644E+02  9.39867991E+00  1.02405695E+00  7.42980303E+00
  5    5    5      Al   13  --   3.39243860E+01  1.09464481E+01 -5.48152364E-01  6.44227331E-01
  6    6    6      Al   13  --   3.39062340E+01  1.06559344E+01  5.60809395E-01  6.43639245E-01
  7    7    7      Al   13  --   3.40709826E+01  1.05835854E+01 -4.05816340E-01  6.45902573E-01
  8    8    8      Al   13  --   3.40384924E+01  1.12941033E+01 -2.37976495E-01  6.45566579E-01
  9    9    9      Cr   24  --   6.42568768E+01  2.14220132E+01 -9.52900988E-01  1.23922448E+01
  10   10   10     Cr   24  --   6.42416670E+01  2.14891388E+01 -9.89703612E-01  1.23806806E+01
  11   11   11     Cr   24  --   6.42412649E+01  2.17777702E+01 -1.11065835E+00  1.23857727E+01
  12   12   12     Cr   24  --   6.42567422E+01  2.15902383E+01 -2.50478191E-01  1.23854375E+01
  13   13   13     Ga   31  --   8.10702928E+01  2.84778930E+01 -4.75561504E-01  1.14709386E+01
  14   14   14     Ga   31  --   8.12103384E+01  2.86181419E+01 -2.11005614E-01  1.14718647E+01
  15   15   15     Ga   31  --   7.97358969E+01  2.82280310E+01 -7.10151269E-01  1.14699048E+01
  16   16   16     Ga   31  --   8.14606749E+01  2.82033218E+01 -2.05551322E-01  1.14727186E+01
  17   17   17     Br   35  --   2.44622771E+02  3.43764300E+01 -6.10305245E-02  7.50415309E+00
  18   18   18     Br   35  --   2.90720975E+02  3.44540333E+01  1.05043528E+00  7.71058953E+00
  19   19   19     Br   35  --   2.85377258E+02  3.39978726E+01 -5.48067876E-01  7.47593751E+00
  20   20   20     Br   35  --   2.46000469E+02  4.48901527E+01  2.78945582E+00  7.54625489E+00
  21   21   21     Br   35  --   2.77524906E+02  3.43738430E+01 -7.10398489E-01  7.47136847E+00
  22   22   22     Br   35  --   2.42976890E+02  3.41145390E+01 -2.41296531E+00  7.50349196E+00
  23   23   23     Br   35  --   2.44641638E+02  3.41897507E+01 -6.37038543E-02  7.53733910E+00
  24   24   24     Br   35  --   2.84413715E+02  3.40556222E+01 -9.91350515E-01  7.47450427E+00
  25   25   25     Br   35  --   2.75985126E+02  3.43847700E+01  6.55800462E-01  7.69498183E+00
  26   26   26     Br   35  --   2.56057507E+02  3.51671988E+01  3.12415477E+00  7.66515814E+00
  27   27   27     Br   35  --   2.38385154E+02  3.41098642E+01  4.75221615E-01  7.50817188E+00
  28   28   28     Br   35  --   2.66834147E+02  3.56697539E+01  3.51220492E-01  7.45512357E+00
  29   29   29     Br   35  --   3.06468251E+02  3.41664634E+01 -2.49098076E-01  7.71504665E+00
  30   30   30     Br   35  --   2.38775703E+02  3.41805218E+01  8.57441274E-01  7.50993707E+00
  31   31   31     Br   35  --   2.49011918E+02  3.59534153E+01 -5.55295689E-01  7.48886274E+00
  32   32   32     Br   35  --   3.05164547E+02  3.45208023E+01  3.51420805E-01  7.71439183E+00
  33   33   33     Br   35  --   2.43510549E+02  3.43440876E+01 -1.87687386E-01  7.50589032E+00
  34   34   34     Br   35  --   2.78884473E+02  3.43310361E+01 -2.01185733E+00  7.46986886E+00
  35   35   35     Br   35  --   3.00788391E+02  4.62597951E+01  2.41573395E+00  7.76087080E+00
  36   36   36     Br   35  --   2.44715907E+02  3.46380517E+01  7.38048227E-01  7.54129737E+00
  37   37   37     Br   35  --   2.78647610E+02  3.43764813E+01 -6.28361509E-01  7.47136978E+00
  38   38   38     Br   35  --   2.51665973E+02  3.74608090E+01 -1.25056730E+00  7.67120519E+00
  39   39   39     Br   35  --   2.45771485E+02  3.44489564E+01  3.48955429E-01  7.54220700E+00
  40   40   40     Br   35  --   2.85991574E+02  3.40125293E+01 -2.57866896E-01  7.47519790E+00
  41   41   41     Br   35  --   2.76824978E+02  3.59194880E+01  1.35759510E-01  7.69253795E+00
  42   42   42     Br   35  --   2.56432910E+02  3.62004438E+01 -3.20314005E-01  7.66606043E+00
  43   43   43     Br   35  --   2.39453384E+02  3.65033197E+01  2.02756815E+00  7.50941886E+00
  44   44   44     Br   35  --   2.76760712E+02  3.53713836E+01 -3.84864182E-01  7.69432182E+00
  45   45   45     Br   35  --   3.06672689E+02  3.44654610E+01  7.60748720E-01  7.71612509E+00
  46   46   46     Br   35  --   2.38035616E+02  3.43107043E+01 -2.45945753E+00  7.50771095E+00
  47   47   47     Br   35  --   2.57029488E+02  3.53744648E+01  4.58568357E-01  7.66474370E+00
  48   48   48     Br   35  --   2.94769448E+02  3.44202252E+01 -2.44085411E-01  7.45856757E+00
  49   49   49     Ag   47  --   1.67160722E+02  4.54073267E+01  1.64328354E-01  1.84909966E+01
  50   50   50     Ag   47  --   1.65929162E+02  4.56861323E+01 -4.43320209E-01  1.84917653E+01
  51   51   51     Ag   47  --   1.65918955E+02  4.47528063E+01  2.17744761E-01  1.84915813E+01
  52   52   52     Ag   47  --   1.66299697E+02  4.45771423E+01 -3.21933400E-01  1.84921823E+01
------------------------------------------------------------------------------------------------
  Sum                            1.03143320E+04  1.59635185E+03 -1.03616005E-11  4.43999998E+02
```

critic2 took 14.2 s, reading the grids included, with 16 threads (AMD EPYC).

Then they were found with those settings in the hybrid HSE06, with no U.

```
       N       E                     dE             d eps       ncg     rms          rms(c)
DAV:   1    -0.244054252627E+03   -0.24405E+03   -0.54004E+00  2010   0.241E+01    0.121E+01
DAV:   2    -0.244236963367E+03   -0.18271E+00   -0.16206E+00  1530   0.348E+00    0.102E+01
DAV:   3    -0.244237082244E+03   -0.11888E-03   -0.13006E-01  2010   0.196E+00    0.876E+00
DAV:   4    -0.244230065769E+03    0.70165E-02   -0.26296E-02  2040   0.988E-01    0.682E+00
DAV:   5    -0.244229105512E+03    0.96026E-03   -0.89248E-03  1680   0.545E-01    0.513E+00
DAV:   6    -0.244229490126E+03   -0.38461E-03   -0.39362E-03  1050   0.316E-01    0.384E+00
DAV:   7    -0.244229838550E+03   -0.34842E-03   -0.11977E-03   840   0.250E-01    0.288E+00
DAV:   8    -0.244230096951E+03   -0.25840E-03   -0.84873E-04   720   0.227E-01    0.216E+00
DAV:   9    -0.244230292888E+03   -0.19594E-03   -0.70395E-04   720   0.221E-01    0.161E+00
DAV:  10    -0.244230463210E+03   -0.17032E-03   -0.84901E-04   810   0.224E-01    0.122E+00
DAV:  11    -0.244230586052E+03   -0.12284E-03   -0.52453E-04   720   0.188E-01    0.911E-01
DAV:  12    -0.244230678349E+03   -0.92297E-04   -0.44643E-04   780   0.188E-01    0.683E-01
DAV:  13    -0.244230745232E+03   -0.66883E-04   -0.34596E-04   720   0.163E-01    0.512E-01
DAV:  14    -0.244230796496E+03   -0.51264E-04   -0.29086E-04   720   0.151E-01
   1 F= -.24423080E+03 E0= -.24423080E+03  d E =-.364609E-15  mag=    12.0000
```

```
* Integrated atomic properties
# Integrable properties 1 to 4
# Id   cp   ncp   Name  Z   mult     Volume            Pop             Lap          electrons
  1    1    1      O    8   --   9.52168573E+01  9.23595281E+00  3.20445600E-01  7.28202670E+00
  2    2    2      O    8   --   1.06229005E+02  9.57352896E+00  9.09006069E-01  7.56624547E+00
  3    3    3      O    8   --   1.00881794E+02  9.39841368E+00  4.35560505E-01  7.43053713E+00
  4    4    4      O    8   --   1.00879268E+02  9.40085646E+00  1.06006360E+00  7.43187661E+00
  5    5    5      Al   13  --   3.45063522E+01  1.09653894E+01 -5.55505947E-01  6.62615210E-01
  6    6    6      Al   13  --   3.45186528E+01  1.06752947E+01  5.63593590E-01  6.62451445E-01
  7    7    7      Al   13  --   3.46502376E+01  1.06024388E+01 -3.88210148E-01  6.64251211E-01
  8    8    8      Al   13  --   3.46167381E+01  1.13130023E+01 -2.32708353E-01  6.63912571E-01
  9    9    9      Cr   24  --   6.53474047E+01  2.14558558E+01 -8.94405340E-01  1.24260533E+01
  10   10   10     Cr   24  --   6.52980287E+01  2.15222703E+01 -1.25137532E+00  1.24134225E+01
  11   11   11     Cr   24  --   6.53153067E+01  2.18112560E+01 -1.02455917E+00  1.24191111E+01
  12   12   12     Cr   24  --   6.53307881E+01  2.16236801E+01 -2.63750026E-01  1.24187462E+01
  13   13   13     Ga   31  --   7.98443891E+01  2.84503862E+01 -4.26070423E-01  1.14439830E+01
  14   14   14     Ga   31  --   7.99761850E+01  2.85905139E+01 -1.40690392E-01  1.14448181E+01
  15   15   15     Ga   31  --   7.85541206E+01  2.81989184E+01 -6.85414262E-01  1.14413917E+01
  16   16   16     Ga   31  --   8.02091818E+01  2.81755873E+01 -1.50038826E-01  1.14455515E+01
  17   17   17     Br   35  --   2.44751211E+02  3.43765757E+01 -8.58435466E-02  7.50421220E+00
  18   18   18     Br   35  --   2.90833535E+02  3.44484056E+01  1.36735977E+00  7.70517762E+00
  19   19   19     Br   35  --   2.85821173E+02  3.40072261E+01 -7.70880534E-01  7.48555109E+00
  20   20   20     Br   35  --   2.45841489E+02  4.48777801E+01  3.17925498E+00  7.53365933E+00
  21   21   21     Br   35  --   2.78250144E+02  3.43810055E+01 -7.68641668E-01  7.47881898E+00
  22   22   22     Br   35  --   2.43083206E+02  3.41142254E+01 -2.44691627E+00  7.50298987E+00
  23   23   23     Br   35  --   2.44458715E+02  3.41767771E+01 -1.19473606E-01  7.52398923E+00
  24   24   24     Br   35  --   2.84851804E+02  3.40649016E+01 -1.00518451E+00  7.48410597E+00
  25   25   25     Br   35  --   2.75952544E+02  3.43787416E+01  6.21323963E-01  7.68904802E+00
  26   26   26     Br   35  --   2.55961531E+02  3.51566065E+01  3.14645428E+00  7.65440480E+00
  27   27   27     Br   35  --   2.38118903E+02  3.41004863E+01  4.48342224E-01  7.49846973E+00
  28   28   28     Br   35  --   2.67381600E+02  3.56770203E+01  2.87100650E-01  7.46270806E+00
  29   29   29     Br   35  --   3.06673785E+02  3.41611519E+01 -4.62308422E-01  7.70986421E+00
  30   30   30     Br   35  --   2.38519110E+02  3.41714212E+01  7.91759353E-01  7.50049829E+00
  31   31   31     Br   35  --   2.49373421E+02  3.59544795E+01 -5.51761034E-01  7.48991493E+00
  32   32   32     Br   35  --   3.05374619E+02  3.45155760E+01  2.29835073E-01  7.70943679E+00
  33   33   33     Br   35  --   2.43637726E+02  3.43439479E+01 -2.20278491E-01  7.50565330E+00
  34   34   34     Br   35  --   2.79632785E+02  3.43384938E+01 -2.04878832E+00  7.47759011E+00
  35   35   35     Br   35  --   3.00460204E+02  4.62542602E+01  2.76583161E+00  7.75542424E+00
  36   36   36     Br   35  --   2.44531708E+02  3.46251147E+01  6.41631025E-01  7.52794827E+00
  37   37   37     Br   35  --   2.79395778E+02  3.43838811E+01 -7.24796522E-01  7.47915182E+00
  38   38   38     Br   35  --   2.51347107E+02  3.74494669E+01 -1.29625851E+00  7.65953219E+00
  39   39   39     Br   35  --   2.45583009E+02  3.44363254E+01  3.30463587E-01  7.52935235E+00
  40   40   40     Br   35  --   2.86427753E+02  3.40222093E+01 -2.88024938E-01  7.48518994E+00
  41   41   41     Br   35  --   2.76805575E+02  3.59134858E+01  1.92405441E-01  7.68657041E+00
  42   42   42     Br   35  --   2.56346476E+02  3.61901110E+01 -3.09912377E-01  7.65559334E+00
  43   43   43     Br   35  --   2.39205735E+02  3.64944106E+01  1.93362662E+00  7.50028366E+00
  44   44   44     Br   35  --   2.76725555E+02  3.53653444E+01 -8.43126074E-01  7.68848525E+00
  45   45   45     Br   35  --   3.06875632E+02  3.44601765E+01  6.82386052E-01  7.71094005E+00
  46   46   46     Br   35  --   2.37767825E+02  3.43011671E+01 -2.25445618E+00  7.49768502E+00
  47   47   47     Br   35  --   2.56945265E+02  3.53640146E+01  3.33250294E-01  7.65415792E+00
  48   48   48     Br   35  --   2.95554817E+02  3.44286774E+01 -3.78315279E-01  7.46737676E+00
  49   49   49     Ag   47  --   1.65932499E+02  4.54081038E+01  2.92857445E-01  1.84920879E+01
  50   50   50     Ag   47  --   1.64727365E+02  4.56864693E+01  2.27208827E-02  1.84923235E+01
  51   51   51     Ag   47  --   1.64706522E+02  4.47529947E+01  5.54365009E-01  1.84920684E+01
  52   52   52     Ag   47  --   1.65101543E+02  4.45775374E+01 -5.21943139E-01  1.84927403E+01
------------------------------------------------------------------------------------------------
  Sum                            1.03143320E+04  1.59635192E+03  2.48245868E-12  4.43999998E+02
```

The error bar is the root of the sum of the squares of the two changes in each element's mean. It covers the settings and the choice between these two functionals, and not the choice of how to divide space.

| Element | First run (e) | Lighter settings (e) | HSE06 (e) | ± |
| --- | --- | --- | --- | --- |
| Al | +2.360 | +2.355 | +2.337 | 0.019 |
| Cr | +1.611 | +1.614 | +1.581 | 0.033 |
| Ga | +1.533 | +1.529 | +1.556 | 0.028 |
| Ag | +0.505 | +0.508 | +0.508 | 0.004 |
| Br | -0.573 | -0.573 | -0.569 | 0.003 |
| O | -1.428 | -1.425 | -1.428 | 0.003 |

Hirshfeld's rule divides space otherwise. It shares the density at each point among the atoms in proportion to their free, neutral densities, and usually gives smaller charges. Here it was applied to the smooth valence density of the first run.

```
* Integrated atomic properties
# Integrable properties 1 to 4
# Id   cp   ncp   Name  Z   mult     Volume            Pop             Lap          electrons
  1    1    1      O    8   --   5.79675993E+01  8.38860662E+00 -2.12944748E+00  6.37440569E+00
  2    2    2      O    8   --   5.66243498E+01  8.46449196E+00 -2.78426170E+00  6.34959261E+00
  3    3    3      O    8   --   5.71874381E+01  8.37461184E+00 -2.46382488E+00  6.36371746E+00
  4    4    4      O    8   --   5.71741518E+01  8.37219237E+00 -2.45558753E+00  6.36390448E+00
  5    5    5      Al   13  --   1.70153627E+02  1.25826062E+01  3.42443190E+00  2.71165663E+00
  6    6    6      Al   13  --   1.76887166E+02  1.27306832E+01  3.40178847E+00  2.71623935E+00
  7    7    7      Al   13  --   1.71281342E+02  1.25278847E+01  3.43481553E+00  2.71936008E+00
  8    8    8      Al   13  --   1.71319746E+02  1.27090138E+01  3.41509165E+00  2.71934529E+00
  9    9    9      Cr   24  --   1.31562274E+02  2.34464428E+01  1.79724507E+00  1.35338778E+01
  10   10   10     Cr   24  --   1.32937803E+02  2.29573276E+01  1.93972185E+00  1.35529067E+01
  11   11   11     Cr   24  --   1.32082155E+02  2.29415886E+01  1.86070762E+00  1.35434014E+01
  12   12   12     Cr   24  --   1.32236822E+02  2.29156533E+01  1.88021939E+00  1.35425417E+01
  13   13   13     Ga   31  --   1.76844180E+02  3.60276110E+01  1.76462846E+00  1.26528693E+01
  14   14   14     Ga   31  --   1.77144635E+02  3.10096083E+01  1.81049114E+00  1.26532658E+01
  15   15   15     Ga   31  --   1.71870088E+02  2.97959302E+01  1.88301202E+00  1.26578870E+01
  16   16   16     Ga   31  --   1.78272868E+02  3.58740587E+01  1.79918979E+00  1.26593876E+01
  17   17   17     Br   35  --   2.14672177E+02  3.40357366E+01 -5.78860142E-01  7.08324580E+00
  18   18   18     Br   35  --   2.39269026E+02  3.37242622E+01 -8.07250742E-01  7.10460222E+00
  19   19   19     Br   35  --   2.49327794E+02  3.36836834E+01 -3.85632704E-01  7.14666661E+00
  20   20   20     Br   35  --   2.17624569E+02  3.47875945E+01 -5.97554579E-01  7.14044193E+00
  21   21   21     Br   35  --   2.38794931E+02  3.39740239E+01 -4.41024128E-01  7.09849683E+00
  22   22   22     Br   35  --   2.13138365E+02  3.41518782E+01 -5.76172974E-01  7.08110763E+00
  23   23   23     Br   35  --   2.16889532E+02  4.31950152E+01 -6.29573035E-01  7.13315855E+00
  24   24   24     Br   35  --   2.48714047E+02  3.37324857E+01 -3.95303524E-01  7.14587596E+00
  25   25   25     Br   35  --   2.26346942E+02  4.67134856E+01 -8.24655890E-01  7.09612664E+00
  26   26   26     Br   35  --   2.20363216E+02  3.50242262E+01 -8.38212819E-01  7.06351980E+00
  27   27   27     Br   35  --   2.11224547E+02  3.58098008E+01 -3.99308956E-01  7.18013709E+00
  28   28   28     Br   35  --   2.29963373E+02  3.83179099E+01 -4.10321343E-01  7.09538726E+00
  29   29   29     Br   35  --   2.55138179E+02  3.73823459E+01 -7.99261797E-01  7.11443994E+00
  30   30   30     Br   35  --   2.11624165E+02  3.40810367E+01 -3.93448550E-01  7.18213217E+00
  31   31   31     Br   35  --   2.21784271E+02  3.37109177E+01 -5.45402306E-01  7.07828515E+00
  32   32   32     Br   35  --   2.54069415E+02  3.40771858E+01 -7.82574716E-01  7.11454455E+00
  33   33   33     Br   35  --   2.13300364E+02  3.51096155E+01 -5.83594012E-01  7.08416606E+00
  34   34   34     Br   35  --   2.40347751E+02  3.36773698E+01 -4.36746823E-01  7.09831242E+00
  35   35   35     Br   35  --   2.48601494E+02  4.31991728E+01 -8.53325331E-01  7.15890397E+00
  36   36   36     Br   35  --   2.16489358E+02  3.45661395E+01 -6.04484190E-01  7.13255576E+00
  37   37   37     Br   35  --   2.40097757E+02  3.36276640E+01 -4.51059132E-01  7.09952645E+00
  38   38   38     Br   35  --   2.12902667E+02  3.43477036E+01 -8.63853274E-01  7.06745085E+00
  39   39   39     Br   35  --   2.18135169E+02  3.43422782E+01 -5.81865839E-01  7.14081498E+00
  40   40   40     Br   35  --   2.49745255E+02  3.37122461E+01 -3.84066781E-01  7.14694382E+00
  41   41   41     Br   35  --   2.27323261E+02  3.38805696E+01 -7.58991076E-01  7.09466008E+00
  42   42   42     Br   35  --   2.20487674E+02  3.37227932E+01 -8.33275455E-01  7.06596508E+00
  43   43   43     Br   35  --   2.12339410E+02  3.41498250E+01 -3.80801853E-01  7.18514179E+00
  44   44   44     Br   35  --   2.27412709E+02  4.28337313E+01 -8.02596157E-01  7.09552970E+00
  45   45   45     Br   35  --   2.55306637E+02  3.46631068E+01 -7.90178264E-01  7.11308799E+00
  46   46   46     Br   35  --   2.10907508E+02  3.49984176E+01 -4.03097244E-01  7.17727373E+00
  47   47   47     Br   35  --   2.20931559E+02  3.42693782E+01 -8.34222281E-01  7.06546104E+00
  48   48   48     Br   35  --   2.56773395E+02  3.37806152E+01 -4.06874296E-01  7.10858926E+00
  49   49   49     Ag   47  --   2.06952404E+02  4.60741522E+01  2.03139187E-01  1.87993877E+01
  50   50   50     Ag   47  --   2.05107190E+02  4.55008931E+01  2.04519403E-01  1.87982533E+01
  51   51   51     Ag   47  --   2.05184754E+02  4.51905937E+01  2.19182240E-01  1.88017279E+01
  52   52   52     Ag   47  --   2.05494866E+02  4.53490769E+01  1.68528106E-01  1.87937211E+01
------------------------------------------------------------------------------------------------
  Sum                            1.03143320E+04  1.63251524E+03 -1.97096783E-10  4.44000000E+02
```

critic2 took 28.2 s, reading the grids included, with 16 threads (AMD EPYC).

| Element | Valence | Mean N | Hirshfeld charge (e) | Bader charge (e) |
| --- | --- | --- | --- | --- |
| Al | 3 | 2.717 | +0.283 | +2.360 |
| Cr | 14 | 13.543 | +0.457 | +1.611 |
| Ga | 13 | 12.656 | +0.344 | +1.533 |
| Ag | 19 | 18.798 | +0.202 | +0.505 |
| Br | 7 | 7.115 | -0.115 | -0.573 |
| O | 6 | 6.363 | -0.363 | -1.428 |

The nominal charges are oxidation states that were assumed with the composition, and not calculated, so they need not be this structure's. Against them the mean Bader charges are Al +2.36 for +3 (79%), Cr +1.61 for +3 (54%), Ga +1.53 for +3 (51%), Ag +0.50 for +1 (50%), Br -0.57 for -1 (57%) and O -1.43 for -2 (71%).

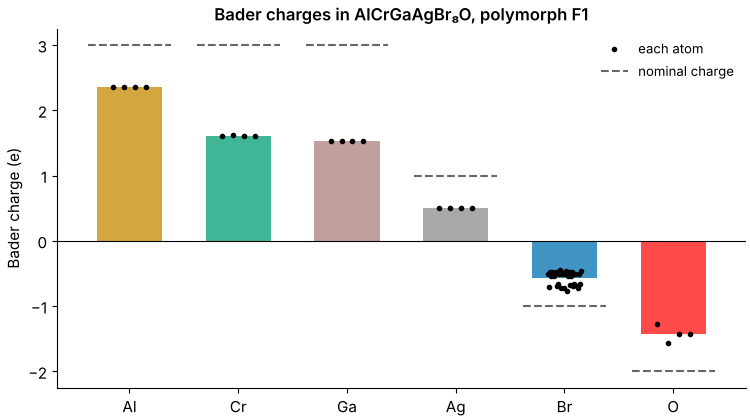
Ordering F1-3 (P1). The Bader charge of each atom (dots) and each element's mean (bars), with the assumed nominal charges (dashed).

Neighbours are pairs with no third atom in the sphere that they span, and within 1.2 times either atom's nearest distance, with each distance scaled by the two covalent radii. A contact with under a fifth of the density of the densest one between the same elements is left out, as is one whose line dips twice. Along each pair's straight line the density of all electrons was interpolated, and its least value found. That lies close to the bond critical point of an unbent bond. It is low where closed shells touch, and higher where electrons are shared. Its place divides the distance into two radii.

| Pair | Distance (Å) | In the cell | Least density (e/Å³) | First radius (Å) | Second radius (Å) |
| --- | --- | --- | --- | --- | --- |
| Ga3–O1 | 1.843 | 1 | 0.821 | 0.88 | 0.96 |
| Ga4–O1 | 1.858 | 1 | 0.790 | 0.89 | 0.97 |
| Ga1–O4 | 1.862 | 1 | 0.782 | 0.89 | 0.97 |
| Ga2–O3 | 1.863 | 1 | 0.782 | 0.89 | 0.97 |
| Al4–O4 | 1.743 | 1 | 0.694 | 0.75 | 0.99 |
| Al3–O3 | 1.744 | 1 | 0.692 | 0.75 | 0.99 |
| Al1–O2 | 1.748 | 1 | 0.685 | 0.75 | 1.00 |
| Al2–O2 | 1.758 | 1 | 0.667 | 0.76 | 1.00 |
| Cr2–O1 | 1.948 | 1 | 0.663 | 0.95 | 0.99 |
| Cr4–O3 | 1.966 | 1 | 0.631 | 0.96 | 1.00 |
| Cr3–O4 | 1.969 | 1 | 0.625 | 0.96 | 1.00 |
| Cr1–O2 | 1.992 | 1 | 0.586 | 0.96 | 1.04 |
| Ga2–Br8 | 2.267 | 1 | 0.633 | 1.00 | 1.27 |
| Ga1–Br3 | 2.268 | 1 | 0.631 | 1.00 | 1.27 |
| Ga4–Br24 | 2.268 | 1 | 0.631 | 1.00 | 1.27 |
| Ga3–Br32 | 2.303 | 1 | 0.593 | 1.01 | 1.29 |
| Ga1–Br18 | 2.320 | 1 | 0.573 | 1.02 | 1.30 |
| Ga2–Br21 | 2.320 | 1 | 0.573 | 1.02 | 1.30 |
| Ga4–Br5 | 2.322 | 1 | 0.570 | 1.02 | 1.30 |
| Ga3–Br12 | 2.323 | 1 | 0.568 | 1.02 | 1.30 |
| Ga3–Br15 | 2.409 | 1 | 0.478 | 1.04 | 1.37 |
| Ga1–Br6 | 2.424 | 1 | 0.464 | 1.04 | 1.38 |
| Ga2–Br1 | 2.426 | 1 | 0.462 | 1.04 | 1.38 |
| Ga4–Br17 | 2.429 | 1 | 0.460 | 1.04 | 1.38 |
| Al2–Br19 | 2.247 | 1 | 0.473 | 0.81 | 1.44 |
| Al1–Br29 | 2.282 | 1 | 0.445 | 0.82 | 1.46 |
| Al4–Br13 | 2.285 | 1 | 0.441 | 0.82 | 1.46 |
| Al3–Br16 | 2.286 | 1 | 0.440 | 0.82 | 1.46 |
| Al3–Br28 | 2.298 | 1 | 0.426 | 0.83 | 1.47 |
| Al1–Br9 | 2.299 | 1 | 0.425 | 0.83 | 1.47 |
| Al4–Br25 | 2.300 | 1 | 0.424 | 0.83 | 1.47 |
| Al2–Br2 | 2.302 | 1 | 0.424 | 0.83 | 1.47 |
| Al1–Br10 | 2.371 | 1 | 0.364 | 0.85 | 1.52 |
| Al4–Br26 | 2.372 | 1 | 0.362 | 0.85 | 1.52 |
| Al3–Br31 | 2.374 | 1 | 0.361 | 0.85 | 1.52 |
| Al2–Br22 | 2.390 | 1 | 0.350 | 0.86 | 1.53 |
| Cr1–Br30 | 2.461 | 1 | 0.428 | 1.06 | 1.40 |
| Cr4–Br11 | 2.462 | 1 | 0.426 | 1.06 | 1.40 |
| Cr3–Br14 | 2.464 | 1 | 0.424 | 1.06 | 1.40 |
| Cr2–Br27 | 2.465 | 1 | 0.422 | 1.06 | 1.41 |
| Cr1–Br7 | 2.481 | 1 | 0.392 | 1.07 | 1.41 |
| Cr3–Br23 | 2.487 | 1 | 0.387 | 1.07 | 1.42 |
| Cr4–Br20 | 2.489 | 1 | 0.384 | 1.07 | 1.42 |
| Cr2–Br4 | 2.496 | 1 | 0.377 | 1.07 | 1.42 |
| Cr3–Br4 | 2.530 | 1 | 0.363 | 1.09 | 1.44 |
| Cr1–Br20 | 2.531 | 1 | 0.363 | 1.09 | 1.44 |
| Cr2–Br23 | 2.533 | 1 | 0.360 | 1.09 | 1.44 |
| Cr4–Br7 | 2.534 | 1 | 0.360 | 1.09 | 1.44 |
| Cr1–Br22 | 2.542 | 1 | 0.345 | 1.09 | 1.45 |
| Cr3–Br6 | 2.547 | 1 | 0.341 | 1.10 | 1.45 |
| Cr4–Br1 | 2.549 | 1 | 0.340 | 1.10 | 1.45 |
| Cr2–Br17 | 2.552 | 1 | 0.337 | 1.10 | 1.45 |
| Cr1–Br10 | 2.554 | 1 | 0.337 | 1.10 | 1.46 |
| Cr4–Br31 | 2.559 | 1 | 0.333 | 1.10 | 1.46 |
| Cr3–Br26 | 2.560 | 1 | 0.331 | 1.10 | 1.46 |
| Cr2–Br15 | 2.562 | 1 | 0.330 | 1.08 | 1.49 |
| Ag3–Br27 | 2.608 | 1 | 0.370 | 1.25 | 1.36 |
| Ag1–Br11 | 2.613 | 1 | 0.366 | 1.25 | 1.36 |
| Ag2–Br14 | 2.614 | 1 | 0.366 | 1.25 | 1.36 |
| Ag4–Br30 | 2.616 | 1 | 0.363 | 1.26 | 1.36 |
| Ag4–Br25 | 2.655 | 1 | 0.329 | 1.27 | 1.38 |
| Ag1–Br12 | 2.659 | 1 | 0.328 | 1.28 | 1.38 |
| Ag2–Br9 | 2.663 | 1 | 0.324 | 1.28 | 1.38 |
| Ag3–Br28 | 2.664 | 1 | 0.324 | 1.28 | 1.39 |
| Ag4–Br2 | 2.769 | 1 | 0.267 | 1.33 | 1.44 |
| Ag3–Br5 | 2.774 | 1 | 0.266 | 1.33 | 1.44 |
| Ag2–Br18 | 2.782 | 1 | 0.261 | 1.34 | 1.45 |
| Ag1–Br21 | 2.788 | 1 | 0.258 | 1.34 | 1.45 |
| Ag1–Br16 | 2.860 | 1 | 0.224 | 1.37 | 1.49 |
| Ag2–Br13 | 2.865 | 1 | 0.222 | 1.38 | 1.49 |
| Ag4–Br29 | 2.883 | 1 | 0.214 | 1.38 | 1.50 |
| Ag3–Br32 | 2.893 | 1 | 0.211 | 1.39 | 1.50 |

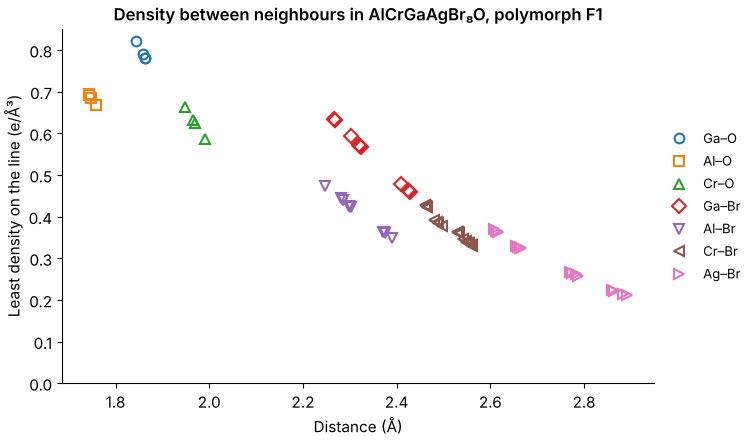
Ordering F1-3 (P1). The least electron density on the straight line between each pair of neighbours, against their distance.

This is the density in e/Å³ along the densest contact of each pair of elements, against the share of the way from the first atom to the second.

| Share | Ga–O, 1.84 Å | Al–O, 1.74 Å | Cr–O, 1.95 Å | Ga–Br, 2.27 Å | Al–Br, 2.25 Å | Cr–Br, 2.46 Å | Ag–Br, 2.61 Å |
| --- | --- | --- | --- | --- | --- | --- | --- |
| 0.15 | 53.1 | 27.5 | 16.5 | 32.6 | 13.3 | 12.6 | 17.6 |
| 0.20 | 25.4 | 11.8 | 11.4 | 11.4 | 4.17 | 6.59 | 10.1 |
| 0.25 | 10.6 | 4.83 | 6.7 | 3.97 | 1.4 | 2.86 | 4.61 |
| 0.30 | 4.47 | 2.05 | 3.48 | 1.62 | 0.638 | 1.25 | 2.01 |
| 0.35 | 2.07 | 1.03 | 1.78 | 0.894 | 0.478 | 0.64 | 0.945 |
| 0.40 | 1.17 | 0.724 | 1.01 | 0.672 | 0.495 | 0.452 | 0.524 |
| 0.45 | 0.864 | 0.712 | 0.713 | 0.635 | 0.572 | 0.433 | 0.384 |
| 0.50 | 0.831 | 0.851 | 0.669 | 0.689 | 0.686 | 0.494 | 0.379 |
| 0.55 | 0.965 | 1.11 | 0.784 | 0.809 | 0.844 | 0.614 | 0.458 |
| 0.60 | 1.26 | 1.52 | 1.05 | 0.986 | 1.05 | 0.8 | 0.62 |
| 0.65 | 1.75 | 2.12 | 1.51 | 1.24 | 1.32 | 1.06 | 0.872 |
| 0.70 | 2.5 | 2.97 | 2.23 | 1.67 | 1.76 | 1.44 | 1.24 |
| 0.75 | 3.58 | 4.14 | 3.31 | 2.9 | 3.05 | 2.23 | 1.89 |
| 0.80 | 5.01 | 5.59 | 4.82 | 8.29 | 8.68 | 5.53 | 4.21 |
| 0.85 | 6.84 | 7.58 | 6.72 | 31.9 | 33 | 22.5 | 17.2 |

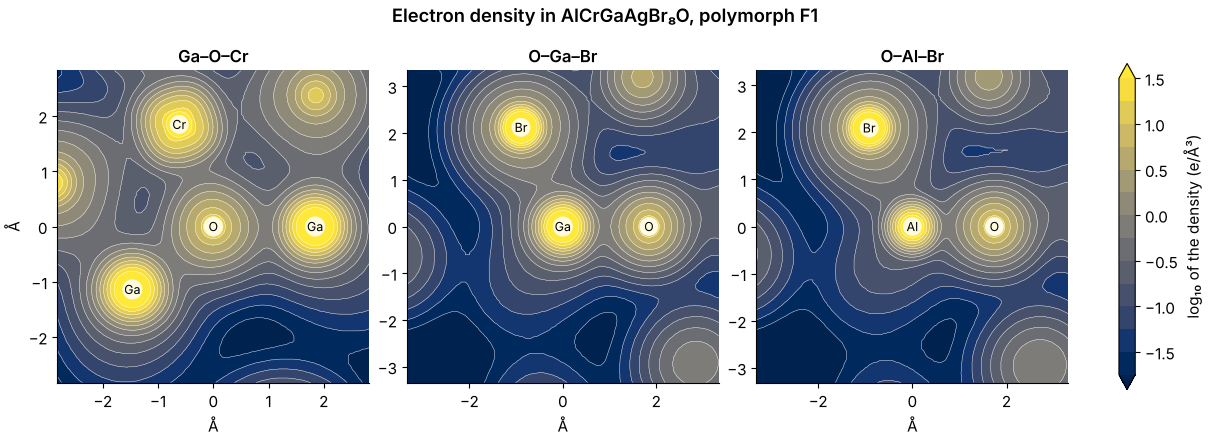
Ordering F1-3 (P1). The density of all electrons in planes through Ga–O–Cr, O–Ga–Br and O–Al–Br, with contours a quarter of a decade apart. Atoms within 0.35 Å of a plane are labelled.

The electron localisation function, ELF, is near 1 where electrons pair, 0.5 in a uniform gas, and near 0 between closed shells. It was found from the smooth valence orbitals, as the mean of the two spins', on a grid of 56×80×80 points, so it is only qualitative near a nucleus, and means nothing inside the cores. These are its values along the same lines.

| Share | Ga–O | Al–O | Cr–O | Ga–Br | Al–Br | Cr–Br | Ag–Br |
| --- | --- | --- | --- | --- | --- | --- | --- |
| 0.25 | 0.04 | 0.18 | 0.67 | 0.12 | 0.55 | 0.54 | 0.58 |
| 0.30 | 0.10 | 0.37 | 0.57 | 0.19 | 0.73 | 0.32 | 0.45 |
| 0.35 | 0.16 | 0.55 | 0.37 | 0.21 | 0.82 | 0.14 | 0.27 |
| 0.40 | 0.18 | 0.68 | 0.18 | 0.27 | 0.85 | 0.15 | 0.15 |
| 0.45 | 0.19 | 0.76 | 0.11 | 0.48 | 0.87 | 0.35 | 0.14 |
| 0.50 | 0.31 | 0.81 | 0.23 | 0.69 | 0.87 | 0.64 | 0.27 |
| 0.55 | 0.53 | 0.84 | 0.50 | 0.79 | 0.87 | 0.81 | 0.55 |
| 0.60 | 0.73 | 0.86 | 0.72 | 0.81 | 0.86 | 0.86 | 0.78 |
| 0.65 | 0.82 | 0.86 | 0.84 | 0.81 | 0.84 | 0.87 | 0.85 |
| 0.70 | 0.83 | 0.84 | 0.86 | 0.77 | 0.80 | 0.85 | 0.87 |
| 0.75 | 0.79 | 0.80 | 0.83 | 0.71 | 0.73 | 0.81 | 0.85 |

| Pair | Mean ELF where the density is least |
| --- | --- |
| Ga–O | 0.24 |
| Al–O | 0.74 |
| Cr–O | 0.18 |
| Ga–Br | 0.40 |
| Al–Br | 0.82 |
| Cr–Br | 0.22 |
| Ag–Br | 0.16 |

Only the outer shell of Al counts in this ELF, which raises it beside that element even where a bond is ionic. A high value there doesn't show covalent bonding.

Its maxima above 0.6 that lie over 0.45 Å from every nucleus mark bonding pairs, lone pairs, or the closed outer shell of an anion or a cation. One this close to a heavy atom can lie inside its core. In a void with almost no density the function is unreliable. Those over 0.5 Å beyond the nearest atom's covalent radius aren't listed. This is the highest beside each site.

| Nearest site | ELF | Fractional position | Distance (Å) | Next nearest | Its distance (Å) |
| --- | --- | --- | --- | --- | --- |
| Br6 | 0.92 | 0.339 0.450 0.662 | 0.88 | Ga1 | 2.74 |
| Br1 | 0.92 | 0.679 0.550 0.338 | 0.81 | Ga2 | 2.78 |
| Br17 | 0.92 | 0.161 0.050 0.338 | 0.88 | Ga4 | 2.74 |
| Br15 | 0.92 | 0.893 0.662 0.462 | 0.86 | Ga3 | 2.71 |
| Br22 | 0.92 | 0.821 0.950 0.662 | 0.83 | Al2 | 2.78 |
| Br10 | 0.92 | 0.107 0.338 0.538 | 0.85 | Al1 | 2.71 |
| Br31 | 0.92 | 0.393 0.162 0.462 | 0.84 | Al3 | 2.70 |
| Br26 | 0.92 | 0.607 0.838 0.538 | 0.86 | Al4 | 2.73 |
| Br12 | 0.92 | 0.054 0.688 0.088 | 0.85 | Ga3 | 2.67 |
| Br18 | 0.92 | 0.500 0.338 0.900 | 0.87 | Ga1 | 2.72 |
| Br5 | 0.92 | 0.000 0.162 0.100 | 0.86 | Ga4 | 2.73 |
| Br21 | 0.92 | 0.500 0.662 0.088 | 0.84 | Ga2 | 2.77 |
| Br7 | 0.92 | 0.821 0.162 0.388 | 0.83 | Cr4 | 2.86 |
| Br20 | 0.92 | 0.589 0.250 0.638 | 0.83 | Cr4 | 2.86 |
| Br32 | 0.92 | 0.661 0.800 0.250 | 0.85 | Ga3 | 2.69 |
| Br23 | 0.92 | 0.321 0.662 0.388 | 0.85 | Cr2 | 2.86 |
| Br4 | 0.91 | 0.179 0.838 0.612 | 0.84 | Cr3 | 2.86 |
| Br28 | 0.91 | 0.482 0.100 0.150 | 0.81 | Al3 | 2.73 |
| Br25 | 0.91 | 0.518 0.900 0.850 | 0.83 | Al4 | 2.73 |
| Br11 | 0.91 | 0.393 0.475 0.450 | 0.85 | Cr4 | 2.85 |
| Br30 | 0.91 | 0.107 0.025 0.550 | 0.85 | Cr1 | 2.86 |
| Br24 | 0.91 | 0.357 0.975 0.025 | 0.84 | Ga4 | 2.66 |
| Br14 | 0.91 | 0.679 0.625 0.538 | 0.83 | Cr3 | 2.78 |
| Br27 | 0.91 | 0.893 0.962 0.462 | 0.82 | Cr2 | 2.80 |
| Br9 | 0.91 | 0.964 0.325 0.912 | 0.84 | Al1 | 2.74 |
| Br3 | 0.91 | 0.143 0.525 0.975 | 0.84 | Ga1 | 2.66 |
| Br8 | 0.91 | 0.875 0.475 0.038 | 0.84 | Ga2 | 2.66 |
| Br2 | 0.91 | 0.036 0.900 0.975 | 0.85 | Al2 | 2.78 |
| Br29 | 0.91 | 0.304 0.175 0.862 | 0.82 | Al1 | 2.78 |
| Br16 | 0.91 | 0.214 0.312 0.138 | 0.83 | Al3 | 2.64 |
| Br13 | 0.91 | 0.786 0.662 0.875 | 0.88 | Al4 | 2.73 |
| Br19 | 0.91 | 0.625 0.025 0.962 | 0.83 | Al2 | 2.70 |
| Al4 | 0.88 | 0.500 0.800 0.800 | 1.14 | Br25 | 1.16 |
| Al1 | 0.88 | 0.000 0.300 0.800 | 1.15 | Br9 | 1.15 |
| Al3 | 0.88 | 0.500 0.200 0.200 | 1.14 | Br28 | 1.16 |
| Al2 | 0.87 | 0.750 0.062 0.862 | 1.09 | Br19 | 1.17 |
| O2 | 0.87 | 0.893 0.112 0.775 | 0.68 | Al2 | 1.08 |
| O1 | 0.86 | 0.125 0.825 0.250 | 0.61 | Ga4 | 1.85 |
| O3 | 0.86 | 0.518 0.312 0.250 | 0.68 | Al3 | 1.08 |
| O4 | 0.86 | 0.464 0.688 0.762 | 0.67 | Al4 | 1.14 |
| Cr1 | 0.78 | 0.929 0.188 0.562 | 0.48 | Br30 | 2.20 |
| Cr3 | 0.78 | 0.429 0.688 0.562 | 0.48 | Br14 | 2.22 |
| Cr4 | 0.78 | 0.571 0.312 0.438 | 0.47 | Br11 | 2.22 |
| Cr2 | 0.78 | 0.071 0.812 0.438 | 0.47 | Br27 | 2.21 |
| Ag2 | 0.62 | 0.714 0.500 0.725 | 0.52 | Br14 | 2.11 |
| Ag1 | 0.62 | 0.286 0.500 0.275 | 0.52 | Br11 | 2.11 |
| Ag4 | 0.62 | 0.179 0.962 0.788 | 0.52 | Br2 | 2.27 |
| Ag3 | 0.62 | 0.786 0.012 0.275 | 0.51 | Br27 | 2.15 |

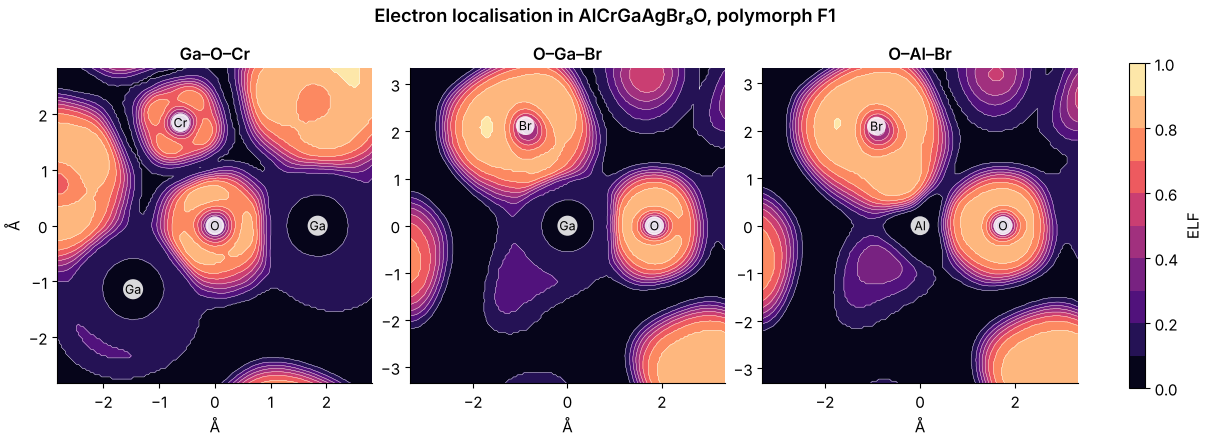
Ordering F1-3 (P1). The electron localisation function of the valence electrons in planes through Ga–O–Cr, O–Ga–Br and O–Al–Br. Atoms within 0.35 Å of a plane are labelled, and values inside their cores mean nothing. Any specks or ragged edges where the density is low are numerical noise.

VASP averages an electron's electrostatic energy in the smooth density over a small sphere round each nucleus. Between atoms of one element, a lower energy tends to bind the core electrons more tightly. It isn't a core level, which also feels exchange and correlation, and the true shape of the atom's own shells inside its sphere. So calculated core levels can split by more or less. These are VASP's values in eV, with the atoms in order of atomic number.

```
 average (electrostatic) potential at core
       1-123.6553       2-123.7796       3-123.7129       4-123.6845       5 -82.6790
       6 -82.4974       7 -82.6286       8 -82.6134       9-103.5013      10-103.3745
      11-103.4205      12-103.4617      13-120.5505      14-120.5655      15-120.6436
      16-120.4966      17 -69.6344      18 -69.1845      19 -68.9187      20 -69.2326
      21 -69.3474      22 -69.6157      23 -69.3210      24 -68.9295      25 -69.3708
      26 -69.6768      27 -68.7892      28 -69.5232      29 -69.0790      30 -68.7540
      31 -69.6529      32 -69.0967      33 -69.5696      34 -69.3664      35 -68.6315
      36 -69.3057      37 -69.3755      38 -69.5923      39 -69.2346      40 -68.8881
      41 -69.3541      42 -69.6134      43 -68.7311      44 -69.3454      45 -69.0765
      46 -68.7995      47 -69.6375      48 -69.2604      49 -97.0771      50 -97.0458
      51 -97.0332      52 -97.0502
```

| Site | Energy at the core (eV) | Below the element's mean (eV) | Madelung potential of the Bader charges (V) | Of the nominal charges (V) |
| --- | --- | --- | --- | --- |
| Al1 | -82.679 | +0.07 | -18.31 | -23.58 |
| Al2 | -82.497 | -0.11 | -18.60 | -23.79 |
| Al3 | -82.629 | +0.02 | -18.58 | -23.76 |
| Al4 | -82.613 | +0.01 | -18.59 | -23.87 |
| Cr1 | -103.501 | +0.06 | -11.23 | -20.40 |
| Cr2 | -103.374 | -0.06 | -12.36 | -21.18 |
| Cr3 | -103.421 | -0.02 | -11.85 | -20.84 |
| Cr4 | -103.462 | +0.02 | -11.76 | -20.72 |
| Ga1 | -120.550 | -0.01 | -12.55 | -23.13 |
| Ga2 | -120.566 | 0.00 | -12.55 | -23.04 |
| Ga3 | -120.644 | +0.08 | -12.76 | -23.19 |
| Ga4 | -120.497 | -0.07 | -12.88 | -23.38 |
| Ag1 | -97.077 | +0.03 | -4.40 | -8.39 |
| Ag2 | -97.046 | -0.01 | -4.37 | -8.37 |
| Ag3 | -97.033 | -0.02 | -4.70 | -8.44 |
| Ag4 | -97.050 | 0.00 | -4.36 | -8.42 |
| Br1 | -69.634 | +0.39 | +5.75 | +11.95 |
| Br2 | -69.184 | -0.06 | +7.36 | +9.78 |
| Br3 | -68.919 | -0.33 | +3.07 | +6.97 |
| Br4 | -69.233 | -0.01 | +6.28 | +12.20 |
| Br5 | -69.347 | +0.10 | +4.55 | +9.63 |
| Br6 | -69.616 | +0.37 | +5.89 | +11.76 |
| Br7 | -69.321 | +0.07 | +6.33 | +12.43 |
| Br8 | -68.930 | -0.32 | +3.08 | +7.04 |
| Br9 | -69.371 | +0.12 | +6.89 | +8.73 |
| Br10 | -69.677 | +0.43 | +8.00 | +11.62 |
| Br11 | -68.789 | -0.46 | +4.78 | +9.51 |
| Br12 | -69.523 | +0.28 | +3.72 | +8.63 |
| Br13 | -69.079 | -0.17 | +6.96 | +8.77 |
| Br14 | -68.754 | -0.49 | +4.78 | +9.48 |
| Br15 | -69.653 | +0.41 | +5.30 | +11.28 |
| Br16 | -69.097 | -0.15 | +6.98 | +8.90 |
| Br17 | -69.570 | +0.32 | +5.68 | +11.61 |
| Br18 | -69.366 | +0.12 | +4.62 | +9.78 |
| Br19 | -68.632 | -0.62 | +6.18 | +6.96 |
| Br20 | -69.306 | +0.06 | +6.58 | +12.42 |
| Br21 | -69.376 | +0.13 | +4.67 | +9.80 |
| Br22 | -69.592 | +0.35 | +8.19 | +11.88 |
| Br23 | -69.235 | -0.01 | +6.08 | +12.15 |
| Br24 | -68.888 | -0.36 | +2.73 | +6.84 |
| Br25 | -69.354 | +0.11 | +6.66 | +8.54 |
| Br26 | -69.613 | +0.37 | +7.69 | +11.37 |
| Br27 | -68.731 | -0.52 | +4.43 | +9.37 |
| Br28 | -69.345 | +0.10 | +6.56 | +8.67 |
| Br29 | -69.076 | -0.17 | +7.00 | +8.88 |
| Br30 | -68.799 | -0.45 | +4.96 | +9.58 |
| Br31 | -69.638 | +0.39 | +7.77 | +11.44 |
| Br32 | -69.260 | +0.01 | +3.78 | +8.69 |
| O1 | -123.655 | -0.05 | +19.18 | +35.25 |
| O2 | -123.780 | +0.07 | +27.67 | +37.06 |
| O3 | -123.713 | 0.00 | +23.57 | +36.26 |
| O4 | -123.684 | -0.02 | +23.56 | +36.16 |

The Madelung potentials are Ewald sums over point charges at the other nuclei. A higher one binds electrons more tightly, but it leaves out the atom's own charge and the shapes of its neighbours, so it need not follow small shifts. Their energy, E = ½ Σ qV, is -5.60 eV per atom with the Bader charges and -13.97 with the nominal ones.

### Ordering F1-20 (P1)

The cell has 52 atoms, and these vectors in Å, which fix the axes x, y and z and all fractional coordinates: a₁ = (9.2727, 0.0045, 0.0084); a₂ = (1.3178, 13.1863, -0.0080); a₃ = (0.4276, 4.4609, 12.4977). The density is that of r²SCAN+rVV10 in VASP at 600 eV, on a 2×2×2 mesh of k-points, and is tabulated on a grid of 160×240×240 points. A Hubbard U − J of 2.3 eV on the d shell of Cr is added, as calculated in VASP for this composition, chosen within the range tried to match HSE06's moment, and the structure is kept as it was relaxed, without a U and with the relaxation's own spins. The spins are parallel, as in the relaxation, which need not be the lowest order.

```
       N       E                     dE             d eps       ncg     rms          rms(c)
DAV:   1     0.630831865624E+04    0.63083E+04   -0.20679E+05  9990   0.167E+03
DAV:   2     0.435100873487E+03   -0.58732E+04   -0.55591E+04 13365   0.692E+02
DAV:   3    -0.695002653431E+03   -0.11301E+04   -0.10796E+04 17565   0.368E+02
DAV:   4    -0.839662020475E+03   -0.14466E+03   -0.13932E+03 18135   0.153E+02
DAV:   5    -0.855371757104E+03   -0.15710E+02   -0.15116E+02 18210   0.579E+01
DAV:   6    -0.858077901829E+03   -0.27061E+01   -0.26136E+01 18240   0.191E+01    0.500E+01
DAV:   7    -0.704308590764E+03    0.15377E+03   -0.13935E+02 16380   0.770E+01    0.230E+01
DAV:   8    -0.706795231813E+03   -0.24866E+01   -0.32394E+01 17640   0.256E+01    0.182E+01
DAV:   9    -0.707505384531E+03   -0.71015E+00   -0.55509E+00 17925   0.122E+01    0.121E+01
DAV:  10    -0.707710809962E+03   -0.20543E+00   -0.30601E+00 17475   0.107E+01    0.562E+00
DAV:  11    -0.708032910493E+03   -0.32210E+00   -0.13978E+00 17610   0.514E+00    0.234E+00
DAV:  12    -0.708049774959E+03   -0.16864E-01   -0.23961E-01 17280   0.305E+00    0.229E+00
DAV:  13    -0.708051085234E+03   -0.13103E-02   -0.35240E-02 18225   0.874E-01    0.286E+00
DAV:  14    -0.708044965383E+03    0.61199E-02   -0.75215E-02 16740   0.293E+00    0.165E+00
DAV:  15    -0.708051635622E+03   -0.66702E-02   -0.67651E-02 17835   0.921E-01    0.157E+00
DAV:  16    -0.708051408888E+03    0.22673E-03   -0.72956E-03 17640   0.403E-01    0.182E+00
DAV:  17    -0.708050811060E+03    0.59783E-03   -0.33736E-03 16950   0.329E-01    0.181E+00
DAV:  18    -0.708049593213E+03    0.12178E-02   -0.47060E-03 15735   0.586E-01    0.142E+00
DAV:  19    -0.708049045882E+03    0.54733E-03   -0.29794E-03 17250   0.230E-01    0.104E+00
DAV:  20    -0.708048679569E+03    0.36631E-03   -0.11928E-03 17055   0.143E-01    0.895E-01
DAV:  21    -0.708048679142E+03    0.42719E-06   -0.45788E-04 16515   0.756E-02    0.943E-01
DAV:  22    -0.708048766687E+03   -0.87545E-04   -0.17537E-04 12285   0.457E-02    0.108E+00
DAV:  23    -0.708048507081E+03    0.25961E-03   -0.15300E-04 12315   0.625E-02    0.866E-01
DAV:  24    -0.708048145061E+03    0.36202E-03   -0.14246E-04 10935   0.686E-02    0.574E-01
DAV:  25    -0.708047710441E+03    0.43462E-03   -0.22872E-04 14475   0.809E-02    0.251E-01
DAV:  26    -0.708047583137E+03    0.12730E-03   -0.11850E-04 12780   0.524E-02    0.185E-01
DAV:  27    -0.708047463361E+03    0.11978E-03   -0.49410E-05 10065   0.430E-02    0.115E-01
DAV:  28    -0.708047272930E+03    0.19043E-03   -0.97972E-05 12195   0.546E-02    0.708E-02
DAV:  29    -0.708047193604E+03    0.79326E-04   -0.58725E-05 10470   0.406E-02    0.114E-01
DAV:  30    -0.708047217275E+03   -0.23671E-04   -0.21028E-05  8295   0.346E-02    0.849E-02
DAV:  31    -0.708047274519E+03   -0.57244E-04   -0.10217E-05  7800   0.321E-02    0.349E-02
DAV:  32    -0.708047276381E+03   -0.18619E-05   -0.99413E-06  7800   0.290E-02
   1 F= -.70804728E+03 E0= -.70804728E+03  d E =-.644012E-20  mag=    12.0000
```

This is critic2's table, with the atoms in order of atomic number. Volumes are in bohr³, each of 0.14818 Å³. The last column has the valence electrons in each basin, and the columns cp, ncp and mult, which label the sites, aren't used. Nor are Pop and Lap, the sums of the whole density and its Laplacian, which the cusps spoil.

```
* Integrated atomic properties
# Integrable properties 1 to 4
# Id   cp   ncp   Name  Z   mult     Volume            Pop             Lap          electrons
  1    1    1      O    8   --   9.50021065E+01  9.28559577E+00 -1.53370857E-01  7.27590562E+00
  2    2    2      O    8   --   1.00563440E+02  9.43080602E+00 -1.36643861E-01  7.42548359E+00
  3    3    3      O    8   --   1.06540461E+02  9.63236293E+00  9.35132976E-01  7.57277413E+00
  4    4    4      O    8   --   1.00635867E+02  9.44387300E+00  1.34288273E-01  7.42649585E+00
  5    5    5      Al   13  --   3.37664464E+01  1.06151221E+01 -4.98098392E-01  6.39724116E-01
  6    6    6      Al   13  --   3.36600156E+01  1.07139143E+01 -6.42153587E-01  6.38531943E-01
  7    7    7      Al   13  --   3.37748027E+01  1.06415956E+01 -4.73190698E-01  6.39979339E-01
  8    8    8      Al   13  --   3.36792165E+01  1.05306181E+01 -5.19311933E-01  6.39718710E-01
  9    9    9      Cr   24  --   6.43266390E+01  2.20615088E+01 -2.74609210E-01  1.23880594E+01
  10   10   10     Cr   24  --   6.43264716E+01  2.17331743E+01 -1.65094806E-01  1.23834427E+01
  11   11   11     Cr   24  --   6.43226079E+01  2.21139518E+01 -5.69545096E-01  1.23881513E+01
  12   12   12     Cr   24  --   6.43560068E+01  2.21260492E+01 -3.53214304E-01  1.23950020E+01
  13   13   13     Ga   31  --   7.96621783E+01  2.87825482E+01  1.24654660E-01  1.14668843E+01
  14   14   14     Ga   31  --   7.93223001E+01  2.87020738E+01  5.64591584E-01  1.14656070E+01
  15   15   15     Ga   31  --   8.13820588E+01  3.04261653E+01 -1.60483900E+00  1.14684344E+01
  16   16   16     Ga   31  --   7.92892033E+01  2.85554398E+01 -2.55223600E-02  1.14649069E+01
  17   17   17     Br   35  --   2.52224734E+02  3.57983380E+01  1.98072761E-01  7.67220010E+00
  18   18   18     Br   35  --   2.91392446E+02  3.43687215E+01 -1.17304930E-01  7.70962719E+00
  19   19   19     Br   35  --   3.00187797E+02  3.61516368E+01 -5.22894757E-01  7.76112544E+00
  20   20   20     Br   35  --   2.44690917E+02  3.43964588E+01  1.79127048E+00  7.54406679E+00
  21   21   21     Br   35  --   2.79023653E+02  3.47930239E+01 -3.49740179E+00  7.47041893E+00
  22   22   22     Br   35  --   2.52155960E+02  3.44702617E+01  2.20134559E+00  7.67452954E+00
  23   23   23     Br   35  --   2.44199505E+02  3.55750009E+01 -5.52310417E-01  7.53925458E+00
  24   24   24     Br   35  --   2.99768136E+02  5.07748455E+01  5.48183735E+00  7.76140889E+00
  25   25   25     Br   35  --   2.64426478E+02  3.57940565E+01 -4.32293769E+00  7.44947259E+00
  26   26   26     Br   35  --   2.48983974E+02  3.44625074E+01  7.80646215E-01  7.48516572E+00
  27   27   27     Br   35  --   2.38449178E+02  3.88747354E+01 -5.68535866E+00  7.50695830E+00
  28   28   28     Br   35  --   2.66416724E+02  3.39979484E+01  8.27463962E-02  7.44973535E+00
  29   29   29     Br   35  --   2.94415688E+02  3.44265320E+01  8.13525338E-01  7.45770281E+00
  30   30   30     Br   35  --   2.39299822E+02  3.46182214E+01  2.35721934E+00  7.50761212E+00
  31   31   31     Br   35  --   2.48960937E+02  3.42734123E+01  3.49589074E-01  7.48890508E+00
  32   32   32     Br   35  --   3.04869359E+02  3.48590394E+01  1.89436935E+00  7.71571688E+00
  33   33   33     Br   35  --   2.43548557E+02  3.49356561E+01  1.89517881E+00  7.50535269E+00
  34   34   34     Br   35  --   2.90914438E+02  3.45709545E+01  2.96472439E-01  7.70968043E+00
  35   35   35     Br   35  --   2.99455163E+02  3.81325024E+01 -1.02588940E+00  7.76153649E+00
  36   36   36     Br   35  --   2.43941569E+02  3.76879573E+01 -2.25452400E+00  7.53534452E+00
  37   37   37     Br   35  --   2.91356721E+02  3.50210346E+01  1.61035714E-01  7.71242941E+00
  38   38   38     Br   35  --   2.52965075E+02  3.61481322E+01 -2.56323206E-01  7.67357887E+00
  39   39   39     Br   35  --   2.45276196E+02  3.43647533E+01  3.09992540E+00  7.54007827E+00
  40   40   40     Br   35  --   2.84810478E+02  3.41627889E+01 -1.93007392E-01  7.47758112E+00
  41   41   41     Br   35  --   2.65605655E+02  3.40082022E+01  2.16076095E-02  7.45155933E+00
  42   42   42     Br   35  --   2.47898614E+02  3.41596038E+01  6.44103976E-01  7.48492913E+00
  43   43   43     Br   35  --   2.39175337E+02  3.41386566E+01  7.56888601E-01  7.50843052E+00
  44   44   44     Br   35  --   2.77427352E+02  3.51311370E+01  9.43834879E-01  7.69452385E+00
  45   45   45     Br   35  --   2.93998271E+02  3.47557350E+01 -1.38796378E-01  7.45845787E+00
  46   46   46     Br   35  --   2.37806781E+02  3.63722286E+01 -2.28247806E+00  7.50555214E+00
  47   47   47     Br   35  --   2.56182412E+02  4.10290462E+01  1.66194907E+00  7.66442020E+00
  48   48   48     Br   35  --   2.93318135E+02  3.41777517E+01  6.58326144E-01  7.46057384E+00
  49   49   49     Ag   47  --   1.67146731E+02  5.38183221E+01 -8.16047098E-01  1.84957892E+01
  50   50   50     Ag   47  --   1.66428807E+02  4.48904067E+01 -2.90180826E-01  1.84964745E+01
  51   51   51     Ag   47  --   1.66031822E+02  4.49126818E+01 -3.78174658E-01  1.84946689E+01
  52   52   52     Ag   47  --   1.66655337E+02  4.49299386E+01 -9.93886594E-02  1.84960351E+01
------------------------------------------------------------------------------------------------
  Sum                            1.03140186E+04  1.61977703E+03 -5.39371464E-11  4.43999998E+02
```

critic2 took 32.3 s, reading the grids included, with 16 threads (Intel(R) Xeon(R) Processor).

The basins hold 444.000 of the cell's 444 valence electrons, and fill 1528.38 of its 1528.38 Å³. An atom's charge is the valence count that the calculation gives it, less the electrons N in its basin. Its radius is that of a sphere of the basin's volume.

The moments are sums of VASP's spin density in soft-edged spheres round the atoms, as large as can be without overlapping (radii Cr 0.88 Å). They miss the spin between the spheres, so they can lie below VASP's projected moments.

| Site | Atoms | Fractional position | Valence | N | Charge (e) | Volume (Å³) | Radius (Å) | Moment in a sphere (μB) |
| --- | --- | --- | --- | --- | --- | --- | --- | --- |
| Al1 | 1 | 0.346 0.538 0.821 | 3 | 0.640 | +2.360 | 5.00 | 1.06 | 0.00 |
| Al2 | 1 | 0.655 0.460 0.179 | 3 | 0.638 | +2.361 | 4.99 | 1.06 | 0.00 |
| Al3 | 1 | 0.844 0.040 0.822 | 3 | 0.640 | +2.360 | 5.00 | 1.06 | 0.00 |
| Al4 | 1 | 0.454 0.250 0.251 | 3 | 0.640 | +2.360 | 4.99 | 1.06 | 0.00 |
| Cr1 | 1 | 0.895 0.177 0.592 | 14 | 12.388 | +1.612 | 9.53 | 1.32 | +2.50 |
| Cr2 | 1 | 0.104 0.823 0.409 | 14 | 12.383 | +1.617 | 9.53 | 1.32 | +2.50 |
| Cr3 | 1 | 0.396 0.678 0.592 | 14 | 12.388 | +1.612 | 9.53 | 1.32 | +2.50 |
| Cr4 | 1 | 0.605 0.323 0.409 | 14 | 12.395 | +1.605 | 9.54 | 1.32 | +2.51 |
| Ga1 | 1 | 0.949 0.748 0.249 | 13 | 11.467 | +1.533 | 11.80 | 1.41 | 0.00 |
| Ga2 | 1 | 0.052 0.253 0.750 | 13 | 11.466 | +1.534 | 11.75 | 1.41 | 0.00 |
| Ga3 | 1 | 0.158 0.967 0.175 | 13 | 11.468 | +1.532 | 12.06 | 1.42 | 0.00 |
| Ga4 | 1 | 0.552 0.752 0.751 | 13 | 11.465 | +1.535 | 11.75 | 1.41 | 0.00 |
| Ag1 | 1 | 0.275 0.516 0.234 | 19 | 18.496 | +0.504 | 24.77 | 1.81 | 0.00 |
| Ag2 | 1 | 0.722 0.483 0.765 | 19 | 18.497 | +0.503 | 24.66 | 1.81 | 0.00 |
| Ag3 | 1 | 0.777 0.015 0.235 | 19 | 18.495 | +0.505 | 24.60 | 1.80 | 0.00 |
| Ag4 | 1 | 0.221 0.982 0.766 | 19 | 18.496 | +0.504 | 24.70 | 1.81 | 0.00 |
| Br1 | 1 | 0.729 0.495 0.333 | 7 | 7.672 | -0.672 | 37.38 | 2.07 | -0.02 |
| Br2 | 1 | 0.009 0.900 0.914 | 7 | 7.710 | -0.710 | 43.18 | 2.18 | 0.00 |
| Br3 | 1 | 0.157 0.575 0.918 | 7 | 7.761 | -0.761 | 44.48 | 2.20 | 0.00 |
| Br4 | 1 | 0.155 0.782 0.603 | 7 | 7.544 | -0.544 | 36.26 | 2.05 | -0.02 |
| Br5 | 1 | 0.986 0.106 0.086 | 7 | 7.470 | -0.470 | 41.35 | 2.15 | 0.00 |
| Br6 | 1 | 0.273 0.503 0.666 | 7 | 7.675 | -0.675 | 37.37 | 2.07 | -0.02 |
| Br7 | 1 | 0.844 0.216 0.399 | 7 | 7.539 | -0.539 | 36.19 | 2.05 | -0.03 |
| Br8 | 1 | 0.844 0.421 0.083 | 7 | 7.761 | -0.761 | 44.42 | 2.20 | 0.00 |
| Br9 | 1 | 0.960 0.358 0.850 | 7 | 7.449 | -0.449 | 39.18 | 2.11 | 0.00 |
| Br10 | 1 | 0.023 0.347 0.561 | 7 | 7.485 | -0.485 | 36.90 | 2.07 | -0.02 |
| Br11 | 1 | 0.375 0.424 0.429 | 7 | 7.507 | -0.507 | 35.33 | 2.04 | -0.02 |
| Br12 | 1 | 0.040 0.643 0.148 | 7 | 7.450 | -0.450 | 39.48 | 2.11 | 0.00 |
| Br13 | 1 | 0.783 0.677 0.804 | 7 | 7.458 | -0.458 | 43.63 | 2.18 | 0.00 |
| Br14 | 1 | 0.627 0.578 0.570 | 7 | 7.508 | -0.508 | 35.46 | 2.04 | -0.02 |
| Br15 | 1 | 0.979 0.652 0.438 | 7 | 7.489 | -0.489 | 36.89 | 2.07 | -0.02 |
| Br16 | 1 | 0.223 0.321 0.198 | 7 | 7.716 | -0.716 | 45.18 | 2.21 | 0.00 |
| Br17 | 1 | 0.226 0.997 0.337 | 7 | 7.505 | -0.505 | 36.09 | 2.05 | -0.02 |
| Br18 | 1 | 0.510 0.398 0.912 | 7 | 7.710 | -0.710 | 43.11 | 2.18 | 0.00 |
| Br19 | 1 | 0.656 0.079 0.918 | 7 | 7.761 | -0.761 | 44.37 | 2.20 | 0.00 |
| Br20 | 1 | 0.655 0.283 0.601 | 7 | 7.535 | -0.535 | 36.15 | 2.05 | -0.03 |
| Br21 | 1 | 0.491 0.600 0.088 | 7 | 7.712 | -0.712 | 43.17 | 2.18 | 0.00 |
| Br22 | 1 | 0.771 0.004 0.667 | 7 | 7.674 | -0.674 | 37.49 | 2.08 | -0.02 |
| Br23 | 1 | 0.345 0.719 0.398 | 7 | 7.540 | -0.540 | 36.35 | 2.05 | -0.02 |
| Br24 | 1 | 0.348 0.923 0.081 | 7 | 7.478 | -0.478 | 42.20 | 2.16 | 0.00 |
| Br25 | 1 | 0.459 0.856 0.852 | 7 | 7.452 | -0.452 | 39.36 | 2.11 | 0.00 |
| Br26 | 1 | 0.522 0.848 0.563 | 7 | 7.485 | -0.485 | 36.73 | 2.06 | -0.02 |
| Br27 | 1 | 0.872 0.922 0.431 | 7 | 7.508 | -0.508 | 35.44 | 2.04 | -0.02 |
| Br28 | 1 | 0.539 0.143 0.153 | 7 | 7.694 | -0.694 | 41.11 | 2.14 | 0.00 |
| Br29 | 1 | 0.283 0.176 0.803 | 7 | 7.458 | -0.458 | 43.57 | 2.18 | 0.00 |
| Br30 | 1 | 0.125 0.076 0.571 | 7 | 7.506 | -0.506 | 35.24 | 2.03 | -0.02 |
| Br31 | 1 | 0.476 0.154 0.437 | 7 | 7.664 | -0.664 | 37.96 | 2.08 | -0.02 |
| Br32 | 1 | 0.716 0.822 0.197 | 7 | 7.461 | -0.461 | 43.47 | 2.18 | 0.00 |
| O1 | 1 | 0.068 0.848 0.258 | 6 | 7.276 | -1.276 | 14.08 | 1.50 | 0.00 |
| O2 | 1 | 0.930 0.152 0.744 | 6 | 7.426 | -1.426 | 14.90 | 1.53 | 0.00 |
| O3 | 1 | 0.568 0.346 0.255 | 6 | 7.573 | -1.573 | 15.79 | 1.56 | 0.00 |
| O4 | 1 | 0.431 0.651 0.744 | 6 | 7.426 | -1.426 | 14.91 | 1.53 | 0.00 |

For an error bar the charges were found again in r²SCAN+U with lighter settings: 500 eV, a 1×1×1 mesh, a grid of 128×192×192 points and no rVV10.

```
* Integrated atomic properties
# Integrable properties 1 to 4
# Id   cp   ncp   Name  Z   mult     Volume            Pop             Lap          electrons
  1    1    1      O    8   --   9.50035824E+01  9.23742243E+00  1.85111433E-01  7.27304161E+00
  2    2    2      O    8   --   1.00552304E+02  9.49824954E+00  5.28136544E-01  7.42259532E+00
  3    3    3      O    8   --   1.06522792E+02  9.57326982E+00  8.29592238E-01  7.57007500E+00
  4    4    4      O    8   --   1.00624005E+02  9.51020709E+00  9.55646546E-01  7.42358189E+00
  5    5    5      Al   13  --   3.40165356E+01  1.04652352E+01  7.60636410E-01  6.44709717E-01
  6    6    6      Al   13  --   3.39120209E+01  1.05484248E+01  2.49206803E-01  6.43563604E-01
  7    7    7      Al   13  --   3.40266090E+01  1.05948268E+01  4.38771761E-01  6.44996126E-01
  8    8    8      Al   13  --   3.39587496E+01  1.09194055E+01 -6.00880571E-01  6.44543966E-01
  9    9    9      Cr   24  --   6.42275060E+01  2.13619121E+01 -5.04612991E-01  1.23852456E+01
  10   10   10     Cr   24  --   6.42279276E+01  2.15323120E+01 -2.03796265E-01  1.23807617E+01
  11   11   11     Cr   24  --   6.42231569E+01  2.14567177E+01 -5.78239903E-01  1.23853135E+01
  12   12   12     Cr   24  --   6.42565186E+01  2.14074413E+01 -6.17295065E-01  1.23919540E+01
  13   13   13     Ga   31  --   7.97932066E+01  2.79895143E+01 -5.96535269E-01  1.14709505E+01
  14   14   14     Ga   31  --   7.94580679E+01  2.81592674E+01 -8.36497718E-02  1.14698393E+01
  15   15   15     Ga   31  --   8.14237137E+01  2.81407110E+01 -1.73487587E-01  1.14726095E+01
  16   16   16     Ga   31  --   7.94227493E+01  2.80816736E+01 -5.23501516E-01  1.14691105E+01
  17   17   17     Br   35  --   2.52258622E+02  3.55031856E+01  7.78187710E-03  7.67256010E+00
  18   18   18     Br   35  --   2.91258960E+02  3.45809570E+01  3.50166220E-01  7.70932981E+00
  19   19   19     Br   35  --   3.00031199E+02  3.44896753E+01 -6.80547386E-01  7.75964665E+00
  20   20   20     Br   35  --   2.44749249E+02  3.72344479E+01  8.79110565E-01  7.54605430E+00
  21   21   21     Br   35  --   2.78955378E+02  3.41988919E+01 -2.53134479E+00  7.46999452E+00
  22   22   22     Br   35  --   2.52173363E+02  3.45424737E+01 -2.40294363E+00  7.67491335E+00
  23   23   23     Br   35  --   2.44262424E+02  3.41895973E+01  1.22964899E-01  7.54124725E+00
  24   24   24     Br   35  --   2.99633754E+02  4.49790882E+01  8.22348396E-02  7.75992599E+00
  25   25   25     Br   35  --   2.64250778E+02  4.00710008E+01  6.24103812E-01  7.44930292E+00
  26   26   26     Br   35  --   2.49048112E+02  3.41325270E+01  1.30260335E+00  7.48558063E+00
  27   27   27     Br   35  --   2.38417922E+02  3.42978999E+01  1.17418240E+00  7.50828748E+00
  28   28   28     Br   35  --   2.66257464E+02  3.42900710E+01  6.76767777E-01  7.44966738E+00
  29   29   29     Br   35  --   2.94675272E+02  3.46868410E+01  9.30203009E-01  7.45553505E+00
  30   30   30     Br   35  --   2.39281599E+02  3.43005932E+01  8.40677019E-01  7.50904122E+00
  31   31   31     Br   35  --   2.49010364E+02  3.69050227E+01 -1.71515354E-01  7.48920946E+00
  32   32   32     Br   35  --   3.05091690E+02  3.41930767E+01  4.69595500E+00  7.71360629E+00
  33   33   33     Br   35  --   2.43554615E+02  3.42767641E+01  2.95985630E-02  7.50597188E+00
  34   34   34     Br   35  --   2.90801623E+02  3.42457671E+01  1.02457188E+00  7.70945484E+00
  35   35   35     Br   35  --   2.99309812E+02  3.97779400E+01  9.27959080E-01  7.76024249E+00
  36   36   36     Br   35  --   2.43999321E+02  3.40932486E+01  4.58819843E-02  7.53722176E+00
  37   37   37     Br   35  --   2.91222179E+02  3.79257369E+01 -1.88717468E+00  7.71205200E+00
  38   38   38     Br   35  --   2.52992360E+02  3.45101964E+01 -6.77986370E-01  7.67396404E+00
  39   39   39     Br   35  --   2.45331134E+02  3.43972788E+01 -6.73252242E-03  7.54203515E+00
  40   40   40     Br   35  --   2.84713916E+02  3.39541335E+01 -9.46957940E-01  7.47603798E+00
  41   41   41     Br   35  --   2.65443161E+02  3.40072266E+01  8.56301211E-01  7.45145207E+00
  42   42   42     Br   35  --   2.47957218E+02  3.69036848E+01 -2.17623949E-01  7.48535827E+00
  43   43   43     Br   35  --   2.39158448E+02  3.43591230E+01  1.15501253E+00  7.50993647E+00
  44   44   44     Br   35  --   2.77238431E+02  3.43525418E+01 -5.25195382E-01  7.69446916E+00
  45   45   45     Br   35  --   2.94277701E+02  3.68896727E+01  2.04685972E+00  7.45634659E+00
  46   46   46     Br   35  --   2.37777970E+02  3.41700131E+01 -5.62437588E-01  7.50696126E+00
  47   47   47     Br   35  --   2.56210396E+02  3.47313562E+01  1.21357446E-01  7.66441552E+00
  48   48   48     Br   35  --   2.93591197E+02  3.45401930E+01 -5.08659281E-02  7.45872049E+00
  49   49   49     Ag   47  --   1.66963694E+02  4.97887220E+01 -3.49188769E+00  1.84921644E+01
  50   50   50     Ag   47  --   1.66213032E+02  4.48052591E+01 -1.37721608E+00  1.84928605E+01
  51   51   51     Ag   47  --   1.65820747E+02  4.48038270E+01 -1.99106514E-01  1.84911631E+01
  52   52   52     Ag   47  --   1.66436031E+02  4.47387954E+01 -2.22986016E+00  1.84923825E+01
------------------------------------------------------------------------------------------------
  Sum                            1.03140186E+04  1.59834342E+03  8.86446472E-12  4.44000005E+02
```

critic2 took 13.1 s, reading the grids included, with 16 threads (AMD EPYC).

Then they were found with those settings in the hybrid HSE06, with no U.

```
       N       E                     dE             d eps       ncg     rms          rms(c)
DAV:   1    -0.244032703158E+03   -0.24403E+03   -0.54554E+00  2070   0.240E+01    0.126E+01
DAV:   2    -0.244211668600E+03   -0.17897E+00   -0.15837E+00  1560   0.346E+00    0.105E+01
DAV:   3    -0.244210647870E+03    0.10207E-02   -0.12325E-01  2010   0.208E+00    0.868E+00
DAV:   4    -0.244203642886E+03    0.70050E-02   -0.26519E-02  2070   0.981E-01    0.669E+00
DAV:   5    -0.244202801926E+03    0.84096E-03   -0.87375E-03  1680   0.533E-01    0.502E+00
DAV:   6    -0.244203199520E+03   -0.39759E-03   -0.37990E-03  1050   0.301E-01    0.375E+00
DAV:   7    -0.244203545235E+03   -0.34572E-03   -0.11003E-03   840   0.247E-01    0.281E+00
DAV:   8    -0.244203801521E+03   -0.25629E-03   -0.81417E-04   720   0.214E-01    0.211E+00
DAV:   9    -0.244203996549E+03   -0.19503E-03   -0.67325E-04   720   0.222E-01    0.158E+00
DAV:  10    -0.244204144997E+03   -0.14845E-03   -0.62624E-04   720   0.216E-01    0.118E+00
DAV:  11    -0.244204262379E+03   -0.11738E-03   -0.54824E-04   720   0.205E-01    0.885E-01
DAV:  12    -0.244204376159E+03   -0.11378E-03   -0.69663E-04   780   0.195E-01    0.673E-01
DAV:  13    -0.244204448620E+03   -0.72461E-04   -0.35427E-04   720   0.168E-01    0.504E-01
DAV:  14    -0.244204503243E+03   -0.54623E-04   -0.30229E-04   720   0.150E-01
   1 F= -.24420450E+03 E0= -.24420450E+03  d E =-.119054E-19  mag=    12.0000
```

```
* Integrated atomic properties
# Integrable properties 1 to 4
# Id   cp   ncp   Name  Z   mult     Volume            Pop             Lap          electrons
  1    1    1      O    8   --   9.51349038E+01  9.24647876E+00  1.84887618E-01  7.28193042E+00
  2    2    2      O    8   --   1.00453836E+02  9.50068880E+00  4.23985649E-01  7.42501989E+00
  3    3    3      O    8   --   1.06175799E+02  9.56904961E+00  8.70769079E-01  7.56587124E+00
  4    4    4      O    8   --   1.00525282E+02  9.51269536E+00  7.68888849E-01  7.42604463E+00
  5    5    5      Al   13  --   3.46251046E+01  1.04845726E+01  7.80269942E-01  6.63520207E-01
  6    6    6      Al   13  --   3.45245534E+01  1.05678152E+01  2.46626009E-01  6.62406175E-01
  7    7    7      Al   13  --   3.46362505E+01  1.06141465E+01  4.50544115E-01  6.63799456E-01
  8    8    8      Al   13  --   3.45416851E+01  1.09383524E+01 -6.08435089E-01  6.62931976E-01
  9    9    9      Cr   24  --   6.53009722E+01  2.13954884E+01 -4.72491487E-01  1.24184582E+01
  10   10   10     Cr   24  --   6.52840501E+01  2.15653606E+01 -2.99999853E-01  1.24135000E+01
  11   11   11     Cr   24  --   6.52963369E+01  2.14902610E+01 -5.00493796E-01  1.24185459E+01
  12   12   12     Cr   24  --   6.53483107E+01  2.14413682E+01 -5.76185258E-01  1.24257599E+01
  13   13   13     Ga   31  --   7.86088252E+01  2.79602959E+01 -5.92153366E-01  1.14423064E+01
  14   14   14     Ga   31  --   7.83029990E+01  2.81303922E+01 -9.41067928E-02  1.14415162E+01
  15   15   15     Ga   31  --   8.01717121E+01  2.81129418E+01 -1.15166619E-01  1.14454186E+01
  16   16   16     Ga   31  --   7.82651884E+01  2.80527654E+01 -4.93559385E-01  1.14407469E+01
  17   17   17     Br   35  --   2.51956468E+02  3.54924560E+01 -1.16535810E-01  7.66159302E+00
  18   18   18     Br   35  --   2.91384060E+02  3.45754887E+01  5.15689220E-01  7.70418020E+00
  19   19   19     Br   35  --   2.99722929E+02  3.44847570E+01 -3.16495473E-01  7.75477893E+00
  20   20   20     Br   35  --   2.44564071E+02  3.72218572E+01  1.04287722E+00  7.53326155E+00
  21   21   21     Br   35  --   2.79693321E+02  3.42063713E+01 -2.42745803E+00  7.47782575E+00
  22   22   22     Br   35  --   2.51876590E+02  3.45319836E+01 -2.37207824E+00  7.66427647E+00
  23   23   23     Br   35  --   2.44072442E+02  3.41766194E+01  1.73330348E-01  7.52793239E+00
  24   24   24     Br   35  --   2.99318817E+02  4.49737864E+01  3.88665059E-01  7.75466969E+00
  25   25   25     Br   35  --   2.64810041E+02  4.00780021E+01  2.38187235E-01  7.45647858E+00
  26   26   26     Br   35  --   2.49384157E+02  3.41331846E+01  1.18111876E+00  7.48619754E+00
  27   27   27     Br   35  --   2.38148140E+02  3.42883726E+01  1.11394970E+00  7.49835607E+00
  28   28   28     Br   35  --   2.66839403E+02  3.42972942E+01  6.31936386E-01  7.45711468E+00
  29   29   29     Br   35  --   2.95501403E+02  3.46953998E+01  7.32632399E-01  7.46426513E+00
  30   30   30     Br   35  --   2.39036036E+02  3.42916619E+01  7.78672651E-01  7.49983595E+00
  31   31   31     Br   35  --   2.49364274E+02  3.69061191E+01 -1.82911168E-01  7.49031018E+00
  32   32   32     Br   35  --   3.05314918E+02  3.41877708E+01  4.21589382E+00  7.70838939E+00
  33   33   33     Br   35  --   2.43692680E+02  3.42767607E+01 -9.45696168E-03  7.50588879E+00
  34   34   34     Br   35  --   2.90934969E+02  3.42399211E+01  9.99487213E-01  7.70373647E+00
  35   35   35     Br   35  --   2.98986722E+02  3.97727970E+01  1.10847272E+00  7.75525075E+00
  36   36   36     Br   35  --   2.43785006E+02  3.40799891E+01  4.81088592E-02  7.52364243E+00
  37   37   37     Br   35  --   2.91343854E+02  3.79199369E+01 -1.68134613E+00  7.70639628E+00
  38   38   38     Br   35  --   2.52702443E+02  3.44995364E+01 -6.88719247E-01  7.66320547E+00
  39   39   39     Br   35  --   2.45133634E+02  3.43846302E+01 -8.13209954E-02  7.52920500E+00
  40   40   40     Br   35  --   2.85150055E+02  3.39638820E+01 -1.02913278E+00  7.48611755E+00
  41   41   41     Br   35  --   2.66007390E+02  3.40141719E+01  7.67490861E-01  7.45858021E+00
  42   42   42     Br   35  --   2.48296360E+02  3.69044777E+01 -2.35697364E-01  7.48610956E+00
  43   43   43     Br   35  --   2.38906693E+02  3.43502239E+01  1.08617973E+00  7.50085824E+00
  44   44   44     Br   35  --   2.77220193E+02  3.43463335E+01 -6.30592071E-01  7.68839062E+00
  45   45   45     Br   35  --   2.95081724E+02  3.68981784E+01  1.92258559E+00  7.46507013E+00
  46   46   46     Br   35  --   2.37514394E+02  3.41607731E+01 -4.96523713E-01  7.49743712E+00
  47   47   47     Br   35  --   2.56106835E+02  3.47207001E+01  9.14349290E-02  7.65361119E+00
  48   48   48     Br   35  --   2.94370641E+02  3.45485131E+01 -2.48388287E-01  7.46734086E+00
  49   49   49     Ag   47  --   1.65754133E+02  4.97894341E+01 -3.04862662E+00  1.84931805E+01
  50   50   50     Ag   47  --   1.65011539E+02  4.48059069E+01 -1.17334957E+00  1.84937727E+01
  51   51   51     Ag   47  --   1.64609838E+02  4.48039840E+01 -7.10711493E-02  1.84916014E+01
  52   52   52     Ag   47  --   1.65226603E+02  4.47394726E+01 -2.20038872E+00  1.84933680E+01
------------------------------------------------------------------------------------------------
  Sum                            1.03140186E+04  1.59834342E+03 -1.23736577E-11  4.44000005E+02
```

The error bar is the root of the sum of the squares of the two changes in each element's mean. It covers the settings and the choice between these two functionals, and not the choice of how to divide space.

| Element | First run (e) | Lighter settings (e) | HSE06 (e) | ± |
| --- | --- | --- | --- | --- |
| Al | +2.361 | +2.356 | +2.337 | 0.019 |
| Cr | +1.611 | +1.614 | +1.581 | 0.033 |
| Ga | +1.534 | +1.529 | +1.558 | 0.028 |
| Ag | +0.504 | +0.508 | +0.507 | 0.004 |
| Br | -0.573 | -0.573 | -0.570 | 0.003 |
| O | -1.425 | -1.422 | -1.425 | 0.004 |

Hirshfeld's rule divides space otherwise. It shares the density at each point among the atoms in proportion to their free, neutral densities, and usually gives smaller charges. Here it was applied to the smooth valence density of the first run.

```
* Integrated atomic properties
# Integrable properties 1 to 4
# Id   cp   ncp   Name  Z   mult     Volume            Pop             Lap          electrons
  1    1    1      O    8   --   5.79341810E+01  8.38993766E+00 -2.13798522E+00  6.37445221E+00
  2    2    2      O    8   --   5.72002268E+01  8.37943963E+00 -2.46272682E+00  6.36194128E+00
  3    3    3      O    8   --   5.65835102E+01  8.42765145E+00 -2.78211383E+00  6.34956364E+00
  4    4    4      O    8   --   5.71953957E+01  8.39167880E+00 -2.46437060E+00  6.36209203E+00
  5    5    5      Al   13  --   1.78000957E+02  1.26962890E+01  3.39633468E+00  2.72295364E+00
  6    6    6      Al   13  --   1.76963266E+02  1.27901153E+01  3.43436021E+00  2.71574591E+00
  7    7    7      Al   13  --   1.78369051E+02  1.27234594E+01  3.40999153E+00  2.72390920E+00
  8    8    8      Al   13  --   1.70182162E+02  1.26005635E+01  3.39172628E+00  2.71117486E+00
  9    9    9      Cr   24  --   1.32187156E+02  2.32581416E+01  1.87011562E+00  1.35427596E+01
  10   10   10     Cr   24  --   1.32750428E+02  2.29420437E+01  1.93333692E+00  1.35530546E+01
  11   11   11     Cr   24  --   1.32071351E+02  2.33112516E+01  1.85305711E+00  1.35434995E+01
  12   12   12     Cr   24  --   1.31549215E+02  2.33097446E+01  1.80632120E+00  1.35338360E+01
  13   13   13     Ga   31  --   1.71686146E+02  2.99882984E+01  1.86509864E+00  1.26581089E+01
  14   14   14     Ga   31  --   1.70405855E+02  2.99025924E+01  1.84061604E+00  1.26506415E+01
  15   15   15     Ga   31  --   1.78439128E+02  3.16323208E+01  1.83803411E+00  1.26596597E+01
  16   16   16     Ga   31  --   1.70392855E+02  2.97561658E+01  1.83575606E+00  1.26501625E+01
  17   17   17     Br   35  --   2.13567705E+02  3.51861525E+01 -8.63338569E-01  7.07080159E+00
  18   18   18     Br   35  --   2.39728281E+02  3.37564293E+01 -8.03977015E-01  7.10411758E+00
  19   19   19     Br   35  --   2.47640590E+02  3.55456569E+01 -8.21117578E-01  7.15912986E+00
  20   20   20     Br   35  --   2.16485247E+02  3.39763551E+01 -5.97786935E-01  7.13914782E+00
  21   21   21     Br   35  --   2.40318848E+02  3.44127860E+01 -4.46348960E-01  7.09917269E+00
  22   22   22     Br   35  --   2.13274710E+02  3.38599591E+01 -8.58084427E-01  7.07488325E+00
  23   23   23     Br   35  --   2.16049281E+02  3.51526571E+01 -6.07253141E-01  7.13220051E+00
  24   24   24     Br   35  --   2.47531920E+02  5.01675537E+01 -8.86995692E-01  7.15811124E+00
  25   25   25     Br   35  --   2.28050678E+02  3.54237867E+01 -3.95641001E-01  7.08887332E+00
  26   26   26     Br   35  --   2.22065845E+02  3.40389439E+01 -5.44649208E-01  7.07371559E+00
  27   27   27     Br   35  --   2.11358920E+02  3.85336318E+01 -4.15486076E-01  7.17826911E+00
  28   28   28     Br   35  --   2.29927264E+02  3.36287250E+01 -3.86869965E-01  7.09018425E+00
  29   29   29     Br   35  --   2.56795056E+02  3.40655188E+01 -4.08970080E-01  7.10507097E+00
  30   30   30     Br   35  --   2.12345461E+02  3.42811766E+01 -3.86670014E-01  7.18297612E+00
  31   31   31     Br   35  --   2.21847717E+02  3.38511693E+01 -5.45710256E-01  7.07863612E+00
  32   32   32     Br   35  --   2.54184754E+02  3.42486265E+01 -7.85891675E-01  7.11128785E+00
  33   33   33     Br   35  --   2.13327780E+02  3.45026534E+01 -5.86401567E-01  7.08445054E+00
  34   34   34     Br   35  --   2.38900441E+02  3.39558551E+01 -8.12447423E-01  7.10132857E+00
  35   35   35     Br   35  --   2.47250308E+02  3.75266221E+01 -8.28293318E-01  7.15964314E+00
  36   36   36     Br   35  --   2.16224489E+02  3.72691166E+01 -6.06087573E-01  7.13188873E+00
  37   37   37     Br   35  --   2.39358888E+02  3.44055300E+01 -8.17607704E-01  7.10361136E+00
  38   38   38     Br   35  --   2.13851348E+02  3.55373830E+01 -8.65978281E-01  7.07349811E+00
  39   39   39     Br   35  --   2.17682193E+02  3.39497154E+01 -5.80234845E-01  7.14031912E+00
  40   40   40     Br   35  --   2.48538489E+02  3.38254642E+01 -3.96789236E-01  7.14736050E+00
  41   41   41     Br   35  --   2.28852905E+02  3.36376479E+01 -3.92086328E-01  7.09065753E+00
  42   42   42     Br   35  --   2.21234959E+02  3.37359142E+01 -5.42908714E-01  7.07336144E+00
  43   43   43     Br   35  --   2.12191807E+02  3.38037913E+01 -3.79439002E-01  7.18596826E+00
  44   44   44     Br   35  --   2.27639301E+02  3.45238606E+01 -7.64843534E-01  7.09433975E+00
  45   45   45     Br   35  --   2.56194571E+02  3.43948569E+01 -4.10174006E-01  7.10597202E+00
  46   46   46     Br   35  --   2.10987403E+02  3.60348265E+01 -3.92567199E-01  7.18061957E+00
  47   47   47     Br   35  --   2.20551382E+02  4.04174665E+01 -8.65817549E-01  7.06339796E+00
  48   48   48     Br   35  --   2.55675623E+02  3.38171928E+01 -4.06382524E-01  7.10841466E+00
  49   49   49     Ag   47  --   2.06244941E+02  5.41296780E+01  1.79149825E-01  1.87951469E+01
  50   50   50     Ag   47  --   2.05329252E+02  4.52047568E+01  1.91355022E-01  1.87990841E+01
  51   51   51     Ag   47  --   2.05041436E+02  4.52310597E+01  2.12105514E-01  1.88016349E+01
  52   52   52     Ag   47  --   2.05857904E+02  4.52448157E+01  1.92687098E-01  1.87991678E+01
------------------------------------------------------------------------------------------------
  Sum                            1.03140186E+04  1.61977703E+03 -2.94884311E-09  4.43999998E+02
```

critic2 took 45.5 s, reading the grids included, with 16 threads (Intel(R) Xeon(R) Processor).

| Element | Valence | Mean N | Hirshfeld charge (e) | Bader charge (e) |
| --- | --- | --- | --- | --- |
| Al | 3 | 2.718 | +0.282 | +2.361 |
| Cr | 14 | 13.543 | +0.457 | +1.611 |
| Ga | 13 | 12.655 | +0.345 | +1.534 |
| Ag | 19 | 18.799 | +0.201 | +0.504 |
| Br | 7 | 7.115 | -0.115 | -0.573 |
| O | 6 | 6.362 | -0.362 | -1.425 |

The nominal charges are oxidation states that were assumed with the composition, and not calculated, so they need not be this structure's. Against them the mean Bader charges are Al +2.36 for +3 (79%), Cr +1.61 for +3 (54%), Ga +1.53 for +3 (51%), Ag +0.50 for +1 (50%), Br -0.57 for -1 (57%) and O -1.43 for -2 (71%).

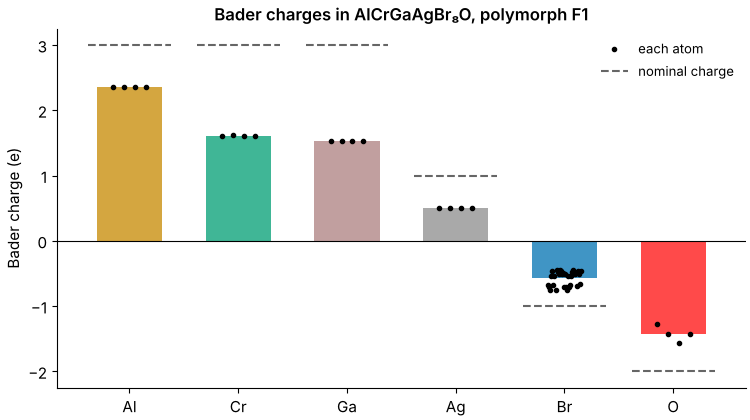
Ordering F1-20 (P1). The Bader charge of each atom (dots) and each element's mean (bars), with the assumed nominal charges (dashed).

Neighbours are pairs with no third atom in the sphere that they span, and within 1.2 times either atom's nearest distance, with each distance scaled by the two covalent radii. A contact with under a fifth of the density of the densest one between the same elements is left out, as is one whose line dips twice. Along each pair's straight line the density of all electrons was interpolated, and its least value found. That lies close to the bond critical point of an unbent bond. It is low where closed shells touch, and higher where electrons are shared. Its place divides the distance into two radii.

| Pair | Distance (Å) | In the cell | Least density (e/Å³) | First radius (Å) | Second radius (Å) |
| --- | --- | --- | --- | --- | --- |
| Ga1–O1 | 1.844 | 1 | 0.820 | 0.89 | 0.96 |
| Ga4–O4 | 1.850 | 1 | 0.807 | 0.89 | 0.96 |
| Ga2–O2 | 1.851 | 1 | 0.806 | 0.89 | 0.96 |
| Ga3–O1 | 1.858 | 1 | 0.790 | 0.89 | 0.97 |
| Al4–O3 | 1.749 | 1 | 0.684 | 0.75 | 1.00 |
| Al1–O4 | 1.753 | 1 | 0.674 | 0.75 | 1.00 |
| Al3–O2 | 1.753 | 1 | 0.674 | 0.75 | 1.00 |
| Al2–O3 | 1.758 | 1 | 0.667 | 0.76 | 1.00 |
| Cr2–O1 | 1.947 | 1 | 0.665 | 0.95 | 0.99 |
| Cr1–O2 | 1.965 | 1 | 0.631 | 0.96 | 1.00 |
| Cr3–O4 | 1.969 | 1 | 0.625 | 0.96 | 1.00 |
| Cr4–O3 | 1.990 | 1 | 0.587 | 0.96 | 1.03 |
| Ga3–Br24 | 2.269 | 1 | 0.630 | 1.00 | 1.27 |
| Ga4–Br13 | 2.301 | 1 | 0.596 | 1.01 | 1.29 |
| Ga2–Br29 | 2.302 | 1 | 0.596 | 1.01 | 1.29 |
| Ga1–Br32 | 2.304 | 1 | 0.592 | 1.01 | 1.29 |
| Ga2–Br9 | 2.318 | 1 | 0.575 | 1.02 | 1.30 |
| Ga4–Br25 | 2.320 | 1 | 0.572 | 1.02 | 1.30 |
| Ga1–Br12 | 2.321 | 1 | 0.571 | 1.02 | 1.30 |
| Ga3–Br5 | 2.321 | 1 | 0.571 | 1.02 | 1.30 |
| Ga4–Br26 | 2.404 | 1 | 0.483 | 1.03 | 1.37 |
| Ga2–Br10 | 2.406 | 1 | 0.480 | 1.03 | 1.37 |
| Ga1–Br15 | 2.410 | 1 | 0.477 | 1.04 | 1.37 |
| Ga3–Br17 | 2.428 | 1 | 0.461 | 1.04 | 1.38 |
| Al2–Br8 | 2.247 | 1 | 0.473 | 0.81 | 1.44 |
| Al3–Br19 | 2.249 | 1 | 0.471 | 0.81 | 1.44 |
| Al1–Br3 | 2.250 | 1 | 0.470 | 0.81 | 1.44 |
| Al4–Br16 | 2.283 | 1 | 0.444 | 0.82 | 1.46 |
| Al4–Br28 | 2.296 | 1 | 0.428 | 0.83 | 1.47 |
| Al2–Br21 | 2.300 | 1 | 0.426 | 0.83 | 1.47 |
| Al1–Br18 | 2.303 | 1 | 0.423 | 0.83 | 1.47 |
| Al3–Br2 | 2.303 | 1 | 0.423 | 0.83 | 1.47 |
| Al4–Br31 | 2.372 | 1 | 0.363 | 0.85 | 1.52 |
| Al2–Br1 | 2.392 | 1 | 0.348 | 0.86 | 1.53 |
| Al3–Br22 | 2.393 | 1 | 0.347 | 0.86 | 1.53 |
| Al1–Br6 | 2.394 | 1 | 0.346 | 0.86 | 1.53 |
| Cr1–Br30 | 2.461 | 1 | 0.426 | 1.06 | 1.40 |
| Cr4–Br11 | 2.461 | 1 | 0.428 | 1.06 | 1.40 |
| Cr2–Br27 | 2.464 | 1 | 0.423 | 1.06 | 1.40 |
| Cr3–Br14 | 2.464 | 1 | 0.424 | 1.06 | 1.40 |
| Cr4–Br20 | 2.480 | 1 | 0.393 | 1.07 | 1.41 |
| Cr3–Br23 | 2.486 | 1 | 0.387 | 1.07 | 1.42 |
| Cr1–Br7 | 2.489 | 1 | 0.384 | 1.07 | 1.42 |
| Cr2–Br4 | 2.496 | 1 | 0.377 | 1.07 | 1.42 |
| Cr3–Br4 | 2.530 | 1 | 0.364 | 1.09 | 1.44 |
| Cr4–Br7 | 2.531 | 1 | 0.363 | 1.09 | 1.44 |
| Cr2–Br23 | 2.533 | 1 | 0.360 | 1.09 | 1.44 |
| Cr1–Br20 | 2.534 | 1 | 0.360 | 1.09 | 1.44 |
| Cr4–Br1 | 2.545 | 1 | 0.343 | 1.09 | 1.45 |
| Cr1–Br22 | 2.552 | 1 | 0.337 | 1.10 | 1.45 |
| Cr4–Br31 | 2.552 | 1 | 0.339 | 1.10 | 1.45 |
| Cr2–Br17 | 2.553 | 1 | 0.336 | 1.10 | 1.46 |
| Cr3–Br6 | 2.553 | 1 | 0.336 | 1.10 | 1.46 |
| Cr1–Br10 | 2.554 | 1 | 0.337 | 1.10 | 1.46 |
| Cr3–Br26 | 2.555 | 1 | 0.336 | 1.10 | 1.46 |
| Cr2–Br15 | 2.561 | 1 | 0.330 | 1.08 | 1.49 |
| Ag2–Br14 | 2.610 | 1 | 0.368 | 1.25 | 1.36 |
| Ag3–Br27 | 2.610 | 1 | 0.368 | 1.25 | 1.36 |
| Ag4–Br30 | 2.610 | 1 | 0.368 | 1.25 | 1.36 |
| Ag1–Br11 | 2.617 | 1 | 0.363 | 1.26 | 1.36 |
| Ag1–Br12 | 2.653 | 1 | 0.332 | 1.27 | 1.38 |
| Ag4–Br25 | 2.658 | 1 | 0.329 | 1.28 | 1.38 |
| Ag2–Br9 | 2.659 | 1 | 0.328 | 1.28 | 1.38 |
| Ag3–Br28 | 2.666 | 1 | 0.323 | 1.28 | 1.39 |
| Ag2–Br18 | 2.765 | 1 | 0.270 | 1.33 | 1.44 |
| Ag4–Br2 | 2.765 | 1 | 0.270 | 1.33 | 1.44 |
| Ag3–Br5 | 2.777 | 1 | 0.264 | 1.33 | 1.44 |
| Ag1–Br21 | 2.779 | 1 | 0.262 | 1.33 | 1.45 |
| Ag1–Br16 | 2.867 | 1 | 0.221 | 1.38 | 1.49 |
| Ag3–Br32 | 2.883 | 1 | 0.214 | 1.38 | 1.50 |
| Ag2–Br13 | 2.896 | 1 | 0.209 | 1.39 | 1.51 |
| Ag4–Br29 | 2.896 | 1 | 0.209 | 1.39 | 1.51 |

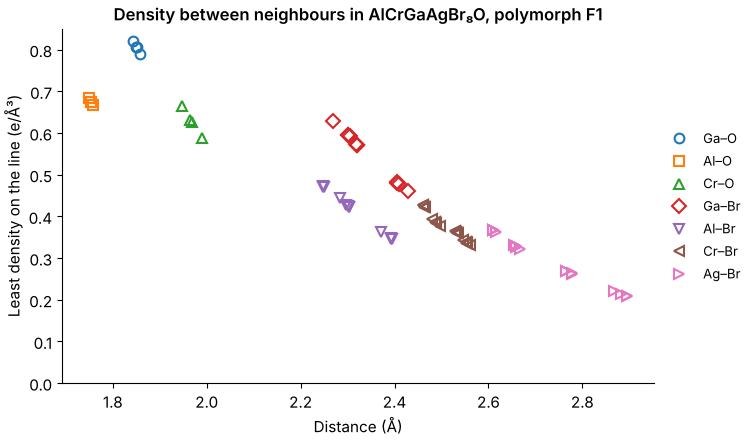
Ordering F1-20 (P1). The least electron density on the straight line between each pair of neighbours, against their distance.

This is the density in e/Å³ along the densest contact of each pair of elements, against the share of the way from the first atom to the second.

| Share | Ga–O, 1.84 Å | Al–O, 1.75 Å | Cr–O, 1.95 Å | Ga–Br, 2.27 Å | Al–Br, 2.25 Å | Cr–Br, 2.46 Å | Ag–Br, 2.61 Å |
| --- | --- | --- | --- | --- | --- | --- | --- |
| 0.15 | 53.1 | 27.3 | 16.5 | 32.5 | 13.3 | 12.6 | 17.6 |
| 0.20 | 25.4 | 11.7 | 11.5 | 11.4 | 4.17 | 6.59 | 10.1 |
| 0.25 | 10.6 | 4.76 | 6.71 | 3.95 | 1.39 | 2.86 | 4.59 |
| 0.30 | 4.46 | 2.01 | 3.48 | 1.61 | 0.637 | 1.25 | 2 |
| 0.35 | 2.07 | 1.01 | 1.79 | 0.888 | 0.477 | 0.64 | 0.942 |
| 0.40 | 1.17 | 0.712 | 1.01 | 0.668 | 0.494 | 0.452 | 0.522 |
| 0.45 | 0.862 | 0.703 | 0.715 | 0.631 | 0.571 | 0.433 | 0.383 |
| 0.50 | 0.83 | 0.842 | 0.67 | 0.685 | 0.686 | 0.494 | 0.378 |
| 0.55 | 0.964 | 1.1 | 0.786 | 0.805 | 0.843 | 0.614 | 0.457 |
| 0.60 | 1.26 | 1.51 | 1.05 | 0.983 | 1.05 | 0.801 | 0.617 |
| 0.65 | 1.75 | 2.1 | 1.51 | 1.24 | 1.32 | 1.06 | 0.87 |
| 0.70 | 2.5 | 2.96 | 2.23 | 1.66 | 1.76 | 1.44 | 1.24 |
| 0.75 | 3.58 | 4.13 | 3.31 | 2.89 | 3.05 | 2.23 | 1.88 |
| 0.80 | 5.01 | 5.61 | 4.82 | 8.24 | 8.67 | 5.53 | 4.2 |
| 0.85 | 6.85 | 7.61 | 6.72 | 31.8 | 33 | 22.5 | 17.1 |

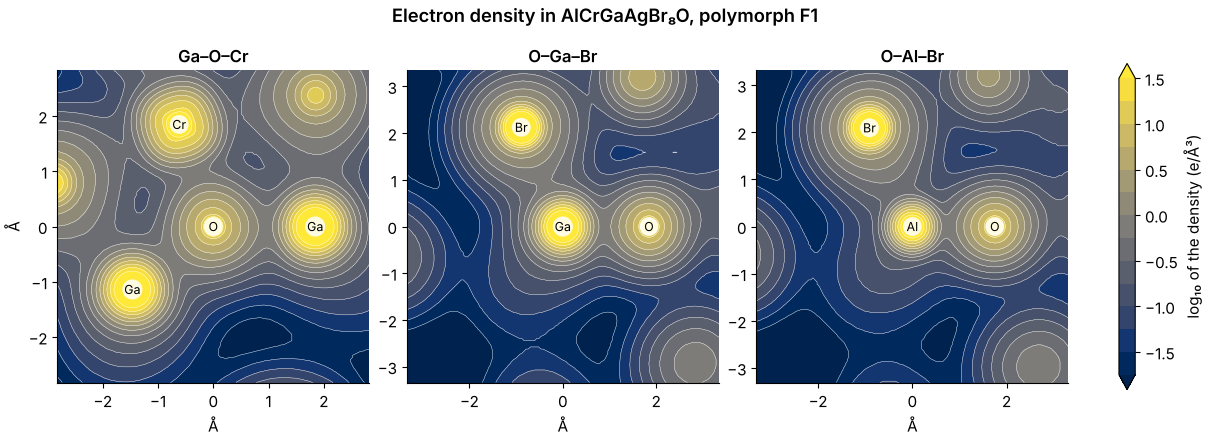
Ordering F1-20 (P1). The density of all electrons in planes through Ga–O–Cr, O–Ga–Br and O–Al–Br, with contours a quarter of a decade apart. Atoms within 0.35 Å of a plane are labelled.

The electron localisation function, ELF, is near 1 where electrons pair, 0.5 in a uniform gas, and near 0 between closed shells. It was found from the smooth valence orbitals, as the mean of the two spins', on a grid of 56×80×80 points, so it is only qualitative near a nucleus, and means nothing inside the cores. These are its values along the same lines.

| Share | Ga–O | Al–O | Cr–O | Ga–Br | Al–Br | Cr–Br | Ag–Br |
| --- | --- | --- | --- | --- | --- | --- | --- |
| 0.25 | 0.04 | 0.19 | 0.67 | 0.12 | 0.55 | 0.54 | 0.58 |
| 0.30 | 0.10 | 0.37 | 0.57 | 0.19 | 0.73 | 0.32 | 0.45 |
| 0.35 | 0.16 | 0.56 | 0.37 | 0.21 | 0.82 | 0.14 | 0.27 |
| 0.40 | 0.18 | 0.69 | 0.18 | 0.27 | 0.85 | 0.15 | 0.15 |
| 0.45 | 0.19 | 0.77 | 0.11 | 0.48 | 0.87 | 0.35 | 0.14 |
| 0.50 | 0.31 | 0.82 | 0.24 | 0.69 | 0.87 | 0.64 | 0.28 |
| 0.55 | 0.53 | 0.85 | 0.49 | 0.79 | 0.87 | 0.81 | 0.55 |
| 0.60 | 0.73 | 0.86 | 0.72 | 0.81 | 0.86 | 0.86 | 0.77 |
| 0.65 | 0.82 | 0.86 | 0.84 | 0.81 | 0.84 | 0.87 | 0.85 |
| 0.70 | 0.83 | 0.85 | 0.86 | 0.77 | 0.80 | 0.85 | 0.87 |
| 0.75 | 0.79 | 0.80 | 0.83 | 0.71 | 0.73 | 0.81 | 0.85 |

| Pair | Mean ELF where the density is least |
| --- | --- |
| Ga–O | 0.24 |
| Al–O | 0.74 |
| Cr–O | 0.18 |
| Ga–Br | 0.40 |
| Al–Br | 0.82 |
| Cr–Br | 0.22 |
| Ag–Br | 0.16 |

Only the outer shell of Al counts in this ELF, which raises it beside that element even where a bond is ionic. A high value there doesn't show covalent bonding.

Its maxima above 0.6 that lie over 0.45 Å from every nucleus mark bonding pairs, lone pairs, or the closed outer shell of an anion or a cation. One this close to a heavy atom can lie inside its core. In a void with almost no density the function is unreliable. Those over 0.5 Å beyond the nearest atom's covalent radius aren't listed. This is the highest beside each site.

| Nearest site | ELF | Fractional position | Distance (Å) | Next nearest | Its distance (Å) |
| --- | --- | --- | --- | --- | --- |
| Br10 | 0.92 | 0.107 0.338 0.538 | 0.84 | Ga2 | 2.71 |
| Br26 | 0.92 | 0.607 0.838 0.538 | 0.87 | Ga4 | 2.73 |
| Br17 | 0.92 | 0.161 0.050 0.338 | 0.88 | Ga3 | 2.73 |
| Br15 | 0.92 | 0.893 0.662 0.462 | 0.87 | Ga1 | 2.73 |
| Br1 | 0.92 | 0.679 0.550 0.338 | 0.84 | Al2 | 2.78 |
| Br22 | 0.92 | 0.821 0.950 0.662 | 0.83 | Al3 | 2.78 |
| Br31 | 0.92 | 0.393 0.162 0.462 | 0.84 | Al4 | 2.71 |
| Br6 | 0.92 | 0.321 0.450 0.662 | 0.81 | Al1 | 2.76 |
| Br25 | 0.92 | 0.518 0.900 0.850 | 0.83 | Ga4 | 2.70 |
| Br12 | 0.92 | 0.982 0.600 0.150 | 0.82 | Ga1 | 2.69 |
| Br9 | 0.92 | 0.018 0.400 0.850 | 0.81 | Ga2 | 2.70 |
| Br5 | 0.92 | 0.000 0.162 0.100 | 0.86 | Ga3 | 2.73 |
| Br20 | 0.92 | 0.589 0.250 0.638 | 0.83 | Cr4 | 2.87 |
| Br7 | 0.92 | 0.911 0.250 0.362 | 0.84 | Cr1 | 2.87 |
| Br29 | 0.92 | 0.286 0.175 0.862 | 0.78 | Ga2 | 2.59 |
| Br13 | 0.92 | 0.839 0.700 0.750 | 0.86 | Ga4 | 2.69 |
| Br32 | 0.92 | 0.696 0.825 0.138 | 0.80 | Ga1 | 2.73 |
| Br23 | 0.91 | 0.321 0.662 0.388 | 0.85 | Cr2 | 2.86 |
| Br4 | 0.91 | 0.089 0.750 0.638 | 0.82 | Cr2 | 2.86 |
| Br11 | 0.91 | 0.393 0.475 0.450 | 0.84 | Cr4 | 2.85 |
| Br30 | 0.91 | 0.107 0.025 0.550 | 0.85 | Cr1 | 2.85 |
| Br28 | 0.91 | 0.482 0.100 0.150 | 0.83 | Al4 | 2.74 |
| Br24 | 0.91 | 0.357 0.975 0.025 | 0.84 | Ga3 | 2.65 |
| Br14 | 0.91 | 0.607 0.538 0.538 | 0.83 | Cr3 | 2.81 |
| Br27 | 0.91 | 0.893 0.962 0.462 | 0.83 | Cr2 | 2.80 |
| Br21 | 0.91 | 0.482 0.600 0.025 | 0.84 | Al2 | 2.70 |
| Br18 | 0.91 | 0.482 0.338 0.912 | 0.86 | Al1 | 2.72 |
| Br16 | 0.91 | 0.214 0.325 0.138 | 0.79 | Al4 | 2.64 |
| Br2 | 0.91 | 0.018 0.900 0.975 | 0.81 | Al3 | 2.69 |
| Br3 | 0.91 | 0.143 0.525 0.975 | 0.84 | Al1 | 2.70 |
| Br19 | 0.91 | 0.625 0.025 0.962 | 0.83 | Al3 | 2.69 |
| Br8 | 0.91 | 0.875 0.475 0.038 | 0.84 | Al2 | 2.70 |
| Al4 | 0.88 | 0.500 0.200 0.200 | 1.15 | Br28 | 1.15 |
| Al3 | 0.87 | 0.750 0.062 0.862 | 1.08 | Br19 | 1.17 |
| Al2 | 0.87 | 0.750 0.438 0.138 | 1.09 | Br8 | 1.16 |
| Al1 | 0.87 | 0.250 0.562 0.862 | 1.11 | Br3 | 1.15 |
| O3 | 0.87 | 0.607 0.388 0.225 | 0.69 | Al2 | 1.08 |
| O1 | 0.86 | 0.125 0.825 0.250 | 0.61 | Ga3 | 1.86 |
| O2 | 0.86 | 0.893 0.112 0.775 | 0.67 | Al3 | 1.09 |
| O4 | 0.86 | 0.393 0.612 0.775 | 0.67 | Al1 | 1.09 |
| Cr1 | 0.78 | 0.929 0.188 0.562 | 0.48 | Br30 | 2.21 |
| Cr4 | 0.78 | 0.571 0.312 0.438 | 0.48 | Br11 | 2.21 |
| Cr3 | 0.78 | 0.429 0.688 0.562 | 0.47 | Br14 | 2.21 |
| Cr2 | 0.78 | 0.071 0.812 0.438 | 0.47 | Br27 | 2.21 |
| Ag2 | 0.62 | 0.679 0.462 0.788 | 0.53 | Br18 | 2.25 |
| Ag4 | 0.62 | 0.179 0.962 0.788 | 0.51 | Br2 | 2.27 |
| Ag1 | 0.62 | 0.286 0.500 0.275 | 0.53 | Br11 | 2.10 |
| Ag3 | 0.62 | 0.786 0.012 0.275 | 0.52 | Br27 | 2.15 |

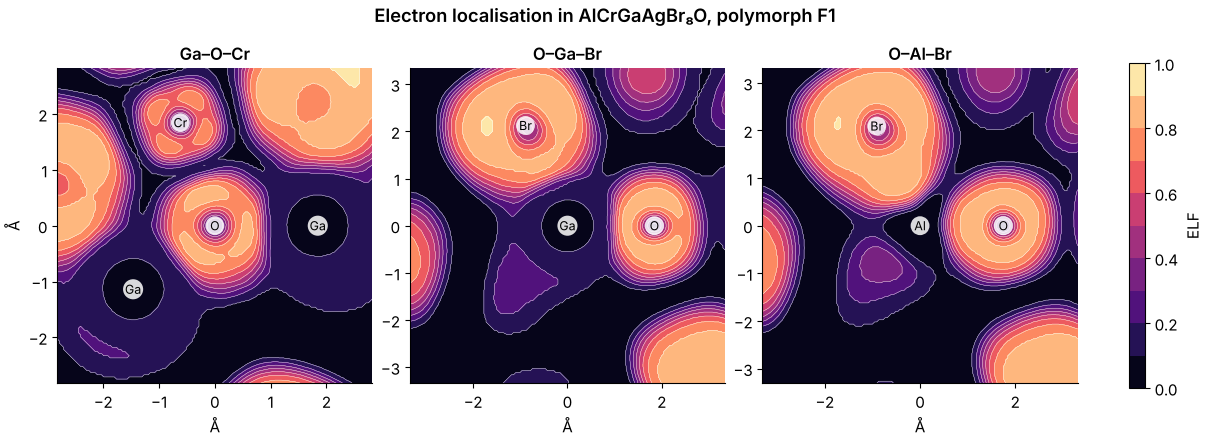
Ordering F1-20 (P1). The electron localisation function of the valence electrons in planes through Ga–O–Cr, O–Ga–Br and O–Al–Br. Atoms within 0.35 Å of a plane are labelled, and values inside their cores mean nothing. Any specks or ragged edges where the density is low are numerical noise.

VASP averages an electron's electrostatic energy in the smooth density over a small sphere round each nucleus. Between atoms of one element, a lower energy tends to bind the core electrons more tightly. It isn't a core level, which also feels exchange and correlation, and the true shape of the atom's own shells inside its sphere. So calculated core levels can split by more or less. These are VASP's values in eV, with the atoms in order of atomic number.

```
 average (electrostatic) potential at core
       1-123.6577       2-123.7410       3-123.7847       4-123.7130       5 -82.4498
       6 -82.5024       7 -82.4665       8 -82.6757       9-103.4733      10-103.3797
      11-103.4352      12-103.5108      13-120.6354      14-120.7103      15-120.5013
      16-120.6983      17 -69.6039      18 -69.1931      19 -68.6338      20 -69.2416
      21 -69.3478      22 -69.5538      23 -69.3169      24 -68.6421      25 -69.5349
      26 -69.7287      27 -68.8059      28 -69.5099      29 -69.2792      30 -68.7663
      31 -69.6531      32 -69.0849      33 -69.5795      34 -69.1680      35 -68.6479
      36 -69.3319      37 -69.1731      38 -69.5763      39 -69.2467      40 -68.9054
      41 -69.5411      42 -69.7122      43 -68.7355      44 -69.3483      45 -69.2964
      46 -68.8029      47 -69.6817      48 -69.2611      49 -97.0692      50 -97.0712
      51 -97.0358      52 -97.0894
```

| Site | Energy at the core (eV) | Below the element's mean (eV) | Madelung potential of the Bader charges (V) | Of the nominal charges (V) |
| --- | --- | --- | --- | --- |
| Al1 | -82.450 | -0.07 | -18.77 | -23.98 |
| Al2 | -82.502 | -0.02 | -18.57 | -23.76 |
| Al3 | -82.466 | -0.06 | -18.78 | -23.92 |
| Al4 | -82.676 | +0.15 | -18.36 | -23.60 |
| Cr1 | -103.473 | +0.02 | -11.74 | -20.69 |
| Cr2 | -103.380 | -0.07 | -12.34 | -21.16 |
| Cr3 | -103.435 | -0.01 | -11.86 | -20.79 |
| Cr4 | -103.511 | +0.06 | -11.24 | -20.36 |
| Ga1 | -120.635 | 0.00 | -12.75 | -23.23 |
| Ga2 | -120.710 | +0.07 | -12.37 | -22.93 |
| Ga3 | -120.501 | -0.14 | -12.88 | -23.39 |
| Ga4 | -120.698 | +0.06 | -12.44 | -23.01 |
| Ag1 | -97.069 | 0.00 | -4.30 | -8.41 |
| Ag2 | -97.071 | 0.00 | -4.31 | -8.36 |
| Ag3 | -97.036 | -0.03 | -4.65 | -8.43 |
| Ag4 | -97.089 | +0.02 | -4.33 | -8.35 |
| Br1 | -69.604 | +0.36 | +8.14 | +12.04 |
| Br2 | -69.193 | -0.05 | +7.23 | +9.78 |
| Br3 | -68.634 | -0.61 | +6.12 | +6.86 |
| Br4 | -69.242 | -0.01 | +6.35 | +12.23 |
| Br5 | -69.348 | +0.10 | +4.40 | +9.64 |
| Br6 | -69.554 | +0.31 | +8.04 | +11.90 |
| Br7 | -69.317 | +0.07 | +6.57 | +12.46 |
| Br8 | -68.642 | -0.60 | +6.25 | +6.94 |
| Br9 | -69.535 | +0.29 | +3.86 | +8.60 |
| Br10 | -69.729 | +0.48 | +5.47 | +11.55 |
| Br11 | -68.806 | -0.44 | +4.93 | +9.67 |
| Br12 | -69.510 | +0.26 | +3.57 | +8.52 |
| Br13 | -69.279 | +0.03 | +4.00 | +8.71 |
| Br14 | -68.766 | -0.48 | +4.66 | +9.56 |
| Br15 | -69.653 | +0.41 | +5.26 | +11.31 |
| Br16 | -69.085 | -0.16 | +7.01 | +8.84 |
| Br17 | -69.579 | +0.33 | +5.74 | +11.60 |
| Br18 | -69.168 | -0.08 | +7.46 | +9.66 |
| Br19 | -68.648 | -0.60 | +6.17 | +6.91 |
| Br20 | -69.332 | +0.08 | +6.44 | +12.45 |
| Br21 | -69.173 | -0.07 | +7.53 | +9.70 |
| Br22 | -69.576 | +0.33 | +8.04 | +11.94 |
| Br23 | -69.247 | 0.00 | +6.11 | +12.18 |
| Br24 | -68.905 | -0.34 | +2.85 | +6.79 |
| Br25 | -69.541 | +0.29 | +3.89 | +8.55 |
| Br26 | -69.712 | +0.47 | +5.38 | +11.45 |
| Br27 | -68.736 | -0.51 | +4.48 | +9.43 |
| Br28 | -69.348 | +0.10 | +6.67 | +8.68 |
| Br29 | -69.296 | +0.05 | +4.06 | +8.83 |
| Br30 | -68.803 | -0.44 | +4.74 | +9.57 |
| Br31 | -69.682 | +0.43 | +7.95 | +11.64 |
| Br32 | -69.261 | +0.01 | +3.84 | +8.64 |
| O1 | -123.658 | -0.07 | +19.18 | +35.25 |
| O2 | -123.741 | +0.02 | +23.51 | +36.27 |
| O3 | -123.785 | +0.06 | +27.64 | +37.07 |
| O4 | -123.713 | -0.01 | +23.46 | +36.19 |

The Madelung potentials are Ewald sums over point charges at the other nuclei. A higher one binds electrons more tightly, but it leaves out the atom's own charge and the shapes of its neighbours, so it need not follow small shifts. Their energy, E = ½ Σ qV, is -5.60 eV per atom with the Bader charges and -13.96 with the nominal ones.

### Means over the orderings

The weights are scaled to add to one: 0.512, 0.343 and 0.145. The spread is the weighted standard deviation.

| Element | Bader charge (e) | Spread between orderings (e) | Volume (Å³) |
| --- | --- | --- | --- |
| Al | +2.361 | 0.000 | 4.99 |
| Cr | +1.611 | 0.000 | 9.54 |
| Ga | +1.532 | 0.001 | 11.94 |
| Ag | +0.504 | 0.000 | 24.68 |
| Br | -0.573 | 0.000 | 39.52 |
| O | -1.426 | 0.002 | 14.94 |

| Pair | Distance (Å) | Least density (e/Å³) | Orderings that have it |
| --- | --- | --- | --- |
| Ga–O | 1.853 | 0.801 | F1-7 (P-1), F1-3 (P1) and F1-20 (P1) |
| Al–O | 1.751 | 0.679 | F1-7 (P-1), F1-3 (P1) and F1-20 (P1) |
| Cr–O | 1.969 | 0.626 | F1-7 (P-1), F1-3 (P1) and F1-20 (P1) |
| Ga–Br | 2.341 | 0.551 | F1-7 (P-1), F1-3 (P1) and F1-20 (P1) |
| Al–Br | 2.316 | 0.413 | F1-7 (P-1), F1-3 (P1) and F1-20 (P1) |
| Cr–Br | 2.518 | 0.369 | F1-7 (P-1), F1-3 (P1) and F1-20 (P1) |
| Ag–Br | 2.731 | 0.293 | F1-7 (P-1), F1-3 (P1) and F1-20 (P1) |

## Elastic constants of AlCrGaAgBr8O, polymorph F1

The elastic tensor says how hard the crystal is to deform in each way, and so whether it is mechanically stable, how stiff a polycrystal or a film of it would be, and how fast sound travels in it. It is found here by straining the cell a little, relaxing the atoms and reading the stress.

This polymorph has several orderings, and the values are for one of them: F1-7, 52 atoms in P1, standing for 50% of the weight at 300 K.

### The set-up

The calculations are in VASP, with the projector augmented-wave method, plane waves up to 600 eV and r²SCAN+rVV10 with a Hubbard U of 2.3 eV on Cr's d shell (fitted to HSE06's moment). The cell has 52 atoms, and its k-mesh is 2×2×2, centred on Γ. There is no spin–orbit coupling. Every distorted cell keeps that mesh and the same Fourier grids, of which the finer is 192×270×270, so that the errors of the grids cancel between cells. VASP calculates one fixed geometry at a time, which is called a point, and a quasi-Newton optimiser outside it moves the atoms between points, with a first guess at the curvatures that it corrects as it goes. The U comes from a separate calculation on this compound, and is held fixed as the cell is strained. No error bar here covers its uncertainty. The spins are parallel, since no other order had been established for this structure in a cell of this size. The cell's moment is 12.00 μB, and the moments within the atoms' spheres are 2.52, 2.52, 2.52, 2.52 μB on Cr.

The U and these settings move the minimum a little, so the cell was relaxed again, from where an earlier relaxation had ended, and then the atoms alone. The points' volumes were 1529.22, 1560.00, 1534.59, 1541.89, 1541.89, 1541.89, 1511.25, 1540.02, 1539.52, 1539.52, 1539.52, 1539.52, 1539.52, 1539.52, 1539.52, 1539.52, 1539.52, 1539.52, 1539.52, 1539.52, 1539.52, 1539.52, 1539.52, 1539.52, 1539.52, 1539.52, 1539.52, 1539.52, 1539.52, 1539.52 and 1539.52 Å³. The second is a deliberate change, which tests the stress against the energy. A soft crystal's stress depends strongly on where its atoms sit, so the limit on forces is 3 meV/Å, or 6 after eight points. A relaxation that never meets its limits ends by calculating its best geometry again. VASP's input for the last of these points was:

```
ENCUT = 600
PREC = Normal
LASPH = True
GGA_COMPAT = False
LMAXMIX = 6
LREAL = False
ISIF = 2
ALGO = Normal
EDIFF = 2.6e-06
NELM = 100
NELMIN = 14
NBANDS = 275
ISMEAR = 0
SIGMA = 0.03
NGXF = 192
NGYF = 270
NGZF = 270
NGX = 60
NGY = 90
NGZ = 90
AMIX = 0.2
AMIX_MAG = 0.6
BMIX_MAG = 0.3
AMIN = 0.03
ISPIN = 2
MAGMOM = 0.0 0.0 0.0 0.0 0.0 0.0 0.0 0.0 2.73 2.73 2.737 2.737 0.0 0.0 0.0 0.0 0.0 0.0 0.0 0.0 0.0 0.0 0.0 0.0 0.0 0.0 0.0 0.0 0.0 0.0 0.0 0.0 0.0 0.0 0.0 0.0 0.0 0.0 0.0 0.0 0.0 0.0 0.0 0.0 0.0 0.0 0.0 0.0 0.0 0.0 0.0 0.0
LDAU = True
LDAUTYPE = 2
LDAUL = -1 -1 2 -1 -1 -1
LDAUU = 0.0 0.0 2.3 0.0 0.0 0.0
LDAUJ = 0 0 0 0 0 0
METAGGA = R2SCAN
LUSE_VDW = True
IVDW_NL = 2
BPARAM = 11.95
CPARAM = 0.0093
```

The run was last resumed at point 21, which starts the electrons afresh. There they settled in these cycles, whose columns are the step, the energy in eV, its change, the change of the band energy, the number of evaluations, and the residuals of the orbitals and of the density:

```
DAV:   1     0.632913985243E+04    0.63291E+04   -0.20643E+05 10140   0.166E+03
DAV:   2     0.458470478055E+03   -0.58707E+04   -0.55565E+04 13380   0.696E+02
DAV:   3    -0.689601054914E+03   -0.11481E+04   -0.10955E+04 17595   0.369E+02
DAV:   4    -0.839388723210E+03   -0.14979E+03   -0.14394E+03 18060   0.154E+02
DAV:   5    -0.856147673150E+03   -0.16759E+02   -0.16054E+02 18240   0.590E+01
DAV:   6    -0.859082011072E+03   -0.29343E+01   -0.28281E+01 18150   0.196E+01    0.515E+01
DAV:   7    -0.703290089548E+03    0.15579E+03   -0.14076E+02 16470   0.782E+01    0.248E+01
DAV:   8    -0.706476914524E+03   -0.31868E+01   -0.29056E+01 17895   0.272E+01    0.189E+01
DAV:   9    -0.707467653383E+03   -0.99074E+00   -0.66278E+00 17970   0.144E+01    0.118E+01
DAV:  10    -0.707759527912E+03   -0.29187E+00   -0.29648E+00 17550   0.939E+00    0.608E+00
DAV:  11    -0.708058762284E+03   -0.29923E+00   -0.11789E+00 17280   0.548E+00    0.218E+00
DAV:  12    -0.708090673386E+03   -0.31911E-01   -0.25104E-01 17460   0.266E+00    0.207E+00
DAV:  13    -0.708091954195E+03   -0.12808E-02   -0.27077E-02 18210   0.638E-01    0.253E+00
DAV:  14    -0.708087806705E+03    0.41475E-02   -0.31531E-02 17280   0.158E+00    0.218E+00
DAV:  15    -0.708090958894E+03   -0.31522E-02   -0.44550E-02 17460   0.871E-01    0.217E+00
DAV:  16    -0.708090653921E+03    0.30497E-03   -0.87354E-03 17235   0.524E-01    0.241E+00
DAV:  17    -0.708090828112E+03   -0.17419E-03   -0.55361E-03 17340   0.350E-01    0.247E+00
DAV:  18    -0.708090726046E+03    0.10207E-03   -0.11977E-03 18075   0.159E-01    0.254E+00
DAV:  19    -0.708090634317E+03    0.91728E-04   -0.13473E-03 17820   0.171E-01    0.253E+00
DAV:  20    -0.708090664687E+03   -0.30370E-04   -0.47495E-04 16995   0.918E-02    0.256E+00
DAV:  21    -0.708090628150E+03    0.36538E-04   -0.32430E-04 16980   0.800E-02    0.255E+00
DAV:  22    -0.708090614759E+03    0.13391E-04   -0.17257E-04 16755   0.448E-02    0.252E+00
DAV:  23    -0.708090575610E+03    0.39149E-04   -0.76459E-05 15720   0.310E-02    0.250E+00
DAV:  24    -0.708090528398E+03    0.47212E-04   -0.53275E-05 14430   0.254E-02    0.247E+00
DAV:  25    -0.708090462080E+03    0.66318E-04   -0.39638E-05 13965   0.236E-02    0.243E+00
DAV:  26    -0.708090318325E+03    0.14375E-03   -0.57240E-05 14625   0.293E-02    0.232E+00
DAV:  27    -0.708090199094E+03    0.11923E-03   -0.54443E-05 14310   0.275E-02    0.225E+00
DAV:  28    -0.708089943003E+03    0.25609E-03   -0.10404E-04 17250   0.404E-02    0.209E+00
DAV:  29    -0.708089688133E+03    0.25487E-03   -0.11378E-04 16380   0.433E-02    0.193E+00
DAV:  30    -0.708088998047E+03    0.69009E-03   -0.33116E-04 16770   0.102E-01    0.148E+00
DAV:  31    -0.708088891435E+03    0.10661E-03   -0.20561E-04 16800   0.525E-02    0.142E+00
DAV:  32    -0.708088283648E+03    0.60779E-03   -0.27245E-04 16725   0.913E-02    0.106E+00
DAV:  33    -0.708087631753E+03    0.65190E-03   -0.39880E-04 17325   0.114E-01    0.617E-01
DAV:  34    -0.708087323712E+03    0.30804E-03   -0.20153E-04 17670   0.610E-02    0.414E-01
DAV:  35    -0.708087232752E+03    0.90960E-04   -0.67856E-05 16590   0.311E-02    0.369E-01
DAV:  36    -0.708087063118E+03    0.16963E-03   -0.37937E-05 12150   0.299E-02    0.259E-01
DAV:  37    -0.708086870721E+03    0.19240E-03   -0.66271E-05 16575   0.349E-02    0.123E-01
DAV:  38    -0.708086751556E+03    0.11916E-03   -0.20204E-05 11175   0.270E-02    0.328E-02
DAV:  39    -0.708086742405E+03    0.91509E-05   -0.99081E-06 10395   0.171E-02    0.344E-02
DAV:  40    -0.708086737788E+03    0.46177E-05   -0.44042E-06  9240   0.145E-02    0.381E-02
DAV:  41    -0.708086717598E+03    0.20189E-04   -0.26602E-06  8745   0.117E-02    0.245E-02
DAV:  42    -0.708086702192E+03    0.15406E-04   -0.18244E-06  8250   0.120E-02    0.136E-02
DAV:  43    -0.708086698723E+03    0.34693E-05   -0.11418E-06  7845   0.977E-03    0.107E-02
DAV:  44    -0.708086693287E+03    0.54365E-05   -0.94848E-07  7800   0.918E-03    0.603E-03
DAV:  45    -0.708086693694E+03   -0.40772E-06   -0.76752E-07  7800   0.813E-03
```

For each point the next listing has VASP's last cycle, its energy in eV and its stress, and then the largest force. The stress is in kbar, in the order xx, yy, zz, xy, yz, zx, and is positive in compression. Below, stresses are multiplied by −0.1, to be in GPa and positive in tension, and are put in the order xx, yy, zz, yz, xz, xy.

```
point 1
DAV:  43    -0.708066228584E+03    0.51296E-08   -0.14406E-06  7056   0.124E-02
   1 F= -.70806623E+03 E0= -.70806623E+03  d E =-.129195E-60  mag=    12.0000
  in kB       0.56857     0.25652     0.46009     0.06563     0.16155     0.06753
  largest force 174.5 meV/Å
point 2
DAV:  17    -0.708057058784E+03    0.16294E-05   -0.32710E-06  6696   0.191E-02
   1 F= -.70805706E+03 E0= -.70805706E+03  d E =-.833371E-47  mag=    12.0000
  in kB      -1.65500    -1.89010    -1.59598     0.07623     0.12836     0.05019
  largest force 171.1 meV/Å
point 3
DAV:  21    -0.708086232302E+03    0.15878E-05   -0.89004E-06  8488   0.257E-02
   1 F= -.70808623E+03 E0= -.70808623E+03  d E =-.622622E-47  mag=    12.0000
  in kB      -1.49383    -1.55567    -1.48327    -0.03040     0.01191     0.02620
  largest force 23.4 meV/Å
point 4
DAV:  15    -0.708084820620E+03   -0.13417E-05   -0.17549E-06  6504   0.137E-02
   1 F= -.70808482E+03 E0= -.70808482E+03  d E =-.202358E-42  mag=    12.0000
  in kB      -2.47739    -2.48456    -2.54448     0.03688    -0.03226    -0.01488
  largest force 22.6 meV/Å
point 5
DAV:  35    -0.708084892062E+03    0.12222E-05   -0.19599E-06  7200   0.128E-02
   1 F= -.70808489E+03 E0= -.70808489E+03  d E =-.593211E-55  mag=    12.0000
  in kB      -2.51550    -2.52068    -2.57655     0.03887    -0.03292    -0.01822
  largest force 23.6 meV/Å
point 6
DAV:  45    -0.708084863958E+03   -0.15540E-05   -0.10839E-06  7800   0.108E-02
   1 F= -.70808486E+03 E0= -.70808486E+03  d E =-.453884E-14  mag=    12.0000
  in kB      -2.52015    -2.52667    -2.58038     0.03872    -0.03375    -0.01682
  largest force 23.7 meV/Å
point 7
DAV:  15    -0.708069053399E+03   -0.12030E-05   -0.66338E-06 10695   0.135E-02
   1 F= -.70806905E+03 E0= -.70806905E+03  d E =-.324332E-13  mag=    12.0000
  in kB      -0.72766    -0.74808    -0.81352     0.09469    -0.02123    -0.02374
  largest force 27.2 meV/Å
point 8
DAV:  21    -0.708086381883E+03    0.91098E-06   -0.15287E-05 10470   0.141E-02
   1 F= -.70808638E+03 E0= -.70808638E+03  d E =-.985601E-66  mag=    12.0000
  in kB      -2.29162    -2.28971    -2.28392     0.00352    -0.00192     0.01064
  largest force 22.4 meV/Å
point 9
DAV:  10    -0.708086722130E+03   -0.12975E-05   -0.40927E-06  8535   0.134E-02
   1 F= -.70808672E+03 E0= -.70808672E+03  d E =-.233224E-63  mag=    12.0000
  in kB      -2.23207    -2.24145    -2.24132     0.00369     0.00426     0.00319
  largest force 9.9 meV/Å
point 10
DAV:   5    -0.708086721215E+03   -0.59845E-07   -0.69898E-07  6195   0.846E-03
   1 F= -.70808672E+03 E0= -.70808672E+03  d E =-.145232E-59  mag=    12.0000
  in kB      -2.22107    -2.23063    -2.22937     0.00084     0.00445     0.00147
  largest force 10.5 meV/Å
point 11
DAV:  11    -0.708086504749E+03    0.19463E-07   -0.11152E-05  9960   0.176E-02
   1 F= -.70808650E+03 E0= -.70808650E+03  d E =-.702845E-37  mag=    12.0000
  in kB      -2.27599    -2.21020    -2.25847    -0.02098     0.00914     0.02388
  largest force 8.4 meV/Å
point 12
DAV:  10    -0.708086722209E+03    0.43052E-07   -0.80054E-06  9705   0.168E-02
   1 F= -.70808672E+03 E0= -.70808672E+03  d E =-.266294E-29  mag=    12.0000
  in kB      -2.25710    -2.23344    -2.25093    -0.00225     0.00807     0.01305
  largest force 11.6 meV/Å
point 13
DAV:   9    -0.708086578093E+03    0.19131E-06   -0.14154E-06  6540   0.116E-02
   1 F= -.70808658E+03 E0= -.70808658E+03  d E =-.325484E-25  mag=    12.0000
  in kB      -2.28261    -2.21235    -2.27200     0.00142     0.01582     0.02848
  largest force 14.0 meV/Å
point 14
DAV:  14    -0.708086641797E+03   -0.57094E-07   -0.43771E-07  5910   0.653E-03
   1 F= -.70808664E+03 E0= -.70808664E+03  d E =-.282755E-21  mag=    12.0000
  in kB      -2.26155    -2.22319    -2.23759    -0.01961     0.00013     0.01449
  largest force 8.7 meV/Å
point 15
DAV:  14    -0.708086689619E+03   -0.52707E-07   -0.42208E-07  5835   0.594E-03
   1 F= -.70808669E+03 E0= -.70808669E+03  d E =-.207580E-17  mag=    12.0000
  in kB      -2.25762    -2.21582    -2.25303    -0.01503     0.00619     0.00400
  largest force 17.7 meV/Å
point 16
DAV:  14    -0.708085973740E+03   -0.11242E-06   -0.68367E-07  6105   0.938E-03
   1 F= -.70808597E+03 E0= -.70808597E+03  d E =-.169682E-16  mag=    12.0000
  in kB      -2.26879    -2.18322    -2.32524     0.00988     0.03184    -0.03728
  largest force 29.2 meV/Å
point 17
DAV:  14    -0.708086660897E+03   -0.29191E-07   -0.54216E-07  5850   0.802E-03
   1 F= -.70808666E+03 E0= -.70808666E+03  d E =-.765351E-17  mag=    12.0000
  in kB      -2.26741    -2.19557    -2.27693    -0.00625     0.01453    -0.01045
  largest force 11.2 meV/Å
point 18
DAV:  14    -0.708086695901E+03   -0.24294E-07   -0.56616E-07  5415   0.752E-03
   1 F= -.70808670E+03 E0= -.70808670E+03  d E =-.118782E-16  mag=    12.0000
  in kB      -2.26366    -2.21312    -2.26175    -0.00294     0.01136    -0.01558
  largest force 14.0 meV/Å
point 19
DAV:  14    -0.708086668538E+03    0.19609E-07   -0.57324E-07  5430   0.726E-03
   1 F= -.70808667E+03 E0= -.70808667E+03  d E =-.126907E-16  mag=    12.0000
  in kB      -2.26529    -2.20725    -2.25179    -0.01579     0.00524    -0.02394
  largest force 18.8 meV/Å
point 20
DAV:  14    -0.708086658958E+03   -0.33389E-07   -0.32905E-07  5655   0.541E-03
   1 F= -.70808666E+03 E0= -.70808666E+03  d E =-.162187E-16  mag=    12.0000
  in kB      -2.27720    -2.20606    -2.27296    -0.00608     0.01081    -0.01893
  largest force 8.0 meV/Å
point 21
DAV:  45    -0.708086693694E+03   -0.40772E-06   -0.76752E-07  7800   0.813E-03
   1 F= -.70808669E+03 E0= -.70808669E+03  d E =-.885898E-15  mag=    12.0000
  in kB      -2.27752    -2.20703    -2.27269    -0.00609     0.01030    -0.01898
  largest force 5.9 meV/Å
point 22
DAV:  14    -0.708086749941E+03    0.44391E-07   -0.46878E-07  7500   0.756E-03
   1 F= -.70808675E+03 E0= -.70808675E+03  d E =-.105121E-13  mag=    12.0000
  in kB      -2.23959    -2.23089    -2.23752    -0.00050     0.00582     0.00829
  largest force 6.7 meV/Å
point 23
DAV:  15    -0.708084883182E+03    0.23359E-06   -0.20433E-06  7005   0.145E-02
   1 F= -.70808488E+03 E0= -.70808488E+03  d E =-.303207E-12  mag=    12.0000
  in kB      -2.11321    -2.41223    -2.17676     0.05477    -0.01098     0.06292
  largest force 8.6 meV/Å
point 24
DAV:  14    -0.708086563164E+03   -0.36620E-07   -0.13379E-06  6720   0.104E-02
   1 F= -.70808656E+03 E0= -.70808656E+03  d E =-.662230E-77  mag=    12.0000
  in kB      -2.19148    -2.29937    -2.20809     0.01140    -0.00681     0.02705
  largest force 20.4 meV/Å
point 25
DAV:  14    -0.708086727631E+03    0.60390E-09   -0.61370E-07  6615   0.786E-03
   1 F= -.70808673E+03 E0= -.70808673E+03  d E =-.106768E-60  mag=    12.0000
  in kB      -2.22904    -2.26868    -2.23616    -0.00026    -0.00421     0.00733
  largest force 8.8 meV/Å
point 26
DAV:  14    -0.708086754358E+03    0.15862E-08   -0.26548E-07  6030   0.522E-03
   1 F= -.70808675E+03 E0= -.70808675E+03  d E =-.142229E-25  mag=    12.0000
  in kB      -2.24483    -2.24738    -2.24657     0.00649     0.00242     0.00424
  largest force 6.6 meV/Å
point 27
DAV:  14    -0.708086737213E+03   -0.53878E-07   -0.42833E-07  5910   0.672E-03
   1 F= -.70808674E+03 E0= -.70808674E+03  d E =-.229823E-21  mag=    12.0000
  in kB      -2.23694    -2.24765    -2.24436     0.00732     0.00332     0.01746
  largest force 13.6 meV/Å
point 28
DAV:  14    -0.708086752295E+03    0.16626E-07   -0.39773E-07  5835   0.688E-03
   1 F= -.70808675E+03 E0= -.70808675E+03  d E =-.106066E-16  mag=    12.0000
  in kB      -2.23061    -2.25219    -2.24509     0.00376     0.00134     0.01278
  largest force 9.9 meV/Å
point 29
DAV:  14    -0.708086742110E+03    0.20817E-07   -0.38037E-07  5835   0.672E-03
   1 F= -.70808674E+03 E0= -.70808674E+03  d E =-.182152E-16  mag=    12.0000
  in kB      -2.24726    -2.25689    -2.24401     0.00750     0.00289    -0.00053
  largest force 7.4 meV/Å
point 30
DAV:  14    -0.708086658928E+03    0.76347E-07   -0.41582E-07  5850   0.669E-03
   1 F= -.70808666E+03 E0= -.70808666E+03  d E =-.234410E-16  mag=    12.0000
  in kB      -2.27742    -2.20708    -2.27373    -0.00660     0.01000    -0.01912
  largest force 4.4 meV/Å
point 31
DAV:  14    -0.708086659192E+03   -0.45547E-08   -0.49314E-08  5445   0.205E-03
   1 F= -.70808666E+03 E0= -.70808666E+03  d E =-.287683E-16  mag=    12.0000
  in kB      -2.27715    -2.20604    -2.27317    -0.00652     0.01061    -0.01921
  largest force 8.0 meV/Å
```

The last point's cell, and its atoms' positions in Å and forces in eV/Å, follow. The atoms are in the order 4 O, 4 Al, 4 Cr, 4 Ga, 32 Br and 4 Ag.

```
  volume of cell :     1539.52
      direct lattice vectors                 reciprocal lattice vectors
     9.308115700  0.021730000  0.007299200     0.107458927 -0.011052317  0.000006070
     1.357419600 13.197851600 -0.001386400    -0.000155776  0.075783098 -0.026959997
     0.458023500  4.460132100 12.534544100    -0.000062593  0.000014818  0.079776542

 POSITION                                       TOTAL-FORCE (eV/Angst)
 -----------------------------------------------------------------------------------
      1.90202     12.32563      3.23201         0.000837     -0.000918      0.000086
      9.22100      5.35833      9.31029        -0.000000      0.000290     -0.000024
      5.87746      5.72753      3.19329         0.000073      0.000067      0.000375
      5.24953     11.95739      9.34628        -0.000300      0.000550     -0.000396
      4.33442     10.79398     10.29623         0.000302     -0.000060      0.000224
      6.79437      6.88986      2.24384         0.000119     -0.000061     -0.000119
      4.69086      4.44300      3.13746         0.000120     -0.000104     -0.000187
      6.43427     13.24353      9.40173        -0.000094      0.000237      0.000310
      8.86051      4.99684      7.42311         0.000174      0.000461      0.000100
      2.26374     12.68718      5.11861        -0.000262     -0.000031     -0.000148
      4.86970     11.59568      7.41858         0.000399      0.000146     -0.000142
      6.25593      6.08908      5.12145        -0.000289      0.000035     -0.000395
      9.95450     11.00101      3.12809         0.000472      0.001505      0.000061
      1.16987      6.68172      9.41427        -0.001121      0.000017      0.000364
      8.27471      4.15151     10.35888         0.000049     -0.000294     -0.000463
      2.84772     13.53171      2.18245         0.001858      0.001532      0.000788
      7.59896      8.05307      4.17423         0.000053      0.000110      0.000236
      1.78875     15.91196     11.46366         0.000181      0.000340      0.000172
      2.67538     11.70749     11.50689         0.000073     -0.000110      0.000295
      2.77417     13.02770      7.55624        -0.000056      0.000012     -0.000201
      9.33255      1.77036      1.07812        -0.000486     -0.000080      0.000364
      3.52804      9.63107      8.36627         0.000095      0.000165     -0.000211
      8.35092      4.65613      4.98524         0.000085     -0.000157      0.000250
      8.45336      5.97568      1.03392         0.000403     -0.000206      0.000220
      9.82147      8.54357     10.67331        -0.000355      0.000105      0.000329
      0.94754      7.10914      7.05079         0.000023      0.000279      0.000407
      4.24791      7.51633      5.38298         0.000546      0.000277      0.000597
      1.30549      9.14092      1.86783        -0.000454     -0.000171      0.000493
      8.50649     12.55395     10.06809         0.000154      0.000321      0.000206
      6.87795     10.16919      7.15529        -0.000300      0.000559     -0.000632
     10.17827     10.57369      5.49136         0.000017      0.000456     -0.000068
      2.62035      5.13585      2.47087        -0.000044      0.000434     -0.000032
      3.60185     14.67295      4.19033        -0.000246      0.000087      0.000374
      5.72843      9.35124     11.42222         0.000114      0.000051      0.000442
      6.60006      5.12951     11.53567        -0.000029     -0.000388      0.000725
      6.75285      6.42211      7.54522        -0.000137      0.000150     -0.000277
      5.40424      8.33419      1.11435        -0.000085      0.000258      0.000316
      7.52107      3.01170      8.35019         0.000242      0.000340     -0.000395
      4.37197     11.26297      4.99493         0.000010      0.000422      0.000431
      4.52206     12.55259      1.00599         0.000370      0.001381     -0.000389
      5.83397     15.08650     10.63581        -0.000196      0.000186      0.000428
      6.27495     13.71834      7.08248        -0.000124     -0.000223      0.000060
      9.55257     14.11854      5.39676         0.000175     -0.000255     -0.000272
      5.28985      2.59887      1.90409        -0.000079     -0.000029     -0.000191
      3.24524      5.92818     10.07455        -0.000339      0.000250      0.000527
      1.57137      3.56476      7.14644        -0.000337      0.000081      0.000213
      4.84910      3.96755      5.45684        -0.000115      0.000000     -0.000381
      7.87942     11.75539      2.46795         0.000059     -0.000085      0.000095
      3.37303      7.86762      2.94353        -0.002924     -0.001633      0.003912
      7.76306      9.82554      9.59194        -0.002328     -0.004344     -0.004459
      7.34885      1.27742      2.95877         0.006943      0.001152     -0.003766
      3.77197     16.40955      9.58681        -0.003244     -0.003108     -0.000252
 -----------------------------------------------------------------------------------
    total drift:                                0.002510     -0.007734     -0.001546
```

This is the unstrained structure of polymorph F1. Reduced by its symmetry, with the conventional cell in Å and degrees and one atom of each site, it is:

```
P1; a 9.308, b 13.267, c 13.312, α 70.3, β 87.9, γ 84.0
Al 0.347 0.540 0.821
Al 0.654 0.461 0.179
Al 0.455 0.251 0.250
Al 0.545 0.749 0.750
Cr 0.897 0.177 0.592
Cr 0.103 0.823 0.408
Cr 0.395 0.678 0.592
Cr 0.605 0.322 0.408
Ga 0.948 0.748 0.249
Ga 0.052 0.252 0.751
Ga 0.843 0.034 0.826
Ga 0.156 0.966 0.174
Ag 0.276 0.516 0.235
Ag 0.726 0.485 0.765
Ag 0.776 0.016 0.236
Ag 0.224 0.985 0.765
Br 0.728 0.497 0.333
Br 0.016 0.897 0.915
Br 0.158 0.577 0.918
Br 0.154 0.783 0.603
Br 0.983 0.104 0.085
Br 0.273 0.504 0.667
Br 0.846 0.217 0.397
Br 0.842 0.424 0.082
Br 0.961 0.358 0.851
Br 0.023 0.349 0.563
Br 0.373 0.424 0.429
Br 0.039 0.642 0.149
Br 0.775 0.679 0.803
Br 0.627 0.577 0.571
Br 0.977 0.652 0.438
Br 0.225 0.322 0.197
Br 0.225 0.998 0.334
Br 0.512 0.400 0.911
Br 0.653 0.077 0.920
Br 0.655 0.282 0.602
Br 0.489 0.601 0.089
Br 0.775 0.002 0.666
Br 0.345 0.718 0.398
Br 0.347 0.923 0.080
Br 0.460 0.856 0.848
Br 0.523 0.848 0.565
Br 0.870 0.923 0.430
Br 0.540 0.145 0.152
Br 0.283 0.177 0.804
Br 0.130 0.077 0.570
Br 0.477 0.153 0.435
Br 0.717 0.823 0.197
O 0.068 0.847 0.258
O 0.932 0.154 0.742
O 0.568 0.347 0.254
O 0.432 0.653 0.745
Al has 4 Br/O at 1.75–2.39 Å; Cr has 6 Br/O at 1.95–2.58 Å; Ga has 4 Br/O at 1.84–2.43 Å; Ag has 4 Br at 2.61–2.88 Å.
```

Tensors and directions refer to the frame that has x along a and y in the plane of a and b. In it the conventional cell's vectors, in Å, are:

```
a = 9.3081 0.0217 0.0073
b = 1.3574 13.1979 -0.0014
c = 0.4580 4.4601 12.5345
```

### The strained cells

Hooke's law in Voigt's notation is σ = C ε, where the indices 1 to 6 stand for xx, yy, zz, yz, xz and xy, and a shear is the engineering strain, twice the tensor's entry. The symmetry of this cell leaves 21 independent constants. Each strain gives six stresses, and 6 strains fix them all. Each is taken with both signs, and half the difference of the two stresses is used, which cancels the stress at rest and the term of second order. In each run the first point has the atoms carried along by the strain, and the later ones relax them at a fixed cell. The last geometry is calculated again, from its own orbitals, since the stress settles later than the energy. The forces' change between such repeats is their noise, and can take them a little over the limit.

Strain 1 is ε₁ = 1%.

```
point 1
DAV:  46    -0.708045691770E+03   -0.70431E-06   -0.10058E-06  7080   0.104E-02
   1 F= -.70804569E+03 E0= -.70804569E+03  d E =-.251479E-42  mag=    12.0000
  in kB     -10.12626    -5.58883    -4.79034     1.17268     0.17613    -0.07552
  largest force 217.1 meV/Å
point 2
DAV:  57    -0.708076221072E+03    0.14292E-04   -0.10570E-04 12030   0.696E-02
   1 F= -.70807622E+03 E0= -.70807622E+03  d E =-.543287E-14  mag=    12.0001
  in kB      -3.77453    -3.03020    -3.00087     0.10646     0.23535     0.04017
  largest force 28.6 meV/Å
point 3
DAV:  12    -0.708076584004E+03   -0.49892E-06   -0.13863E-06  7815   0.113E-02
   1 F= -.70807658E+03 E0= -.70807658E+03  d E =-.508767E-11  mag=    12.0000
  in kB      -3.86291    -2.90676    -2.92221     0.07541     0.25176     0.12549
  largest force 31.6 meV/Å
point 4
DAV:  11    -0.708075969057E+03    0.14967E-07   -0.17884E-05 12840   0.170E-02
   1 F= -.70807597E+03 E0= -.70807597E+03  d E =-.560494E-80  mag=    12.0000
  in kB      -3.86912    -2.81065    -2.91068     0.03446     0.26139     0.05992
  largest force 34.0 meV/Å
point 5
DAV:  11    -0.708076802022E+03    0.63807E-06   -0.74560E-06  9840   0.151E-02
   1 F= -.70807680E+03 E0= -.70807680E+03  d E =-.102428E-72  mag=    12.0000
  in kB      -3.85071    -2.88470    -2.92349     0.07968     0.24027     0.06229
  largest force 8.0 meV/Å
point 6
DAV:  14    -0.708076846853E+03   -0.80436E-07   -0.51272E-07  6615   0.726E-03
   1 F= -.70807685E+03 E0= -.70807685E+03  d E =-.206125E-64  mag=    12.0000
  in kB      -3.79261    -2.89013    -2.89776     0.06511     0.24510     0.02985
  largest force 11.4 meV/Å
point 7
DAV:  14    -0.708076870105E+03   -0.58644E-08   -0.38799E-07  6105   0.654E-03
   1 F= -.70807687E+03 E0= -.70807687E+03  d E =-.254908E-30  mag=    12.0000
  in kB      -3.82514    -2.88786    -2.91246     0.06017     0.24384     0.02607
  largest force 4.2 meV/Å
point 8
DAV:  14    -0.708076890047E+03   -0.35317E-07   -0.25847E-07  5940   0.499E-03
   1 F= -.70807689E+03 E0= -.70807689E+03  d E =-.197713E-22  mag=    12.0000
  in kB      -3.82983    -2.88278    -2.91168     0.06740     0.24560     0.04395
  largest force 6.6 meV/Å
point 9
DAV:  14    -0.708076868851E+03   -0.35841E-07   -0.46178E-07  5805   0.707E-03
   1 F= -.70807687E+03 E0= -.70807687E+03  d E =-.582522E-19  mag=    12.0000
  in kB      -3.83644    -2.88199    -2.91657     0.07064     0.24562     0.03975
  largest force 18.6 meV/Å
point 10
DAV:  14    -0.708076854669E+03   -0.33840E-07   -0.37837E-07  5820   0.587E-03
   1 F= -.70807685E+03 E0= -.70807685E+03  d E =-.574068E-16  mag=    12.0000
  in kB      -3.81517    -2.89782    -2.91154     0.06824     0.24297     0.01824
  largest force 11.7 meV/Å
point 11
DAV:  14    -0.708076542980E+03    0.22410E-08   -0.47210E-07  5955   0.695E-03
   1 F= -.70807654E+03 E0= -.70807654E+03  d E =-.403344E-16  mag=    12.0000
  in kB      -3.80542    -2.92717    -2.93344     0.07325     0.25961    -0.03184
  largest force 12.4 meV/Å
point 12
DAV:  14    -0.708076853746E+03    0.22395E-07   -0.58750E-07  5790   0.880E-03
   1 F= -.70807685E+03 E0= -.70807685E+03  d E =-.701025E-16  mag=    12.0000
  in kB      -3.82160    -2.90830    -2.92810     0.07061     0.25210     0.00956
  largest force 19.9 meV/Å
point 13
DAV:  14    -0.708076878560E+03   -0.35412E-07   -0.28874E-07  5550   0.667E-03
   1 F= -.70807688E+03 E0= -.70807688E+03  d E =-.951027E-16  mag=    12.0000
  in kB      -3.82642    -2.89834    -2.92407     0.07274     0.25353     0.02248
  largest force 7.1 meV/Å
point 14
DAV:  38    -0.708076906553E+03   -0.14286E-05   -0.10589E-06  7800   0.106E-02
   1 F= -.70807691E+03 E0= -.70807691E+03  d E =-.998094E-15  mag=    12.0000
  in kB      -3.81198    -2.87540    -2.89949     0.05899     0.24410     0.02659
  largest force 3.5 meV/Å
point 15
DAV:  14    -0.708076895343E+03   -0.18052E-07   -0.20247E-07  7650   0.402E-03
   1 F= -.70807690E+03 E0= -.70807690E+03  d E =-.117583E-12  mag=    12.0000
  in kB      -3.82425    -2.88675    -2.91153     0.06036     0.24383     0.02645
  largest force 4.7 meV/Å
```

The last point's cell, positions and forces are:

```
  volume of cell :     1554.92
      direct lattice vectors                 reciprocal lattice vectors
     9.401196900  0.021730000  0.007299200     0.106394976 -0.011052317  0.000006070
     1.370993800 13.197851600 -0.001386400    -0.000154234  0.075783098 -0.026959997
     0.462603700  4.460132100 12.534544100    -0.000061974  0.000014818  0.079776542

 POSITION                                       TOTAL-FORCE (eV/Angst)
 -----------------------------------------------------------------------------------
      1.93820     12.32172      3.23000         0.001307     -0.000767     -0.000562
      9.29753      5.36206      9.31126        -0.001162      0.000951      0.000383
      5.94419      5.72421      3.19781         0.000277     -0.000194      0.000307
      5.29328     11.96111      9.34237        -0.000075      0.000492     -0.000084
      4.38098     10.79488     10.29262        -0.000137     -0.000025     -0.000106
      6.85668      6.89059      2.24792         0.000084      0.000207      0.000263
      4.76286      4.43447      3.14039        -0.000246      0.000105      0.000039
      6.47431     13.25114      9.39938         0.000202     -0.000064      0.000055
      8.94116      4.99921      7.42338         0.000461     -0.000537     -0.000856
      2.29504     12.68496      5.11766        -0.000565      0.000773      0.000633
      4.91636     11.59781      7.41430        -0.000355     -0.000203      0.000304
      6.32061      6.08724      5.12608         0.000628      0.000014     -0.000610
     10.08976     10.99217      3.12324        -0.000537      0.001331     -0.000102
      1.14545      6.69203      9.41832         0.000892     -0.000064     -0.000461
      8.35672      4.15007     10.35968         0.001496     -0.001804      0.000417
      2.87948     13.53271      2.18129        -0.002758      0.002253     -0.000695
      7.65726      8.05683      4.17809        -0.000021     -0.000399      0.000385
      1.80248     15.91957     11.46422         0.000149     -0.000234     -0.000540
      2.71181     11.69695     11.49914         0.000046     -0.000132      0.000274
      2.81738     13.02823      7.55270         0.000073      0.000188      0.000173
      9.43460      1.76339      1.07551         0.000065      0.000261      0.000243
      3.58059      9.62788      8.36282        -0.000036      0.000331     -0.000166
      8.41915      4.65616      4.98816        -0.000125      0.000208      0.000003
      8.52578      5.98878      1.04112        -0.000043      0.000209     -0.000087
      9.88274      8.55998     10.66388        -0.000294     -0.000468     -0.000007
      0.93725      7.11351      7.05162        -0.000514     -0.000588     -0.000068
      4.30541      7.50668      5.39275         0.000018     -0.000162      0.000330
      1.35308      9.12471      1.87721         0.000422      0.000534     -0.000112
      8.54402     12.56481     10.07884         0.000338     -0.000713     -0.000515
      6.93200     10.17914      7.14727        -0.000013      0.000104     -0.000128
     10.29944     10.57053      5.48985         0.000362      0.000586      0.000108
      2.69359      5.12140      2.46036        -0.000303      0.000504      0.000583
      3.62506     14.67759      4.19029         0.000640     -0.000032      0.000527
      5.78243      9.35939     11.42115         0.000227     -0.000351      0.000020
      6.67159      5.11517     11.53341        -0.000886      0.000346     -0.000081
      6.82874      6.42108      7.54779         0.000176     -0.000339      0.000348
      5.45568      8.32682      1.11974        -0.000376      0.000279      0.000220
      7.61078      3.00663      8.35004        -0.000514      0.000008     -0.000502
      4.40778     11.26366      4.99275         0.000212      0.000478     -0.000151
      4.56488     12.56746      1.00812         0.000958     -0.000108      0.000364
      5.85890     15.09828     10.62055         0.000222     -0.000066     -0.000109
      6.32705     13.71952      7.07722        -0.000419      0.000251     -0.000012
      9.66873     14.10710      5.39841         0.000130      0.000475      0.000152
      5.37826      2.58680      1.91995        -0.000171      0.000192      0.000199
      3.22010      5.94154     10.09020         0.000131     -0.000148     -0.000238
      1.56735      3.57693      7.14245        -0.000225     -0.000279     -0.000209
      4.90897      3.96615      5.46267         0.000588     -0.000339      0.000142
      8.01544     11.74362      2.45202         0.000134      0.000509      0.000591
      3.42610      7.85822      2.95530        -0.000190     -0.000756     -0.001105
      7.81144      9.82830      9.58481         0.001477      0.000792     -0.000484
      7.45659      1.27139      2.95718         0.000449      0.000518      0.000270
      3.78168     16.41505      9.58323        -0.002196     -0.004127      0.000654
 -----------------------------------------------------------------------------------
    total drift:                               -0.002841     -0.003876     -0.001171
```

Strain 1 reversed is ε₁ = −1%.

```
point 1
DAV:  44    -0.708049900967E+03   -0.13432E-05   -0.18600E-06  7008   0.142E-02
   1 F= -.70804990E+03 E0= -.70804990E+03  d E =-.127346E-55  mag=    12.0000
  in kB       6.05758     1.44584     0.42276    -1.32047    -0.18790     0.03878
  largest force 234.4 meV/Å
point 2
DAV:  48    -0.708079287712E+03   -0.45572E-05   -0.69132E-06  7800   0.276E-02
   1 F= -.70807929E+03 E0= -.70807929E+03  d E =-.244245E-20  mag=    12.0000
  in kB      -0.28370    -1.36920    -1.35804    -0.26272    -0.24820     0.02938
  largest force 27.2 meV/Å
point 3
DAV:  11    -0.708079331492E+03   -0.94697E-07   -0.32462E-06  8265   0.179E-02
   1 F= -.70807933E+03 E0= -.70807933E+03  d E =-.465392E-18  mag=    12.0000
  in kB      -0.22624    -1.39926    -1.34988    -0.13313    -0.24269     0.00182
  largest force 22.2 meV/Å
point 4
DAV:   8    -0.708079612958E+03    0.25969E-05   -0.11079E-05 11400   0.205E-02
   1 F= -.70807961E+03 E0= -.70807961E+03  d E =-.140841E-16  mag=    12.0000
  in kB      -0.27076    -1.39336    -1.31937    -0.13371    -0.24314     0.00488
  largest force 6.7 meV/Å
point 5
DAV:   9    -0.708079522672E+03    0.14080E-05   -0.48273E-06  8400   0.171E-02
   1 F= -.70807952E+03 E0= -.70807952E+03  d E =-.186691E-14  mag=    12.0000
  in kB      -0.28216    -1.36096    -1.32465    -0.17254    -0.22517    -0.00411
  largest force 11.7 meV/Å
point 6
DAV:  14    -0.708079606272E+03   -0.75961E-08   -0.40626E-07  6675   0.626E-03
   1 F= -.70807961E+03 E0= -.70807961E+03  d E =-.251637E-66  mag=    12.0000
  in kB      -0.26894    -1.40575    -1.33262    -0.15485    -0.23284     0.01262
  largest force 6.2 meV/Å
point 7
DAV:  51    -0.708079631860E+03   -0.17036E-05   -0.78965E-07  7800   0.861E-03
   1 F= -.70807963E+03 E0= -.70807963E+03  d E =-.826457E-17  mag=    12.0000
  in kB      -0.27500    -1.41342    -1.33994    -0.15926    -0.23215     0.01381
  largest force 2.6 meV/Å
point 8
DAV:  14    -0.708079612206E+03    0.74186E-07   -0.47260E-07  7410   0.663E-03
   1 F= -.70807961E+03 E0= -.70807961E+03  d E =-.513079E-14  mag=    12.0000
  in kB      -0.28734    -1.41042    -1.32206    -0.13932    -0.24109     0.02962
  largest force 10.2 meV/Å
point 9
DAV:  14    -0.708079617482E+03    0.96043E-08   -0.58949E-07  6720   0.730E-03
   1 F= -.70807962E+03 E0= -.70807962E+03  d E =-.220683E-77  mag=    12.0000
  in kB      -0.28114    -1.40205    -1.32791    -0.14865    -0.23550     0.01892
  largest force 19.6 meV/Å
point 10
DAV:  52    -0.708079639492E+03    0.10303E-05   -0.67932E-07  7800   0.820E-03
   1 F= -.70807964E+03 E0= -.70807964E+03  d E =-.141278E-16  mag=    12.0000
  in kB      -0.27812    -1.41639    -1.34342    -0.15872    -0.23211     0.01342
  largest force 2.4 meV/Å
point 11
DAV:  14    -0.708079613631E+03    0.45708E-07   -0.49512E-07  7455   0.690E-03
   1 F= -.70807961E+03 E0= -.70807961E+03  d E =-.115224E-13  mag=    12.0000
  in kB      -0.28720    -1.40980    -1.32375    -0.13940    -0.24091     0.02768
  largest force 11.0 meV/Å
point 12
DAV:  14    -0.708079617033E+03    0.18961E-07   -0.65059E-07  6720   0.792E-03
   1 F= -.70807962E+03 E0= -.70807962E+03  d E =-.316885E-76  mag=    12.0000
  in kB      -0.28184    -1.40108    -1.32967    -0.14865    -0.23531     0.01746
  largest force 20.6 meV/Å
point 13
DAV:  14    -0.708079591861E+03   -0.23734E-07   -0.47026E-07  6675   0.596E-03
   1 F= -.70807959E+03 E0= -.70807959E+03  d E =-.949415E-63  mag=    12.0000
  in kB      -0.25682    -1.42935    -1.32096    -0.14515    -0.23718     0.02274
  largest force 7.3 meV/Å
point 14
DAV:  14    -0.708079615580E+03    0.34524E-07   -0.52027E-07  6105   0.657E-03
   1 F= -.70807962E+03 E0= -.70807962E+03  d E =-.783550E-38  mag=    12.0000
  in kB      -0.27509    -1.40105    -1.31393    -0.15010    -0.24334     0.02413
  largest force 11.7 meV/Å
point 15
DAV:  14    -0.708079606525E+03    0.47330E-07   -0.30221E-07  5820   0.583E-03
   1 F= -.70807961E+03 E0= -.70807961E+03  d E =-.628076E-27  mag=    12.0000
  in kB      -0.27192    -1.41452    -1.31683    -0.14725    -0.23542     0.01939
  largest force 10.0 meV/Å
point 16
DAV:  14    -0.708079600030E+03   -0.26157E-07   -0.42453E-07  5820   0.667E-03
   1 F= -.70807960E+03 E0= -.70807960E+03  d E =-.126628E-20  mag=    12.0000
  in kB      -0.26431    -1.41605    -1.32108    -0.14066    -0.24028     0.02620
  largest force 6.6 meV/Å
point 17
DAV:  14    -0.708079622841E+03   -0.70795E-08   -0.21819E-07  5745   0.465E-03
   1 F= -.70807962E+03 E0= -.70807962E+03  d E =-.803272E-18  mag=    12.0000
  in kB      -0.27344    -1.40428    -1.31359    -0.14580    -0.23934     0.02469
  largest force 4.1 meV/Å
point 18
DAV:  14    -0.708079622984E+03   -0.59372E-08   -0.45823E-08  5550   0.208E-03
   1 F= -.70807962E+03 E0= -.70807962E+03  d E =-.135485E-16  mag=    12.0000
  in kB      -0.27479    -1.40570    -1.31483    -0.14586    -0.23947     0.02453
  largest force 2.8 meV/Å
```

The last point's cell, positions and forces are:

```
  volume of cell :     1524.13
      direct lattice vectors                 reciprocal lattice vectors
     9.215034500  0.021730000  0.007299200     0.108544371 -0.011052317  0.000006069
     1.343845400 13.197851600 -0.001386400    -0.000157349  0.075783098 -0.026959997
     0.453443300  4.460132100 12.534544100    -0.000063226  0.000014818  0.079776542

 POSITION                                       TOTAL-FORCE (eV/Angst)
 -----------------------------------------------------------------------------------
      1.88198     12.32880      3.23022        -0.000458     -0.000887      0.000546
      9.13140      5.35520      9.31131         0.000532      0.000561     -0.000559
      5.81043      5.73266      3.18968        -0.000273      0.000011     -0.000329
      5.20436     11.95281      9.35035         0.000208      0.000644      0.000358
      4.28636     10.79114     10.29852         0.000119      0.000067     -0.000064
      6.72843      6.89458      2.24183         0.000002     -0.000061      0.000046
      4.62520      4.44761      3.13202         0.000067      0.000039     -0.000008
      6.38959     13.23786      9.40751         0.000054     -0.000004     -0.000004
      8.77319      4.99598      7.42397         0.000043      0.000151     -0.000033
      2.24083     12.68913      5.11710        -0.000076     -0.000123      0.000503
      4.82531     11.59407      7.42248        -0.000501     -0.000451     -0.000275
      6.18896      6.09113      5.11779        -0.000212     -0.000259      0.000295
      9.84130     11.00483      3.12578         0.000066     -0.000760      0.000392
      1.17231      6.67869      9.41716        -0.000060      0.000918     -0.000496
      8.18311      4.14941     10.35782        -0.000160      0.000253     -0.000206
      2.83066     13.53358      2.18305         0.000186     -0.000702      0.000254
      7.53636      8.05272      4.17379         0.000017     -0.000099      0.000096
      1.76706     15.90287     11.46393        -0.000007      0.000243     -0.000092
      2.63674     11.71536     11.51194        -0.000046      0.000207      0.000104
      2.73297     13.02703      7.55796         0.000025     -0.000120      0.000100
      9.24687      1.77973      1.07609         0.000013     -0.000313     -0.000255
      3.47780      9.63281      8.36692         0.000127      0.000257      0.000008
      8.28167      4.65876      4.98280        -0.000215     -0.000093     -0.000058
      8.37817      5.97070      1.02836         0.000060      0.000091     -0.000054
      9.74418      8.53312     10.69193         0.000396      0.000264     -0.000126
      0.94390      7.11247      7.05671         0.000116      0.000009     -0.000430
      4.18681      7.52342      5.37914        -0.000102      0.000069      0.000312
      1.26955      9.15137      1.84978        -0.000096     -0.000153      0.000070
      8.46222     12.54569     10.06487         0.000006      0.000272      0.000086
      6.82722     10.16154      7.16098        -0.000109      0.000024     -0.000203
     10.07053     10.57248      5.48606         0.000053     -0.000069      0.000308
      2.55285      5.14003      2.47424        -0.000036      0.000020      0.000163
      3.58556     14.67081      4.19201        -0.000008     -0.000070     -0.000079
      5.67033      9.34181     11.42527         0.000294      0.000121     -0.000131
      6.52309      5.13981     11.54232         0.000112      0.000330     -0.000084
      6.66836      6.42057      7.54458        -0.000158     -0.000140     -0.000115
      5.34487      8.34419      1.11484        -0.000014      0.000100      0.000081
      7.42827      3.01392      8.34788         0.000084      0.000012      0.000105
      4.34557     11.26449      4.99587        -0.000095      0.000024      0.000495
      4.49081     12.54280      0.99910         0.000098     -0.000227      0.000027
      5.79847     15.07581     10.65210         0.000268      0.000280     -0.000123
      6.22372     13.71846      7.09072         0.000227      0.000072      0.000001
      9.44232     14.12632      5.38895        -0.000258     -0.000352      0.000049
      5.21633      2.60948      1.88760        -0.000076     -0.000214      0.000125
      3.24775      5.92038     10.06814         0.000091      0.000313     -0.000355
      1.57191      3.55910      7.15157         0.000119      0.000220     -0.000167
      4.79060      3.96667      5.44882        -0.000167      0.000226      0.000146
      7.76588     11.76344      2.47470        -0.000162      0.000060      0.000480
      3.31093      7.86464      2.94323        -0.000709     -0.001752      0.001759
      7.70474      9.82138      9.59644        -0.000530      0.002376      0.000170
      7.26324      1.27991      2.94804        -0.000210     -0.001698     -0.000447
      3.75039     16.40405      9.59231         0.001356      0.000315     -0.002383
 -----------------------------------------------------------------------------------
    total drift:                               -0.001315     -0.006988      0.004026
```

Strain 2 is ε₂ = 1%.

```
point 1
DAV:  37    -0.708052095014E+03    0.10627E-05   -0.15983E-06  7104   0.123E-02
   1 F= -.70805210E+03 E0= -.70805210E+03  d E =-.442746E-57  mag=    12.0000
  in kB      -5.71020    -8.89260    -4.93300    -0.15486    -0.10034     0.08138
  largest force 141.2 meV/Å
point 2
DAV:  13    -0.708075605136E+03    0.11094E-05   -0.19010E-05 11248   0.344E-02
   1 F= -.70807561E+03 E0= -.70807561E+03  d E =-.235127E-52  mag=    12.0000
  in kB      -3.07189    -3.76023    -2.81886     0.10845    -0.11232     0.05181
  largest force 11.8 meV/Å
point 3
DAV:  42    -0.708075631699E+03    0.10463E-05   -0.15494E-06  7800   0.115E-02
   1 F= -.70807563E+03 E0= -.70807563E+03  d E =-.232136E-15  mag=    12.0000
  in kB      -3.08160    -3.76805    -2.82621     0.10750    -0.11184     0.05146
  largest force 9.2 meV/Å
point 4
DAV:  10    -0.708075849735E+03    0.63149E-06   -0.50140E-06  9330   0.162E-02
   1 F= -.70807585E+03 E0= -.70807585E+03  d E =-.468185E-14  mag=    12.0000
  in kB      -2.98812    -4.00394    -2.93959     0.09806    -0.05979    -0.00105
  largest force 5.0 meV/Å
point 5
DAV:   9    -0.708075860617E+03    0.78726E-08   -0.16695E-05 12975   0.208E-02
   1 F= -.70807586E+03 E0= -.70807586E+03  d E =-.118998E-12  mag=    12.0000
  in kB      -2.98979    -3.95153    -2.90759     0.07200    -0.08005     0.01055
  largest force 19.4 meV/Å
point 6
DAV:  14    -0.708075854003E+03    0.15016E-06   -0.49277E-07  6720   0.793E-03
   1 F= -.70807585E+03 E0= -.70807585E+03  d E =-.596847E-80  mag=    12.0000
  in kB      -2.99315    -3.93144    -2.87030     0.06998    -0.09153     0.03097
  largest force 6.3 meV/Å
point 7
DAV:  14    -0.708075863484E+03   -0.16735E-07   -0.51554E-07  6675   0.728E-03
   1 F= -.70807586E+03 E0= -.70807586E+03  d E =-.263244E-69  mag=    12.0000
  in kB      -2.97495    -3.98369    -2.91581     0.08455    -0.06464     0.00064
  largest force 3.6 meV/Å
point 8
DAV:  14    -0.708075890604E+03   -0.53536E-07   -0.38097E-07  6195   0.576E-03
   1 F= -.70807589E+03 E0= -.70807589E+03  d E =-.180021E-41  mag=    12.0000
  in kB      -2.98077    -3.96307    -2.89723     0.07884    -0.07314     0.01552
  largest force 7.8 meV/Å
point 9
DAV:  14    -0.708075876729E+03    0.65847E-08   -0.58115E-07  5910   0.725E-03
   1 F= -.70807588E+03 E0= -.70807588E+03  d E =-.221382E-29  mag=    12.0000
  in kB      -2.98590    -3.92522    -2.88779     0.06621    -0.07613     0.01855
  largest force 17.0 meV/Å
point 10
DAV:  14    -0.708075883766E+03   -0.32982E-07   -0.56568E-07  5970   0.711E-03
   1 F= -.70807588E+03 E0= -.70807588E+03  d E =-.422834E-23  mag=    12.0000
  in kB      -2.96999    -3.96168    -2.89669     0.08329    -0.06876     0.01616
  largest force 11.9 meV/Å
point 11
DAV:  14    -0.708075885046E+03   -0.31738E-07   -0.47087E-07  5835   0.666E-03
   1 F= -.70807589E+03 E0= -.70807589E+03  d E =-.106664E-20  mag=    12.0000
  in kB      -2.96907    -3.95858    -2.89802     0.07418    -0.06793     0.01533
  largest force 10.8 meV/Å
point 12
DAV:  14    -0.708075896348E+03    0.26339E-07   -0.45904E-07  5730   0.730E-03
   1 F= -.70807590E+03 E0= -.70807590E+03  d E =-.201177E-16  mag=    12.0000
  in kB      -2.97249    -3.93942    -2.89082     0.06057    -0.06949     0.01532
  largest force 13.4 meV/Å
point 13
DAV:  14    -0.708075900546E+03   -0.42564E-07   -0.40577E-07  5700   0.661E-03
   1 F= -.70807590E+03 E0= -.70807590E+03  d E =-.730736E-16  mag=    12.0000
  in kB      -2.96291    -3.94256    -2.88072     0.07408    -0.07185     0.02286
  largest force 3.4 meV/Å
point 14
DAV:  14    -0.708075900746E+03   -0.50350E-08   -0.63791E-08  5370   0.220E-03
   1 F= -.70807590E+03 E0= -.70807590E+03  d E =-.841181E-16  mag=    12.0000
  in kB      -2.96284    -3.94284    -2.88114     0.07423    -0.07159     0.02305
  largest force 4.0 meV/Å
```

The last point's cell, positions and forces are:

```
  volume of cell :     1554.92
      direct lattice vectors                 reciprocal lattice vectors
     9.308115700  0.021947300  0.007299200     0.107458927 -0.010942889  0.000006070
     1.357419600 13.329830100 -0.001386400    -0.000155776  0.075032770 -0.026959997
     0.458023500  4.504733400 12.534544100    -0.000062593  0.000014671  0.079776542

 POSITION                                       TOTAL-FORCE (eV/Angst)
 -----------------------------------------------------------------------------------
      1.91148     12.44702      3.23217        -0.000338      0.000241     -0.000372
      9.21351      5.41440      9.30921        -0.000012     -0.000432     -0.000045
      5.88355      5.78567      3.19019        -0.000208      0.000226      0.000229
      5.24265     12.07636      9.34992        -0.000068     -0.000214      0.000027
      4.32805     10.91044     10.29818        -0.000165     -0.000138      0.000109
      6.79867      6.95117      2.24195        -0.000010     -0.000113     -0.000015
      4.70174      4.49626      3.13350        -0.000003     -0.000219     -0.000026
      6.42389     13.36623      9.40656        -0.000124     -0.000029      0.000117
      8.85693      5.04656      7.42241        -0.000996      0.000378      0.000446
      2.26840     12.81545      5.11865         0.000523      0.000313      0.000092
      4.86760     11.71192      7.42162        -0.000168     -0.000746      0.000267
      6.25828      6.15026      5.11862         0.000008     -0.000074      0.000580
      9.97012     11.11610      3.13022         0.001270      0.000160     -0.000665
      1.15621      6.74421      9.41192        -0.001523     -0.000443      0.000355
      8.27011      4.20560     10.35785         0.000848     -0.000968      0.000261
      2.85373     13.65616      2.18293         0.000013      0.000748     -0.000328
      7.61511      8.10675      4.17316        -0.000374      0.000233      0.000114
      1.78286     16.09318     11.46021         0.000138     -0.000680     -0.000059
      2.66860     11.81694     11.51443        -0.000159     -0.000344     -0.000172
      2.78208     13.16203      7.55380        -0.000226     -0.000541      0.000074
      9.33950      1.76721      1.08105         0.000036      0.000684     -0.000002
      3.51105      9.75517      8.36701         0.000072     -0.000541      0.000168
      8.34363      4.69999      4.98708        -0.000352      0.000199      0.000208
      8.45813      6.04453      1.02591         0.000013     -0.000042      0.000278
      9.80688      8.61067     10.66627        -0.000319     -0.000043      0.000092
      0.95497      7.15591      7.04520        -0.000358      0.000024      0.000303
      4.26130      7.59624      5.37701        -0.000257      0.000255      0.000129
      1.31975      9.25056      1.87479         0.000156     -0.000199     -0.000349
      8.49326     12.67422     10.08227        -0.000169     -0.000235     -0.000027
      6.86473     10.26615      7.16311         0.000026     -0.000258      0.000216
     10.17154     10.70524      5.49676         0.000005     -0.000132      0.000177
      2.63294      5.18937      2.45754        -0.000086     -0.000336      0.000031
      3.61896     14.79324      4.19017         0.000051     -0.000008      0.000144
      5.72295      9.46329     11.41844        -0.000525     -0.000162      0.000544
      6.59426      5.17466     11.54147        -0.000226     -0.000010     -0.000279
      6.75806      6.48744      7.54021        -0.000099     -0.000295     -0.000137
      5.40484      8.39865      1.12058        -0.000148     -0.000077     -0.000102
      7.50526      3.06916      8.35011        -0.000395     -0.000094      0.000023
      4.36770     11.37522      5.00005        -0.000111     -0.000365      0.000063
      4.52967     12.68701      0.99939        -0.000139     -0.000062      0.000035
      5.81797     15.21719     10.62880        -0.000244     -0.000250     -0.000043
      6.28743     13.82787      7.08347        -0.000227     -0.000033      0.000131
      9.56651     14.26412      5.38836         0.000179      0.000281      0.000255
      5.30684      2.64481      1.91152         0.000076      0.000130      0.000186
      3.22829      5.98433     10.08135        -0.000224      0.000591      0.000195
      1.55840      3.59723      7.15275        -0.000331     -0.000270      0.000295
      4.83781      4.03466      5.45665         0.000259      0.000019      0.000226
      7.89723     11.87445      2.46051        -0.000024     -0.000402      0.000007
      3.35860      7.91741      2.94160         0.001434      0.000761     -0.002207
      7.77053      9.94664      9.59780        -0.000994     -0.001593     -0.001365
      7.34400      1.26276      2.94840         0.002584      0.002677      0.001332
      3.77755     16.59558      9.59339         0.001907      0.002428     -0.001519
 -----------------------------------------------------------------------------------
    total drift:                                0.008928      0.005464      0.000842
```

Strain 2 reversed is ε₂ = −1%.

```
point 1
DAV:  34    -0.708054812958E+03   -0.58183E-06   -0.15231E-06  7104   0.155E-02
   1 F= -.70805481E+03 E0= -.70805481E+03  d E =-.138898E-65  mag=    12.0000
  in kB       1.38424     4.90398     0.52847     0.21175     0.11499    -0.13933
  largest force 150.2 meV/Å
point 2
DAV:  15    -0.708079018113E+03    0.84619E-06   -0.44516E-06  7392   0.229E-02
   1 F= -.70807902E+03 E0= -.70807902E+03  d E =-.503336E-58  mag=    12.0000
  in kB      -1.34549    -0.41950    -1.65429     0.03798     0.12452    -0.09376
  largest force 16.0 meV/Å
point 3
DAV:  15    -0.708078783893E+03   -0.28562E-06   -0.17866E-05 10920   0.279E-02
   1 F= -.70807878E+03 E0= -.70807878E+03  d E =-.113159E-53  mag=    12.0000
  in kB      -1.49423    -0.62560    -1.50767     0.00357     0.04260     0.02352
  largest force 47.0 meV/Å
point 4
DAV:  49    -0.708079024278E+03   -0.22297E-05   -0.79888E-07  6912   0.905E-03
   1 F= -.70807902E+03 E0= -.70807902E+03  d E =-.113530E-51  mag=    12.0000
  in kB      -1.35952    -0.43373    -1.66618     0.04397     0.12426    -0.09549
  largest force 14.3 meV/Å
point 5
DAV:   8    -0.708079415187E+03    0.18335E-05   -0.15500E-05 10440   0.341E-02
   1 F= -.70807942E+03 E0= -.70807942E+03  d E =-.289643E-48  mag=    12.0000
  in kB      -1.38572    -0.23137    -1.42769    -0.06093     0.04093     0.00091
  largest force 14.2 meV/Å
point 6
DAV:  14    -0.708079449797E+03    0.67099E-07   -0.89216E-07  6640   0.884E-03
   1 F= -.70807945E+03 E0= -.70807945E+03  d E =-.188917E-45  mag=    12.0000
  in kB      -1.41415    -0.32403    -1.46670    -0.02763     0.06180    -0.02713
  largest force 11.0 meV/Å
point 7
DAV:  14    -0.708079441587E+03   -0.63119E-07   -0.87109E-07  6312   0.956E-03
   1 F= -.70807944E+03 E0= -.70807944E+03  d E =-.999239E-44  mag=    12.0000
  in kB      -1.38895    -0.32955    -1.47918    -0.03275     0.07552    -0.03686
  largest force 13.4 meV/Å
point 8
DAV:  14    -0.708079477991E+03   -0.29846E-07   -0.66453E-07  5904   0.962E-03
   1 F= -.70807948E+03 E0= -.70807948E+03  d E =-.406199E-42  mag=    12.0000
  in kB      -1.40311    -0.28461    -1.46771    -0.03937     0.05105    -0.00082
  largest force 3.8 meV/Å
point 9
DAV:  14    -0.708079485631E+03   -0.16757E-07   -0.45426E-07  5760   0.792E-03
   1 F= -.70807949E+03 E0= -.70807949E+03  d E =-.330112E-41  mag=    12.0000
  in kB      -1.40939    -0.29318    -1.45819    -0.04425     0.05226    -0.00531
  largest force 4.3 meV/Å
point 10
DAV:  14    -0.708079486143E+03   -0.59510E-07   -0.47245E-07  5760   0.802E-03
   1 F= -.70807949E+03 E0= -.70807949E+03  d E =-.197531E-40  mag=    12.0000
  in kB      -1.40759    -0.30351    -1.46127    -0.03649     0.05404    -0.00987
  largest force 4.8 meV/Å
point 11
DAV:  14    -0.708079486349E+03   -0.15847E-07   -0.92309E-08  5640   0.322E-03
   1 F= -.70807949E+03 E0= -.70807949E+03  d E =-.948592E-40  mag=    12.0000
  in kB      -1.40741    -0.30363    -1.46122    -0.03648     0.05446    -0.00971
  largest force 2.5 meV/Å
```

The last point's cell, positions and forces are:

```
  volume of cell :     1524.13
      direct lattice vectors                 reciprocal lattice vectors
     9.308115700  0.021512700  0.007299200     0.107458927 -0.011163957  0.000006070
     1.357419600 13.065873100 -0.001386400    -0.000155776  0.076548583 -0.026959998
     0.458023500  4.415530800 12.534544100    -0.000062593  0.000014968  0.079776542

 POSITION                                       TOTAL-FORCE (eV/Angst)
 -----------------------------------------------------------------------------------
      1.90020     12.20074      3.23403         0.000465      0.000080     -0.000466
      9.22467      5.30747      9.30750        -0.000425     -0.000486      0.000233
      5.86995      5.66946      3.19530         0.000207     -0.000266     -0.000009
      5.25625     11.83804      9.34474         0.000056      0.000113     -0.000204
      4.33934     10.67834     10.29631         0.000243     -0.000052     -0.000033
      6.78702      6.82928      2.24407        -0.000215     -0.000035      0.000045
      4.68061      4.38807      3.13984         0.000155     -0.000115     -0.000199
      6.44505     13.11997      9.39979        -0.000035     -0.000046      0.000248
      8.86249      4.94828      7.42085        -0.000146      0.000023     -0.000742
      2.26261     12.55910      5.12070        -0.000075      0.001172      0.000061
      4.87281     11.47981      7.41765         0.000050     -0.000360     -0.000884
      6.25267      6.02755      5.12259        -0.000321      0.000055      0.001078
      9.94632     10.88291      3.12946         0.001872     -0.000252     -0.000695
      1.17771      6.62647      9.41164        -0.001519      0.000467      0.000435
      8.27618      4.10484     10.35746        -0.001888     -0.000254      0.000657
      2.84953     13.40251      2.18437         0.000640      0.001318     -0.001585
      7.58029      7.99986      4.17368         0.000118     -0.000140      0.000368
      1.78698     15.73625     11.46991         0.000436     -0.000332     -0.000510
      2.68044     11.60094     11.49903        -0.000049      0.000048      0.000107
      2.76776     12.89454      7.56082         0.000324      0.000289     -0.000313
      9.33940      1.77150      1.07125        -0.000713      0.000258      0.000385
      3.54594      9.50728      8.36694        -0.000258      0.000366     -0.000263
      8.35758      4.61255      4.98050        -0.000329     -0.000602      0.000503
      8.44616      5.90724      1.04133         0.000065     -0.000256      0.000027
      9.83185      8.48144     10.67828         0.000223      0.000220      0.000162
      0.93567      7.06554      7.05175        -0.000258      0.000078      0.000062
      4.23382      7.43494      5.39279         0.000245     -0.000269      0.000624
      1.29280      9.02781      1.86284        -0.000013     -0.000020     -0.000088
      8.51681     12.42836     10.05927         0.000043     -0.000617     -0.000258
      6.89167     10.07282      7.14638         0.000058      0.000108     -0.000597
     10.18908     10.44228      5.48913         0.000228      0.000159      0.000047
      2.60940      5.08038      2.47962         0.000097      0.000565      0.000163
      2.23051      1.48581      4.19362        -0.000048     -0.000083     -0.000102
      5.72947      9.23869     11.43014         0.000132     -0.000155     -0.000138
      6.60407      5.09289     11.52778        -0.000104     -0.000222      0.000232
      6.74546      6.35587      7.54840        -0.000323     -0.000396      0.000018
      5.39735      8.26918      1.10986        -0.000002      0.000311      0.000317
      8.89507     16.02171      8.34798         0.000242     -0.000240     -0.000014
      4.37929     11.15137      4.99207         0.000332     -0.000114     -0.000242
      4.52106     12.41391      1.01364         0.000250      0.000028     -0.000109
      5.84729     14.95812     10.63950         0.000311     -0.000333      0.000075
      6.26511     13.60654      7.08389         0.000573     -0.000018     -0.000127
      9.54066     13.97121      5.40241         0.000519     -0.000003      0.000282
      5.27840      2.54943      1.90088        -0.000195      0.000407      0.000013
      3.25218      5.87007     10.06589         0.000078      0.000165     -0.000214
      1.58473      3.53664      7.13908        -0.000538     -0.000451     -0.000340
      4.85966      3.90138      5.45585        -0.000004     -0.000112      0.000155
      7.87203     11.63937      2.47548         0.000098     -0.000432      0.000177
      3.38209      7.81861      2.95568        -0.000545     -0.001357     -0.000013
      7.74421      9.69092      9.58320         0.000580      0.002425      0.000403
      7.37405      1.29918      2.96083        -0.000323      0.001681      0.001381
      3.75231     16.21009      9.58055        -0.000315     -0.002318     -0.000114
 -----------------------------------------------------------------------------------
    total drift:                               -0.002972      0.002667      0.004142
```

Strain 3 is ε₃ = 1%.

```
point 1
DAV:  46    -0.708041717983E+03   -0.25987E-05   -0.11700E-06  6912   0.109E-02
   1 F= -.70804172E+03 E0= -.70804172E+03  d E =-.292005E-54  mag=    12.0000
  in kB      -4.80190    -4.82147   -11.00136     0.13630    -0.13477    -0.51911
  largest force 191.4 meV/Å
point 2
DAV:  13    -0.708077777878E+03   -0.23291E-05   -0.17321E-05 11632   0.251E-02
   1 F= -.70807778E+03 E0= -.70807778E+03  d E =-.492711E-47  mag=    12.0000
  in kB      -3.02378    -2.76578    -3.38234     0.11136    -0.06679    -0.06747
  largest force 18.0 meV/Å
point 3
DAV:  10    -0.708078288992E+03    0.46572E-06   -0.14735E-05 10576   0.266E-02
   1 F= -.70807829E+03 E0= -.70807829E+03  d E =-.649318E-45  mag=    12.0000
  in kB      -2.89510    -2.94453    -3.49146     0.15850     0.02214     0.04057
  largest force 16.4 meV/Å
point 4
DAV:  33    -0.708078333493E+03    0.15503E-05   -0.50042E-06  7720   0.199E-02
   1 F= -.70807833E+03 E0= -.70807833E+03  d E =-.517109E-47  mag=    12.0001
  in kB      -2.80427    -2.86137    -3.40339     0.15069     0.02557     0.03671
  largest force 12.4 meV/Å
point 5
DAV:  11    -0.708078513808E+03    0.46282E-07   -0.10791E-05  9352   0.223E-02
   1 F= -.70807851E+03 E0= -.70807851E+03  d E =-.118692E-41  mag=    12.0000
  in kB      -2.92850    -2.86608    -3.55192     0.16303     0.01240     0.05422
  largest force 8.1 meV/Å
point 6
DAV:  42    -0.708078533706E+03   -0.56718E-06   -0.96273E-07  7800   0.989E-03
   1 F= -.70807853E+03 E0= -.70807853E+03  d E =-.507222E-16  mag=    12.0000
  in kB      -2.94005    -2.87488    -3.56152     0.16254     0.01286     0.05558
  largest force 6.8 meV/Å
point 7
DAV:  14    -0.708078567711E+03    0.26826E-07   -0.48368E-07  7530   0.596E-03
   1 F= -.70807857E+03 E0= -.70807857E+03  d E =-.500493E-15  mag=    12.0000
  in kB      -2.92059    -2.87839    -3.54742     0.15203     0.01228     0.04389
  largest force 5.8 meV/Å
point 8
DAV:  14    -0.708078559399E+03   -0.10943E-07   -0.40719E-07  6720   0.710E-03
   1 F= -.70807856E+03 E0= -.70807856E+03  d E =-.928063E-14  mag=    12.0000
  in kB      -2.91264    -2.87809    -3.55185     0.14995     0.01800     0.04442
  largest force 6.0 meV/Å
point 9
DAV:  14    -0.708077623322E+03    0.36576E-07   -0.22500E-06  7080   0.120E-02
   1 F= -.70807762E+03 E0= -.70807762E+03  d E =-.691043E-11  mag=    12.0000
  in kB      -2.89578    -2.92283    -3.57505     0.14547     0.04053     0.03204
  largest force 8.8 meV/Å
point 10
DAV:  14    -0.708078453458E+03    0.22264E-06   -0.55371E-07  6540   0.791E-03
   1 F= -.70807845E+03 E0= -.70807845E+03  d E =-.133269E-50  mag=    12.0000
  in kB      -2.91866    -2.90709    -3.56435     0.14723     0.02121     0.03946
  largest force 11.2 meV/Å
point 11
DAV:  14    -0.708078533053E+03   -0.66822E-07   -0.93864E-07  5955   0.899E-03
   1 F= -.70807853E+03 E0= -.70807853E+03  d E =-.105011E-31  mag=    12.0000
  in kB      -2.92558    -2.89576    -3.56317     0.14922     0.02059     0.04064
  largest force 18.7 meV/Å
point 12
DAV:  14    -0.708078395808E+03   -0.41982E-07   -0.52114E-07  5910   0.694E-03
   1 F= -.70807840E+03 E0= -.70807840E+03  d E =-.112503E-25  mag=    12.0000
  in kB      -2.90892    -2.87965    -3.54896     0.15762     0.02226     0.05361
  largest force 11.6 meV/Å
point 13
DAV:  14    -0.708078498550E+03   -0.85201E-07   -0.60791E-07  5970   0.850E-03
   1 F= -.70807850E+03 E0= -.70807850E+03  d E =-.166119E-20  mag=    12.0000
  in kB      -2.92659    -2.91146    -3.56481     0.14620     0.01780     0.03849
  largest force 8.3 meV/Å
point 14
DAV:  14    -0.708078485341E+03   -0.38417E-08   -0.31825E-07  5685   0.600E-03
   1 F= -.70807849E+03 E0= -.70807849E+03  d E =-.251769E-15  mag=    12.0000
  in kB      -2.91439    -2.91125    -3.55620     0.14727     0.01582     0.04320
  largest force 16.9 meV/Å
point 15
DAV:  14    -0.708078497365E+03   -0.12376E-07   -0.48060E-07  5745   0.712E-03
   1 F= -.70807850E+03 E0= -.70807850E+03  d E =-.362065E-15  mag=    12.0000
  in kB      -2.91753    -2.88305    -3.55402     0.14689     0.01501     0.04644
  largest force 12.5 meV/Å
point 16
DAV:  14    -0.708078494668E+03   -0.18488E-07   -0.44318E-07  5685   0.653E-03
   1 F= -.70807849E+03 E0= -.70807849E+03  d E =-.396826E-15  mag=    12.0000
  in kB      -2.92564    -2.90413    -3.55535     0.16158     0.02198     0.05088
  largest force 12.7 meV/Å
point 17
DAV:  14    -0.708078508919E+03    0.94529E-07   -0.45026E-07  5565   0.690E-03
   1 F= -.70807851E+03 E0= -.70807851E+03  d E =-.452831E-15  mag=    12.0000
  in kB      -2.92470    -2.91483    -3.56279     0.15677     0.02098     0.04499
  largest force 12.7 meV/Å
point 18
DAV:  14    -0.708078510122E+03   -0.50313E-07   -0.40199E-07  5475   0.637E-03
   1 F= -.70807851E+03 E0= -.70807851E+03  d E =-.492967E-15  mag=    12.0000
  in kB      -2.91295    -2.90486    -3.55304     0.15026     0.01597     0.04510
  largest force 11.9 meV/Å
point 19
DAV:  14    -0.708078518544E+03   -0.34095E-07   -0.39930E-07  5400   0.625E-03
   1 F= -.70807852E+03 E0= -.70807852E+03  d E =-.666748E-15  mag=    12.0000
  in kB      -2.92051    -2.89718    -3.55293     0.15186     0.01614     0.04871
  largest force 9.0 meV/Å
point 20
DAV:  14    -0.708078526779E+03   -0.21428E-07   -0.62656E-07  5265   0.839E-03
   1 F= -.70807853E+03 E0= -.70807853E+03  d E =-.705741E-15  mag=    12.0000
  in kB      -2.92284    -2.90775    -3.55954     0.15806     0.02145     0.04736
  largest force 21.2 meV/Å
point 21
DAV:  14    -0.708078561277E+03    0.98735E-08   -0.37797E-07  5685   0.638E-03
   1 F= -.70807856E+03 E0= -.70807856E+03  d E =-.865148E-15  mag=    12.0000
  in kB      -2.92230    -2.88120    -3.55008     0.15215     0.01194     0.04350
  largest force 7.5 meV/Å
point 22
DAV:  14    -0.708078561402E+03    0.85129E-09   -0.42314E-08  5250   0.227E-03
   1 F= -.70807856E+03 E0= -.70807856E+03  d E =-.970752E-15  mag=    12.0000
  in kB      -2.92118    -2.87943    -3.54819     0.15196     0.01226     0.04356
  largest force 3.2 meV/Å
```

The last point's cell, positions and forces are:

```
  volume of cell :     1554.92
      direct lattice vectors                 reciprocal lattice vectors
     9.308115700  0.021730000  0.007372200     0.107458927 -0.011052317  0.000006010
     1.357419600 13.197851600 -0.001400300    -0.000155776  0.075783098 -0.026693067
     0.458023500  4.460132100 12.659889500    -0.000062594  0.000014818  0.078986675

 POSITION                                       TOTAL-FORCE (eV/Angst)
 -----------------------------------------------------------------------------------
      1.92541     12.32788      3.28224         0.001854     -0.001239      0.000530
      9.19985      5.35609      9.38410        -0.001114      0.000700     -0.000498
      5.89046      5.72863      3.23664        -0.000046      0.000001     -0.000519
      5.23456     11.95731      9.42927         0.001383     -0.001682      0.000129
      4.32268     10.79143     10.38017        -0.000693     -0.000340      0.000717
      6.80272      6.89436      2.28586         0.000205     -0.000232     -0.000275
      4.70793      4.44096      3.16500        -0.000283     -0.000379     -0.000001
      6.41773     13.24438      9.50045         0.000137      0.000941      0.000180
      8.85107      4.99646      7.49500         0.000680     -0.000607      0.000015
      2.27426     12.68872      5.17107        -0.000474     -0.000233     -0.000088
      4.86799     11.59873      7.49889        -0.000413     -0.000463     -0.000901
      6.25722      6.08670      5.16717        -0.000168      0.000577      0.000480
      9.98208     11.00087      3.16600        -0.000091      0.002016     -0.001219
      1.14299      6.68293      9.50170        -0.000573     -0.000136      0.000179
      8.26503      4.14346     10.43650        -0.000552     -0.000782      0.001836
      2.86141     13.53932      2.22946        -0.001042      0.001433     -0.001592
      7.60175      8.05459      4.22222         0.000083      0.000170     -0.000552
      1.78688     15.91577     11.54621        -0.000433     -0.000533      0.000383
      2.66928     11.70184     11.60197        -0.000111     -0.000275     -0.000301
      2.76855     13.02692      7.61473        -0.000274     -0.000442      0.000087
      9.33992      1.76705      1.11899         0.000474      0.000132     -0.000707
      3.52355      9.63095      8.44402        -0.000518     -0.000453      0.000729
      8.35677      4.65880      5.05123         0.000525      0.000337      0.000077
      8.45597      5.98320      1.06441        -0.000102      0.000381     -0.000151
      9.78661      8.52718     10.78350         0.001430      0.000554     -0.000341
      0.93341      7.11903      7.13939         0.000131     -0.000094      0.000167
      4.24499      7.51118      5.42896        -0.000051      0.000050      0.000291
      1.33828      9.15732      1.88318        -0.001234     -0.000933      0.000755
      8.48534     12.55093     10.17699        -0.000201      0.000010      0.000233
      6.88024     10.17428      7.23714         0.000200     -0.000551     -0.000080
     10.19212     10.56610      5.52823        -0.000317     -0.000098     -0.000329
      2.64035      5.13442      2.48834         0.000045     -0.000459     -0.000397
      3.61004     14.67854      4.24187        -0.000038     -0.000416     -0.000173
      5.72022      9.35662     11.51249        -0.000264     -0.000241      0.000293
      6.59904      5.11652     11.63158        -0.000524     -0.001122     -0.000180
      6.73728      6.41317      7.59750        -0.000096      0.000500     -0.000018
      5.40559      8.32952      1.15344         0.000194     -0.000193     -0.000074
      7.51564      3.00593      8.42347         0.000184      0.000030      0.000307
      4.38801     11.27184      5.06871        -0.000176     -0.000694     -0.000153
      4.52773     12.56622      1.03512         0.000480      0.000730      0.000209
      5.80361     15.07566     10.74631         0.000897     -0.000371      0.000815
      6.27416     13.72584      7.18082         0.000098     -0.000005      0.000405
      9.55550     14.11276      5.44432         0.000081     -0.000076      0.000399
      5.32199      2.60957      1.91920        -0.000238      0.000488     -0.000746
      3.21647      5.92701     10.16957        -0.000063      0.000495      0.000014
      1.56999      3.57278      7.22074        -0.000012     -0.000203     -0.000332
      4.85122      3.95940      5.48464        -0.000031     -0.000264     -0.000149
      7.90867     11.75723      2.49813        -0.000007     -0.000747     -0.000075
      3.37605      7.86496      2.99058         0.002195      0.002150     -0.000847
      7.74968      9.82012      9.67521        -0.001747     -0.000182     -0.000226
      7.36368      1.28135      3.00410        -0.000325      0.000886      0.001663
      3.76211     16.40279      9.66032         0.000935      0.001864      0.000031
 -----------------------------------------------------------------------------------
    total drift:                                0.000485      0.001739      0.002165
```

Strain 3 reversed is ε₃ = −1%.

```
point 1
DAV:  59    -0.708043693695E+03    0.21909E-05   -0.95576E-07  6912   0.104E-02
   1 F= -.70804369E+03 E0= -.70804369E+03  d E =-.578085E-46  mag=    12.0000
  in kB       0.39760     0.57598     7.25343    -0.14449     0.19179     0.59452
  largest force 208.8 meV/Å
point 2
DAV:  39    -0.708079999776E+03    0.67138E-06   -0.46141E-07  7800   0.658E-03
   1 F= -.70808000E+03 E0= -.70808000E+03  d E =-.114838E-15  mag=    12.0000
  in kB      -1.36246    -1.57963    -0.31814    -0.11259     0.14072     0.13664
  largest force 26.0 meV/Å
point 3
DAV:  11    -0.708080261793E+03    0.40636E-06   -0.22197E-06  7920   0.148E-02
   1 F= -.70808026E+03 E0= -.70808026E+03  d E =-.212715E-13  mag=    12.0000
  in kB      -1.30313    -1.42827    -0.51895    -0.17902     0.02354     0.07789
  largest force 23.5 meV/Å
point 4
DAV:   8    -0.708080461241E+03    0.25869E-05   -0.10889E-05 11550   0.219E-02
   1 F= -.70808046E+03 E0= -.70808046E+03  d E =-.371159E-12  mag=    12.0000
  in kB      -1.31683    -1.42056    -0.63985    -0.16290     0.00703     0.02561
  largest force 11.4 meV/Å
point 5
DAV:  10    -0.708080361185E+03    0.10627E-05   -0.19110E-05 13065   0.230E-02
   1 F= -.70808036E+03 E0= -.70808036E+03  d E =-.290185E-11  mag=    12.0000
  in kB      -1.32419    -1.52971    -0.60903    -0.15212     0.02613     0.05423
  largest force 16.3 meV/Å
point 6
DAV:  14    -0.708080451348E+03   -0.33346E-07   -0.79451E-07  6720   0.944E-03
   1 F= -.70808045E+03 E0= -.70808045E+03  d E =-.676430E-77  mag=    12.0000
  in kB      -1.30629    -1.45879    -0.53477    -0.17714     0.04054     0.06110
  largest force 14.9 meV/Å
point 7
DAV:  19    -0.708079037042E+03   -0.74638E-06   -0.80480E-06  8745   0.238E-02
   1 F= -.70807904E+03 E0= -.70807904E+03  d E =-.590049E-52  mag=    12.0000
  in kB      -1.43841    -1.29160    -0.55686    -0.24051     0.04557     0.05798
  largest force 34.2 meV/Å
point 8
DAV:  40    -0.708080499665E+03   -0.10038E-05   -0.13895E-06  7800   0.118E-02
   1 F= -.70808050E+03 E0= -.70808050E+03  d E =-.476385E-25  mag=    12.0000
  in kB      -1.32460    -1.42773    -0.64729    -0.16448     0.00799     0.02684
  largest force 7.6 meV/Å
point 9
DAV:  14    -0.708080389211E+03    0.21995E-06   -0.54434E-07  7800   0.728E-03
   1 F= -.70808039E+03 E0= -.70808039E+03  d E =-.140163E-20  mag=    12.0000
  in kB      -1.33424    -1.45520    -0.57845    -0.15430     0.01878     0.03500
  largest force 17.2 meV/Å
point 10
DAV:  14    -0.708080521880E+03   -0.20940E-07   -0.41531E-07  6720   0.634E-03
   1 F= -.70808052E+03 E0= -.70808052E+03  d E =-.325153E-14  mag=    12.0000
  in kB      -1.32087    -1.46131    -0.57710    -0.15304     0.02576     0.04404
  largest force 7.8 meV/Å
point 11
DAV:  14    -0.708080444655E+03    0.11481E-07   -0.44503E-07  6720   0.674E-03
   1 F= -.70808044E+03 E0= -.70808044E+03  d E =-.342614E-65  mag=    12.0000
  in kB      -1.32181    -1.48030    -0.56505    -0.14325     0.01316     0.06119
  largest force 10.8 meV/Å
point 12
DAV:  14    -0.708080231611E+03    0.20817E-07   -0.37860E-07  6630   0.629E-03
   1 F= -.70808023E+03 E0= -.70808023E+03  d E =-.123660E-48  mag=    12.0000
  in kB      -1.30376    -1.53135    -0.54539    -0.13713     0.00411     0.09121
  largest force 12.4 meV/Å
point 13
DAV:  14    -0.708080438239E+03    0.41473E-09   -0.56135E-07  5925   0.734E-03
   1 F= -.70808044E+03 E0= -.70808044E+03  d E =-.167897E-35  mag=    12.0000
  in kB      -1.31579    -1.49878    -0.55228    -0.14820     0.00873     0.06684
  largest force 10.4 meV/Å
point 14
DAV:  14    -0.708080292708E+03    0.77183E-07   -0.29116E-07  5940   0.566E-03
   1 F= -.70808029E+03 E0= -.70808029E+03  d E =-.262369E-25  mag=    12.0000
  in kB      -1.31277    -1.53133    -0.55111    -0.14222     0.00668     0.07597
  largest force 19.5 meV/Å
point 15
DAV:  14    -0.708080402053E+03    0.31345E-07   -0.41952E-07  5790   0.640E-03
   1 F= -.70808040E+03 E0= -.70808040E+03  d E =-.215943E-18  mag=    12.0000
  in kB      -1.31162    -1.50804    -0.56288    -0.13660     0.01197     0.07392
  largest force 9.6 meV/Å
point 16
DAV:  14    -0.708080384151E+03   -0.17368E-07   -0.41931E-07  5865   0.652E-03
   1 F= -.70808038E+03 E0= -.70808038E+03  d E =-.413701E-18  mag=    12.0000
  in kB      -1.30766    -1.51421    -0.55949    -0.13228     0.01260     0.07008
  largest force 21.5 meV/Å
point 17
DAV:  14    -0.708080407922E+03   -0.46071E-07   -0.43617E-07  5610   0.636E-03
   1 F= -.70808041E+03 E0= -.70808041E+03  d E =-.696351E-18  mag=    12.0000
  in kB      -1.31874    -1.50080    -0.55701    -0.13439     0.00901     0.07338
  largest force 12.7 meV/Å
point 18
DAV:  14    -0.708080414359E+03   -0.92623E-08   -0.40953E-07  5715   0.628E-03
   1 F= -.70808041E+03 E0= -.70808041E+03  d E =-.137533E-17  mag=    12.0000
  in kB      -1.32979    -1.46866    -0.56576    -0.14007     0.01363     0.07327
  largest force 10.9 meV/Å
point 19
DAV:  14    -0.708080432422E+03   -0.31469E-07   -0.28266E-07  5730   0.574E-03
   1 F= -.70808043E+03 E0= -.70808043E+03  d E =-.114158E-17  mag=    12.0000
  in kB      -1.30624    -1.49906    -0.55813    -0.13702     0.02289     0.06586
  largest force 7.7 meV/Å
point 20
DAV:  40    -0.708080499707E+03   -0.83795E-06   -0.13839E-06  7800   0.118E-02
   1 F= -.70808050E+03 E0= -.70808050E+03  d E =-.476297E-25  mag=    12.0000
  in kB      -1.32455    -1.42770    -0.64726    -0.16449     0.00800     0.02684
  largest force 7.6 meV/Å
point 21
DAV:  14    -0.708080389210E+03    0.38666E-06   -0.53122E-07  7770   0.802E-03
   1 F= -.70808039E+03 E0= -.70808039E+03  d E =-.119393E-20  mag=    12.0000
  in kB      -1.33427    -1.45542    -0.57873    -0.15436     0.01877     0.03491
  largest force 17.3 meV/Å
point 22
DAV:  14    -0.708080458159E+03   -0.80770E-07   -0.54193E-07  6780   0.761E-03
   1 F= -.70808046E+03 E0= -.70808046E+03  d E =-.122439E-14  mag=    12.0000
  in kB      -1.31720    -1.41997    -0.64090    -0.16393     0.00744     0.02572
  largest force 8.9 meV/Å
point 23
DAV:  14    -0.708080458021E+03   -0.13752E-07   -0.13135E-07  6720   0.365E-03
   1 F= -.70808046E+03 E0= -.70808046E+03  d E =-.416109E-64  mag=    12.0000
  in kB      -1.31882    -1.42082    -0.64276    -0.16350     0.00805     0.02625
  largest force 8.2 meV/Å
```

The last point's cell, positions and forces are:

```
  volume of cell :     1524.13
      direct lattice vectors                 reciprocal lattice vectors
     9.308115700  0.021730000  0.007226200     0.107458927 -0.011052317  0.000006131
     1.357419600 13.197851600 -0.001372500    -0.000155776  0.075783098 -0.027232321
     0.458023500  4.460132100 12.409198700    -0.000062593  0.000014818  0.080582365

 POSITION                                       TOTAL-FORCE (eV/Angst)
 -----------------------------------------------------------------------------------
      1.89141     12.32371      3.18698         0.000340      0.002997      0.003302
      9.23349      5.35958      9.22847        -0.000563     -0.003397     -0.002948
      5.86186      5.72724      3.14734         0.000604      0.002401      0.004143
      5.26418     11.95829      9.26766        -0.000249     -0.001785     -0.003764
      4.34355     10.79735     10.21434         0.000247     -0.000413      0.000586
      6.78294      6.88820      2.20114         0.000131      0.000250     -0.000828
      4.67461      4.44307      3.10701        -0.000129     -0.001574      0.001943
      6.45088     13.24294      9.30769         0.000484      0.001152     -0.002083
      8.86463      4.99571      7.34353        -0.001226      0.000714      0.001318
      2.26034     12.68832      5.07178         0.000933     -0.000888     -0.002056
      4.87386     11.59420      7.34185         0.000349      0.000357      0.000384
      6.25171      6.09088      5.07339         0.001215      0.000410     -0.000140
      9.94332     10.99942      3.09695         0.000761      0.001915     -0.004383
      1.18128      6.68407      9.31862        -0.000958     -0.002398      0.007114
      8.27946      4.15606     10.27230        -0.001354     -0.007750     -0.002389
      2.84540     13.52670      2.14295         0.001210      0.006458      0.002362
      7.59299      8.05242      4.12707        -0.000035     -0.000490     -0.001039
      1.78562     15.90641     11.37508         0.000608     -0.000132      0.001452
      2.67564     11.71136     11.41080         0.000104      0.000666     -0.000389
      2.78417     13.03274      7.50289        -0.000597     -0.000196     -0.001124
      9.33953      1.77633      1.03961        -0.000332      0.000227     -0.001706
      3.53345      9.63239      8.28886         0.000131     -0.000123      0.001057
      8.34090      4.65164      4.91241         0.000688      0.000382      0.000987
      8.45071      5.97438      1.00434         0.000024     -0.000827      0.000758
      9.84390      8.55830     10.56241         0.000320      0.000728     -0.000796
      0.95084      7.10236      6.95460        -0.000274     -0.000072      0.002081
      4.24942      7.52140      5.34118        -0.000674      0.000123     -0.000328
      1.28095      9.12544      1.85310        -0.000034     -0.000676      0.000377
      8.52562     12.55414      9.96428        -0.000471      0.000123      0.000130
      6.87655     10.16428      7.07390         0.000803      0.000175      0.000554
     10.17490     10.58130      5.46100         0.000117     -0.000225     -0.001903
      2.60047      5.13296      2.45026         0.000161     -0.000606     -0.000235
      3.60047     14.67040      4.14629        -0.000289     -0.000105     -0.000911
      5.72975      9.34464     11.33677        -0.000061     -0.000553      0.001320
      6.60087      5.13984     11.43688        -0.000378      0.000631     -0.001194
      6.76327      6.42766      7.49046        -0.000402     -0.000551     -0.001718
      5.39775      8.34201      1.07871        -0.000070      0.000440     -0.001314
      7.52401      3.01374      8.26849         0.000553     -0.000106      0.000657
      4.36224     11.25718      4.92491         0.000720      0.000297      0.001152
      4.52470     12.54378      0.97875         0.000736     -0.000863      0.001109
      5.86197     15.10183     10.52172        -0.000418     -0.000949      0.000367
      6.28009     13.70932      6.98757        -0.000543     -0.000190      0.000928
      9.55430     14.12341      5.34765        -0.000410      0.000180     -0.000086
      5.26323      2.58363      1.89354         0.000528      0.000432     -0.000629
      3.25878      5.93145      9.97251         0.000328      0.000376     -0.000621
      1.57040      3.56030      7.06725         0.000633      0.000037      0.000243
      4.84461      3.97653      5.42724         0.000278     -0.000659     -0.000983
      7.86600     11.75278      2.44369        -0.000025     -0.000352      0.000406
      3.36422      7.86509      2.90556        -0.002963      0.003140      0.004583
      7.76354      9.82319      9.50941         0.001036     -0.001831     -0.003161
      7.35252      1.27453      2.90509        -0.000696      0.003388      0.000226
      3.77282     16.41070      9.50970        -0.000890     -0.000290     -0.002811
 -----------------------------------------------------------------------------------
    total drift:                               -0.004884     -0.000712     -0.000589
```

Strain 4 is ε₄ = 1.5%.

```
point 1
DAV:  47    -0.708056710611E+03   -0.31299E-06   -0.83337E-07  6912   0.988E-03
   1 F= -.70805671E+03 E0= -.70805671E+03  d E =-.160714E-51  mag=    12.0000
  in kB      -1.94476    -2.29022    -2.42132     0.31097    -4.11842     0.19618
  largest force 221.6 meV/Å
point 2
DAV:  13    -0.708077057612E+03   -0.44343E-06   -0.53952E-06  8256   0.183E-02
   1 F= -.70807706E+03 E0= -.70807706E+03  d E =-.306204E-46  mag=    12.0000
  in kB      -1.81168    -2.28363    -2.21088    -0.02027    -1.13915     0.35706
  largest force 18.3 meV/Å
point 3
DAV:  13    -0.708076859756E+03   -0.10301E-05   -0.19337E-05 11816   0.253E-02
   1 F= -.70807686E+03 E0= -.70807686E+03  d E =-.101943E-43  mag=    12.0000
  in kB      -1.82032    -2.28443    -2.12559    -0.07444    -1.13918     0.30369
  largest force 27.9 meV/Å
point 4
DAV:  35    -0.708077084822E+03   -0.88014E-06   -0.26296E-06  7136   0.187E-02
   1 F= -.70807708E+03 E0= -.70807708E+03  d E =-.125128E-65  mag=    12.0000
  in kB      -1.80654    -2.27980    -2.20577    -0.01929    -1.13737     0.35597
  largest force 17.4 meV/Å
point 5
DAV:  10    -0.708077234508E+03    0.83257E-06   -0.53674E-06  8072   0.233E-02
   1 F= -.70807723E+03 E0= -.70807723E+03  d E =-.133327E-54  mag=    12.0000
  in kB      -1.86644    -2.20455    -2.09980    -0.05835    -1.28467     0.32240
  largest force 22.2 meV/Å
point 6
DAV:  14    -0.708077291430E+03   -0.40782E-07   -0.88847E-07  6912   0.102E-02
   1 F= -.70807729E+03 E0= -.70807729E+03  d E =-.172200E-43  mag=    12.0000
  in kB      -1.85013    -2.26143    -2.10019    -0.05252    -1.28784     0.35047
  largest force 13.5 meV/Å
point 7
DAV:  21    -0.708068941977E+03   -0.15617E-05   -0.72421E-06  8344   0.187E-02
   1 F= -.70806894E+03 E0= -.70806894E+03  d E =-.530001E-43  mag=    12.0000
  in kB      -1.75900    -2.73338    -2.03188     0.07979    -1.31952     0.55219
  largest force 41.3 meV/Å
point 8
DAV:  18    -0.708076614702E+03    0.23340E-05   -0.14152E-05 10320   0.233E-02
   1 F= -.70807661E+03 E0= -.70807661E+03  d E =-.301819E-42  mag=    12.0000
  in kB      -1.57232    -2.20476    -1.87184    -0.02719    -1.23484     0.42642
  largest force 70.9 meV/Å
point 9
DAV:  14    -0.708077190611E+03   -0.89422E-08   -0.15730E-06  6000   0.130E-02
   1 F= -.70807719E+03 E0= -.70807719E+03  d E =-.436180E-41  mag=    12.0000
  in kB      -1.83242    -2.32530    -2.09933    -0.06135    -1.27633     0.36872
  largest force 23.3 meV/Å
point 10
DAV:  30    -0.708077320088E+03   -0.21281E-05   -0.22822E-05 12048   0.289E-02
   1 F= -.70807732E+03 E0= -.70807732E+03  d E =-.110445E-68  mag=    12.0000
  in kB      -1.75000    -2.15995    -1.99703    -0.05525    -1.28701     0.34892
  largest force 5.9 meV/Å
point 11
DAV:  14    -0.708077343579E+03    0.32085E-06   -0.75709E-07  6912   0.935E-03
   1 F= -.70807734E+03 E0= -.70807734E+03  d E =-.373348E-50  mag=    12.0000
  in kB      -1.84907    -2.25219    -2.14745    -0.04206    -1.24930     0.33968
  largest force 9.5 meV/Å
point 12
DAV:  14    -0.708077293355E+03    0.25993E-06   -0.71961E-07  6912   0.990E-03
   1 F= -.70807729E+03 E0= -.70807729E+03  d E =-.774590E-46  mag=    12.0000
  in kB      -1.86979    -2.22032    -2.17812    -0.04821    -1.21942     0.32452
  largest force 19.2 meV/Å
point 13
DAV:  30    -0.708077320088E+03   -0.21277E-05   -0.22822E-05 12048   0.289E-02
   1 F= -.70807732E+03 E0= -.70807732E+03  d E =-.110445E-68  mag=    12.0000
  in kB      -1.75000    -2.15995    -1.99703    -0.05525    -1.28701     0.34892
  largest force 5.9 meV/Å
point 14
DAV:  14    -0.708077343516E+03    0.31113E-06   -0.77327E-07  6912   0.951E-03
   1 F= -.70807734E+03 E0= -.70807734E+03  d E =-.375596E-50  mag=    12.0000
  in kB      -1.84954    -2.25215    -2.14753    -0.04199    -1.24942     0.33953
  largest force 9.6 meV/Å
point 15
DAV:  14    -0.708077276308E+03    0.55668E-07   -0.10044E-06  6912   0.112E-02
   1 F= -.70807728E+03 E0= -.70807728E+03  d E =-.806584E-46  mag=    12.0000
  in kB      -1.86932    -2.21433    -2.18047    -0.04823    -1.21547     0.32254
  largest force 27.2 meV/Å
point 16
DAV:  14    -0.708077305308E+03    0.84328E-08   -0.80597E-07  6552   0.104E-02
   1 F= -.70807731E+03 E0= -.70807731E+03  d E =-.343113E-43  mag=    12.0000
  in kB      -1.86243    -2.24314    -2.14969    -0.04864    -1.23479     0.33491
  largest force 11.5 meV/Å
point 17
DAV:  14    -0.708077282981E+03   -0.13599E-07   -0.99758E-07  6288   0.955E-03
   1 F= -.70807728E+03 E0= -.70807728E+03  d E =-.184305E-41  mag=    12.0000
  in kB      -1.84684    -2.27868    -2.12073    -0.06088    -1.27659     0.34284
  largest force 14.3 meV/Å
point 18
DAV:  14    -0.708076928470E+03    0.65567E-06   -0.27941E-06  6576   0.131E-02
   1 F= -.70807693E+03 E0= -.70807693E+03  d E =-.207617E-41  mag=    12.0000
  in kB      -1.82996    -2.36768    -2.12947    -0.06118    -1.27621     0.33952
  largest force 28.8 meV/Å
point 19
DAV:  14    -0.708077268979E+03    0.22992E-07   -0.97974E-07  5760   0.107E-02
   1 F= -.70807727E+03 E0= -.70807727E+03  d E =-.138101E-40  mag=    12.0000
  in kB      -1.84538    -2.31645    -2.15061    -0.04185    -1.24800     0.34022
  largest force 5.8 meV/Å
point 20
DAV:  14    -0.708077204217E+03   -0.50793E-07   -0.75584E-07  5760   0.917E-03
   1 F= -.70807720E+03 E0= -.70807720E+03  d E =-.341013E-40  mag=    12.0000
  in kB      -1.84047    -2.29367    -2.15446    -0.03344    -1.22767     0.34119
  largest force 26.3 meV/Å
point 21
DAV:  35    -0.708077287633E+03    0.11040E-05   -0.16524E-06  7104   0.133E-02
   1 F= -.70807729E+03 E0= -.70807729E+03  d E =-.433701E-58  mag=    12.0000
  in kB      -1.82351    -2.29397    -2.12505    -0.03810    -1.24879     0.33811
  largest force 8.5 meV/Å
point 22
DAV:  14    -0.708077347262E+03    0.26492E-06   -0.97954E-07  6912   0.106E-02
   1 F= -.70807735E+03 E0= -.70807735E+03  d E =-.530043E-47  mag=    12.0000
  in kB      -1.85746    -2.24183    -2.14864    -0.04907    -1.25022     0.35462
  largest force 23.9 meV/Å
point 23
DAV:  14    -0.708077270979E+03    0.55225E-07   -0.85263E-07  6912   0.968E-03
   1 F= -.70807727E+03 E0= -.70807727E+03  d E =-.118468E-43  mag=    12.0000
  in kB      -1.83908    -2.31045    -2.14182    -0.04231    -1.24830     0.33827
  largest force 28.0 meV/Å
point 24
DAV:  35    -0.708077287633E+03    0.11045E-05   -0.16524E-06  7104   0.133E-02
   1 F= -.70807729E+03 E0= -.70807729E+03  d E =-.433701E-58  mag=    12.0000
  in kB      -1.82351    -2.29397    -2.12505    -0.03810    -1.24879     0.33811
  largest force 8.5 meV/Å
point 25
DAV:  14    -0.708077301834E+03    0.27969E-07   -0.44637E-07  6912   0.630E-03
   1 F= -.70807730E+03 E0= -.70807730E+03  d E =-.393021E-47  mag=    12.0000
  in kB      -1.85478    -2.32686    -2.15950    -0.04083    -1.24818     0.33828
  largest force 8.0 meV/Å
```

The last point's cell, positions and forces are:

```
  volume of cell :     1539.43
      direct lattice vectors                 reciprocal lattice vectors
     9.308115700  0.021784700  0.007462200     0.107458927 -0.011052985  0.000088967
     1.357419600 13.197841200  0.097597500    -0.000155775  0.075989572 -0.027529919
     0.458023500  4.554141200 12.567995100    -0.000062594 -0.000583539  0.079780918

 POSITION                                       TOTAL-FORCE (eV/Angst)
 -----------------------------------------------------------------------------------
      1.90016     12.35581      3.33054         0.000527     -0.000921      0.000480
      9.22466      5.42194      9.34362        -0.000910      0.000821      0.000173
      5.87847      5.75552      3.23587         0.000171      0.000102     -0.000455
      5.24763     12.02451      9.43693        -0.000020      0.000029      0.000687
      4.32874     10.86683     10.38953         0.000090      0.000098     -0.000151
      6.79702      6.91409      2.28396        -0.000158     -0.000071      0.000234
      4.69547      4.46763      3.17910         0.000249      0.000148      0.000085
      6.43126     13.31186      9.49277        -0.000373     -0.000252      0.000068
      8.86682      5.05303      7.45709         0.000320      0.000433      0.001008
      2.25889     12.72631      5.21646        -0.000557      0.000201     -0.000514
      4.87046     11.65446      7.51001         0.000583      0.000900     -0.000297
      6.25510      6.12475      5.16317        -0.000388      0.000584      0.000913
      9.95689     11.02773      3.22636        -0.000601      0.002393     -0.001019
      1.16740      6.75033      9.44962         0.000731     -0.001429      0.000625
      8.27264      4.22262     10.39407        -0.001739      0.000262     -0.000431
      2.85251     13.55335      2.27876         0.001597      0.000672      0.000426
      7.58912      8.09194      4.21246         0.000384      0.000180      0.000185
      1.79053     15.99429     11.60692         0.000321     -0.000005     -0.000231
      2.67071     11.78820     11.59614        -0.000019     -0.000106      0.000096
      2.77132     13.07912      7.65011        -0.000010     -0.000005     -0.000167
      9.33510      1.78158      1.06507        -0.000285     -0.000241      0.000058
      3.53566      9.68836      8.46183        -0.000604     -0.000274      0.000180
      8.35523      4.70167      5.02297        -0.000049     -0.000018      0.000295
      8.45546      5.99356      1.07724        -0.000266      0.000457     -0.000299
      9.82509      8.61277     10.71450        -0.000162      0.000493     -0.000480
      0.94601      7.17017      7.08546         0.000253      0.000313      0.000537
      4.24817      7.55089      5.43828         0.000149     -0.000465      0.000764
      1.29918      9.16589      1.96078         0.000032     -0.000510      0.000682
      8.50270     12.61600     10.15247        -0.000807     -0.004303     -0.000498
      6.87665     10.22721      7.23527        -0.000048      0.000951     -0.000807
     10.17874     10.61010      5.59055        -0.000324      0.000204     -0.000156
      2.62385      5.16315      2.51921         0.000500      0.003220      0.000474
      3.59217     14.71216      4.28294         0.000225     -0.000484      0.000556
      5.72646      9.43259     11.52200        -0.001743      0.000227      0.000959
      6.60015      5.21052     11.56707         0.000191      0.000187      0.000327
      6.75529      6.46937      7.58328         0.000139     -0.000035      0.000113
      5.39916      8.34850      1.15191         0.001316     -0.000258     -0.000518
      7.53422      3.06571      8.38857        -0.000124      0.000344     -0.000371
      4.36964     11.30888      5.09027        -0.000048      0.000299     -0.000000
      4.52512     12.56527      1.10621         0.000249      0.000135      0.000064
      5.84036     15.15787     10.72984         0.000400     -0.000657     -0.000214
      6.26998     13.77986      7.17232         0.000077     -0.000378      0.000328
      9.54877     14.15757      5.49951        -0.000054     -0.000583     -0.000004
      5.28642      2.62196      1.94149        -0.000321      0.000327      0.000082
      3.24250      5.99501     10.10858         0.000047     -0.000109     -0.000240
      1.57786      3.62330      7.17275         0.000214     -0.000071      0.000605
      4.85663      3.99843      5.49929        -0.000174      0.000217      0.000095
      7.88202     11.78347      2.56679        -0.000217     -0.000135      0.000224
      3.38453      7.89695      2.99865        -0.003524     -0.002714      0.001527
      7.74022      9.88048      9.67436         0.005149      0.005814     -0.001732
      7.36692      1.30276      2.95406        -0.000539     -0.004160     -0.001642
      3.75804     16.47475      9.71809         0.000152     -0.001824     -0.002626
 -----------------------------------------------------------------------------------
    total drift:                               -0.002632     -0.008151     -0.001036
```

Strain 4 reversed is ε₄ = −1.5%.

```
point 1
DAV:  32    -0.708056619113E+03   -0.10243E-05   -0.76069E-06  8096   0.217E-02
   1 F= -.70805662E+03 E0= -.70805662E+03  d E =-.543279E-60  mag=    12.0001
  in kB      -2.46820    -1.94821    -1.91432    -0.31482     4.15988    -0.24826
  largest force 216.3 meV/Å
point 2
DAV:  11    -0.708077133891E+03   -0.17515E-05   -0.14079E-05 10904   0.219E-02
   1 F= -.70807713E+03 E0= -.70807713E+03  d E =-.522807E-49  mag=    12.0000
  in kB      -2.66384    -2.06750    -2.08327     0.02745     1.17795    -0.38491
  largest force 21.7 meV/Å
point 3
DAV:  14    -0.708076099454E+03   -0.10310E-05   -0.58327E-06  8248   0.193E-02
   1 F= -.70807610E+03 E0= -.70807610E+03  d E =-.191303E-43  mag=    12.0000
  in kB      -2.56605    -2.12673    -2.28207     0.10293     1.22664    -0.43835
  largest force 47.3 meV/Å
point 4
DAV:  13    -0.708077216543E+03    0.19021E-05   -0.14340E-05 10544   0.184E-02
   1 F= -.70807722E+03 E0= -.70807722E+03  d E =-.250273E-40  mag=    12.0000
  in kB      -2.55117    -2.11517    -2.23671     0.10238     1.35910    -0.37869
  largest force 7.7 meV/Å
point 5
DAV:  30    -0.708077035498E+03    0.20759E-05   -0.14361E-05 10296   0.222E-02
   1 F= -.70807704E+03 E0= -.70807704E+03  d E =-.215533E-59  mag=    11.9998
  in kB      -3.48772    -3.05234    -3.17028     0.12020     1.33454    -0.35158
  largest force 12.0 meV/Å
point 6
DAV:  14    -0.708077202326E+03    0.75073E-07   -0.16276E-06  7000   0.116E-02
   1 F= -.70807720E+03 E0= -.70807720E+03  d E =-.151578E-44  mag=    12.0000
  in kB      -2.49571    -1.94384    -2.08136     0.06004     1.27353    -0.37510
  largest force 17.0 meV/Å
point 7
DAV:  14    -0.708077328938E+03    0.22884E-06   -0.69373E-07  6912   0.940E-03
   1 F= -.70807733E+03 E0= -.70807733E+03  d E =-.511997E-41  mag=    12.0000
  in kB      -2.49867    -2.00657    -2.11484     0.06064     1.28322    -0.34904
  largest force 6.6 meV/Å
point 8
DAV:  14    -0.708077362657E+03    0.13132E-06   -0.67225E-07  6528   0.100E-02
   1 F= -.70807736E+03 E0= -.70807736E+03  d E =-.782895E-38  mag=    12.0000
  in kB      -2.57200    -2.06296    -2.17411     0.08789     1.29017    -0.34876
  largest force 4.6 meV/Å
point 9
DAV:  14    -0.708077315116E+03    0.68088E-07   -0.67553E-07  6192   0.932E-03
   1 F= -.70807732E+03 E0= -.70807732E+03  d E =-.157382E-35  mag=    12.0000
  in kB      -2.57707    -2.08960    -2.17000     0.09804     1.27394    -0.34401
  largest force 6.2 meV/Å
point 10
DAV:  33    -0.708077422036E+03    0.19541E-05   -0.37690E-06  7584   0.143E-02
   1 F= -.70807742E+03 E0= -.70807742E+03  d E =-.382050E-51  mag=    12.0001
  in kB      -2.54263    -2.03176    -2.14540     0.08916     1.29034    -0.35019
  largest force 1.9 meV/Å
point 11
DAV:  14    -0.708077376659E+03    0.30393E-06   -0.77514E-07  6912   0.959E-03
   1 F= -.70807738E+03 E0= -.70807738E+03  d E =-.401306E-43  mag=    12.0000
  in kB      -2.54418    -2.04915    -2.16101     0.07690     1.28149    -0.33973
  largest force 14.4 meV/Å
point 12
DAV:  14    -0.708077373888E+03    0.74375E-07   -0.43693E-07  6912   0.755E-03
   1 F= -.70807737E+03 E0= -.70807737E+03  d E =-.759426E-38  mag=    12.0000
  in kB      -2.55288    -2.05190    -2.15931     0.08658     1.27713    -0.33913
  largest force 9.4 meV/Å
point 13
DAV:  14    -0.708077356649E+03   -0.49135E-07   -0.51365E-07  6528   0.807E-03
   1 F= -.70807736E+03 E0= -.70807736E+03  d E =-.115619E-34  mag=    12.0000
  in kB      -2.56412    -2.03898    -2.15829     0.08819     1.28854    -0.35733
  largest force 4.2 meV/Å
point 14
DAV:  14    -0.708077356453E+03    0.22410E-07   -0.53209E-08  6024   0.254E-03
   1 F= -.70807736E+03 E0= -.70807736E+03  d E =-.750409E-33  mag=    12.0000
  in kB      -2.56447    -2.04003    -2.15877     0.08868     1.28838    -0.35769
  largest force 3.6 meV/Å
```

The last point's cell, positions and forces are:

```
  volume of cell :     1539.43
      direct lattice vectors                 reciprocal lattice vectors
     9.308115700  0.021675300  0.007136200     0.107458927 -0.011052894 -0.000076827
     1.357419600 13.197862000 -0.100370300    -0.000155776  0.075585149 -0.026393109
     0.458023500  4.366123000 12.501093100    -0.000062593  0.000613177  0.079781140

 POSITION                                       TOTAL-FORCE (eV/Angst)
 -----------------------------------------------------------------------------------
      1.90777     12.29538      3.13566        -0.000621     -0.000785      0.001426
      9.21679      5.29551      9.27273         0.000734     -0.000009     -0.001440
      5.87393      5.70161      3.15210        -0.000251     -0.000447     -0.001191
      5.25224     11.88920      9.25542         0.000253      0.000688      0.000918
      4.33892     10.72277     10.20378        -0.000057      0.000047     -0.000140
      6.78763      6.86778      2.20378         0.000161     -0.000038      0.000167
      4.68334      4.42081      3.09847         0.000279     -0.000199      0.000052
      6.44240     13.17038      9.30920        -0.000091      0.000289     -0.000039
      8.85389      4.93977      7.38559         0.000491     -0.000105      0.000012
      2.27140     12.65110      5.02262        -0.000281      0.000831      0.000504
      4.86926     11.53619      7.32757         0.000053      0.000552      0.000257
      6.25661      6.05494      5.07997        -0.000163      0.000094      0.000147
      9.95121     10.97854      3.03690        -0.001276     -0.001107      0.001111
      1.17396      6.61156      9.37232         0.001117     -0.000129     -0.000136
      8.27573      4.08389     10.32025        -0.001064      0.000205      0.001187
      2.84875     13.50685      2.08770        -0.000791     -0.000019     -0.000519
      7.60817      8.01511      4.13528         0.000221     -0.000026     -0.000014
      1.78211     15.83115     11.32100         0.000110      0.000126     -0.000333
      2.67974     11.63053     11.41756         0.000206      0.000591     -0.000078
      2.78009     12.97967      7.46378         0.000299      0.000303      0.000144
      9.34193      1.75913      1.08699         0.000109     -0.000008      0.000192
      3.51863      9.57526      8.27228        -0.000227      0.000426      0.000202
      8.34535      4.61068      4.94450         0.000049     -0.000252     -0.000406
      8.44681      5.95984      0.99022        -0.000009     -0.000353      0.000015
      9.82030      8.47401     10.62479         0.000107      0.000125     -0.000599
      0.94953      7.04630      7.01001         0.000143     -0.000057     -0.000263
      4.24897      7.48413      5.33298         0.000281      0.000204      0.000302
      1.30521      9.11699      1.78320         0.000186      0.000013      0.000574
      8.51104     12.47850      9.98160         0.000042      0.000238      0.000007
      6.87742     10.10795      7.07364        -0.000141     -0.000008     -0.000289
     10.17720     10.54363      5.39881        -0.000099      0.000055      0.000534
      2.61499      5.11298      2.42551         0.000154     -0.000365     -0.000152
      3.61690     14.63304      4.09758         0.000231     -0.000357      0.000083
      5.72535      9.26914     11.32594         0.000063     -0.000148     -0.000625
      6.60126      5.05314     11.50287         0.000143      0.000880     -0.000237
      6.75189      6.37569      7.50696         0.000088      0.000223     -0.000252
      5.40178      8.32169      1.08124        -0.000086      0.000024      0.000544
      7.50718      2.95847      8.31020        -0.000160      0.000272      0.000070
      4.37400     11.21623      4.90049        -0.000051     -0.000199      0.000454
      4.52338     12.53723      0.90563         0.000132     -0.000726      0.000101
      5.83365     15.01503     10.53436        -0.000223      0.000144     -0.000343
      6.28453     13.65171      6.99052         0.000192     -0.000418      0.000076
      9.56040     14.08462      5.29019         0.000150      0.000030      0.000359
      5.29176      2.57556      1.87406         0.000303      0.000008      0.000212
      3.24589      5.85298     10.03566         0.000054      0.000318      0.000089
      1.56439      3.50533      7.11888         0.000040     -0.000055     -0.000426
      4.84022      3.94027      5.41740         0.000029      0.000333      0.000107
      7.87878     11.73681      2.37455         0.000337      0.000031     -0.000335
      3.35531      7.85047      2.90117        -0.000551      0.000499      0.000968
      7.77136      9.74070      9.50504        -0.000568     -0.000196     -0.001581
      7.34827      1.26498      2.95440         0.001211      0.001361      0.000358
      3.77647     16.32495      9.45466        -0.001257     -0.002907     -0.001777
 -----------------------------------------------------------------------------------
    total drift:                               -0.003795     -0.004187     -0.000554
```

Strain 5 is ε₅ = 1.5%.

```
point 1
DAV:  31    -0.708056298085E+03    0.22157E-05   -0.14269E-05  9584   0.250E-02
   1 F= -.70805630E+03 E0= -.70805630E+03  d E =-.363091E-11  mag=    12.0000
  in kB      -2.34075    -2.04525    -3.09269     0.25355     0.22277    -4.15471
  largest force 216.0 meV/Å
point 2
DAV:  15    -0.708080550834E+03   -0.76559E-06   -0.10207E-05 10288   0.206E-02
   1 F= -.70808055E+03 E0= -.70808055E+03  d E =-.150318E-62  mag=    12.0000
  in kB      -2.14483    -2.08973    -2.29552     0.13626     0.36640    -0.66367
  largest force 20.6 meV/Å
point 3
DAV:  10    -0.708080848303E+03    0.49543E-06   -0.50427E-06  7880   0.195E-02
   1 F= -.70808085E+03 E0= -.70808085E+03  d E =-.120828E-47  mag=    12.0000
  in kB      -2.14197    -2.21128    -2.21918     0.17814     0.35217    -0.82435
  largest force 9.0 meV/Å
point 4
DAV:  10    -0.708080931494E+03    0.34815E-06   -0.61616E-06  8208   0.219E-02
   1 F= -.70808093E+03 E0= -.70808093E+03  d E =-.982028E-40  mag=    12.0000
  in kB      -2.12176    -2.22747    -2.16890     0.19453     0.35589    -0.80323
  largest force 8.7 meV/Å
point 5
DAV:  14    -0.708080985148E+03   -0.82488E-07   -0.80981E-07  6528   0.978E-03
   1 F= -.70808099E+03 E0= -.70808099E+03  d E =-.641466E-37  mag=    12.0000
  in kB      -2.10175    -2.15352    -2.15808     0.17638     0.34951    -0.76255
  largest force 17.4 meV/Å
point 6
DAV:  17    -0.708065514944E+03    0.10437E-06   -0.12090E-05 10968   0.244E-02
   1 F= -.70806551E+03 E0= -.70806551E+03  d E =-.826439E-32  mag=    12.0000
  in kB      -2.16942    -1.25978    -2.34968     0.02019     0.31589    -0.27872
  largest force 58.8 meV/Å
point 7
DAV:  37    -0.708080964983E+03    0.10999E-05   -0.13535E-06  7104   0.118E-02
   1 F= -.70808096E+03 E0= -.70808096E+03  d E =-.188712E-78  mag=    12.0000
  in kB      -2.08451    -2.18850    -2.13047     0.19425     0.35702    -0.80487
  largest force 6.2 meV/Å
point 8
DAV:  14    -0.708080964979E+03    0.11663E-06   -0.11099E-06  6912   0.109E-02
   1 F= -.70808096E+03 E0= -.70808096E+03  d E =-.546520E-60  mag=    12.0000
  in kB      -2.11305    -2.16934    -2.16150     0.18055     0.34261    -0.76190
  largest force 16.7 meV/Å
point 9
DAV:  20    -0.708061440533E+03    0.19709E-05   -0.16778E-06  7104   0.147E-02
   1 F= -.70806144E+03 E0= -.70806144E+03  d E =-.232696E-33  mag=    12.0000
  in kB      -2.79611    -1.94534    -2.86019     0.06326     0.23021    -0.29372
  largest force 73.3 meV/Å
point 10
DAV:  37    -0.708080964983E+03    0.11001E-05   -0.13535E-06  7104   0.118E-02
   1 F= -.70808096E+03 E0= -.70808096E+03  d E =-.188712E-78  mag=    12.0000
  in kB      -2.08451    -2.18850    -2.13047     0.19425     0.35702    -0.80487
  largest force 6.2 meV/Å
point 11
DAV:  14    -0.708080964979E+03    0.11665E-06   -0.11099E-06  6912   0.109E-02
   1 F= -.70808096E+03 E0= -.70808096E+03  d E =-.546524E-60  mag=    12.0000
  in kB      -2.11305    -2.16934    -2.16150     0.18055     0.34261    -0.76190
  largest force 16.7 meV/Å
point 12
DAV:  20    -0.708061441138E+03    0.15356E-05   -0.16714E-06  7096   0.147E-02
   1 F= -.70806144E+03 E0= -.70806144E+03  d E =-.232759E-33  mag=    12.0000
  in kB      -2.79851    -1.94767    -2.86262     0.06328     0.23018    -0.29372
  largest force 73.3 meV/Å
point 13
DAV:  16    -0.708079193641E+03    0.11816E-05   -0.11813E-05 10760   0.220E-02
   1 F= -.70807919E+03 E0= -.70807919E+03  d E =-.116786E-32  mag=    12.0000
  in kB      -2.14101    -1.99223    -2.19785     0.10441     0.30949    -0.70298
  largest force 31.9 meV/Å
point 14
DAV:  14    -0.708080818192E+03    0.13892E-05   -0.47043E-06  7984   0.203E-02
   1 F= -.70808082E+03 E0= -.70808082E+03  d E =-.201933E-32  mag=    12.0000
  in kB      -2.09907    -2.14634    -2.17638     0.15410     0.34665    -0.73125
  largest force 11.6 meV/Å
point 15
DAV:  37    -0.708080964983E+03    0.10998E-05   -0.13535E-06  7104   0.118E-02
   1 F= -.70808096E+03 E0= -.70808096E+03  d E =-.188712E-78  mag=    12.0000
  in kB      -2.08451    -2.18850    -2.13047     0.19425     0.35702    -0.80487
  largest force 6.2 meV/Å
point 16
DAV:  14    -0.708080964948E+03    0.11835E-06   -0.11118E-06  6912   0.109E-02
   1 F= -.70808096E+03 E0= -.70808096E+03  d E =-.546774E-60  mag=    12.0000
  in kB      -2.11300    -2.16925    -2.16143     0.18056     0.34261    -0.76186
  largest force 16.6 meV/Å
point 17
DAV:  40    -0.708080972733E+03   -0.16821E-05   -0.41166E-06  8340   0.188E-02
   1 F= -.70808097E+03 E0= -.70808097E+03  d E =-.939882E-15  mag=    12.0001
  in kB      -2.05479    -2.15607    -2.09935     0.20042     0.35431    -0.80277
  largest force 6.1 meV/Å
point 18
DAV:  14    -0.708080962459E+03   -0.18910E-07   -0.46907E-07  7710   0.712E-03
   1 F= -.70808096E+03 E0= -.70808096E+03  d E =-.369817E-13  mag=    12.0000
  in kB      -2.08790    -2.17804    -2.14449     0.16702     0.34364    -0.73512
  largest force 9.7 meV/Å
point 19
DAV:  14    -0.708079124550E+03   -0.43980E-06   -0.57592E-06  9135   0.157E-02
   1 F= -.70807912E+03 E0= -.70807912E+03  d E =-.369283E-11  mag=    12.0000
  in kB      -2.05322    -1.96406    -2.13831     0.07735     0.33172    -0.56183
  largest force 23.3 meV/Å
point 20
DAV:  14    -0.708080816921E+03   -0.39228E-06   -0.13962E-06  6930   0.106E-02
   1 F= -.70808082E+03 E0= -.70808082E+03  d E =-.724283E-74  mag=    12.0000
  in kB      -2.07329    -2.12580    -2.14768     0.13856     0.34942    -0.71702
  largest force 14.3 meV/Å
point 21
DAV:  14    -0.708080389943E+03    0.10867E-06   -0.70710E-07  6555   0.750E-03
   1 F= -.70808039E+03 E0= -.70808039E+03  d E =-.902034E-62  mag=    12.0000
  in kB      -2.06869    -2.05840    -2.15041     0.12606     0.35607    -0.71560
  largest force 6.1 meV/Å
point 22
DAV:  40    -0.708080972693E+03   -0.15980E-05   -0.40834E-06  8340   0.188E-02
   1 F= -.70808097E+03 E0= -.70808097E+03  d E =-.942757E-15  mag=    12.0001
  in kB      -2.05496    -2.15622    -2.09951     0.20041     0.35431    -0.80277
  largest force 6.1 meV/Å
point 23
DAV:  14    -0.708080962827E+03   -0.18248E-07   -0.46757E-07  7725   0.704E-03
   1 F= -.70808096E+03 E0= -.70808096E+03  d E =-.385221E-13  mag=    12.0000
  in kB      -2.08790    -2.17790    -2.14475     0.16712     0.34380    -0.73530
  largest force 10.0 meV/Å
point 24
DAV:  14    -0.708078766426E+03    0.12186E-05   -0.11411E-05 11430   0.192E-02
   1 F= -.70807877E+03 E0= -.70807877E+03  d E =-.472576E-11  mag=    12.0000
  in kB      -2.06370    -1.96053    -2.15388     0.06828     0.33062    -0.54020
  largest force 26.2 meV/Å
point 25
DAV:  16    -0.708080928345E+03    0.18950E-05   -0.36504E-06  7995   0.143E-02
   1 F= -.70808093E+03 E0= -.70808093E+03  d E =-.284901E-70  mag=    12.0000
  in kB      -2.11345    -2.23892    -2.16486     0.18674     0.35629    -0.80705
  largest force 9.8 meV/Å
point 26
DAV:  14    -0.708080928690E+03    0.35987E-07   -0.13793E-07  6435   0.355E-03
   1 F= -.70808093E+03 E0= -.70808093E+03  d E =-.603657E-54  mag=    12.0000
  in kB      -2.11519    -2.22044    -2.15974     0.19436     0.35587    -0.80301
  largest force 6.2 meV/Å
```

The last point's cell, positions and forces are:

```
  volume of cell :     1539.43
      direct lattice vectors                 reciprocal lattice vectors
     9.308170400  0.021730000  0.077110100     0.107464927 -0.011052317 -0.000799917
     1.357409200 13.197851600  0.008794200     0.000046427  0.075783097 -0.026960346
     0.552032600  4.460132100 12.537979300    -0.000660955  0.000014818  0.079781498

 POSITION                                       TOTAL-FORCE (eV/Angst)
 -----------------------------------------------------------------------------------
      1.94467     12.33293      3.25840         0.003041      0.000095     -0.001186
      9.27465      5.35120      9.36599        -0.002675     -0.000260      0.001080
      5.91478      5.73495      3.25151         0.001763      0.001168     -0.000059
      5.30494     11.95043      9.37233        -0.001702     -0.001015      0.000154
      4.39699     10.78521     10.32662        -0.000750      0.001409      0.000876
      6.82297      6.89988      2.29705         0.000615     -0.001541     -0.000949
      4.72987      4.44934      3.19493        -0.000328     -0.000656      0.000325
      6.48952     13.23633      9.42904         0.000565      0.000684     -0.000720
      8.90705      4.99339      7.48093         0.002003     -0.000180     -0.000946
      2.31206     12.69083      5.14348        -0.002397      0.000364      0.000746
      4.91706     11.59349      7.44656         0.000526      0.000175      0.000289
      6.30279      6.09189      5.17727        -0.000966      0.000054     -0.000609
     10.00002     11.00738      3.22168        -0.000838     -0.005346      0.001634
      1.22009      6.67595      9.40226         0.000822      0.003365     -0.000211
      8.33949      4.14173     10.42007        -0.000198      0.004823     -0.002696
      2.87983     13.54274      2.20485         0.000211     -0.004533      0.004149
      7.64250      8.05603      4.22541        -0.000449     -0.000634     -0.000634
      1.85789     15.90809     11.46648        -0.000524      0.000314     -0.001324
      2.74323     11.69920     11.54215        -0.000284     -0.000436      0.000749
      2.82231     13.02661      7.58336        -0.000874     -0.000370      0.000544
      9.36120      1.77597      1.15797         0.000803     -0.000175      0.001075
      3.57841      9.62848      8.39822         0.000599      0.000684      0.000630
      8.39661      4.65734      5.04102         0.000798      0.000430     -0.000663
      8.47606      5.98528      1.08108         0.000493      0.000535     -0.001093
      9.86040      8.53300     10.73185        -0.000751     -0.000328     -0.000265
      0.99218      7.10720      7.03973         0.000188     -0.000103     -0.000886
      4.29666      7.52027      5.44257         0.000762     -0.000523      0.001349
      1.35901      9.15091      1.89118         0.001242      0.000470     -0.000097
      8.56126     12.54447     10.09419         0.000002     -0.000167     -0.000660
      6.92398     10.16648      7.18049        -0.000918      0.000685     -0.001043
     10.22860     10.57582      5.58411         0.000031      0.000203      0.000711
      2.65845      5.14114      2.52879        -0.000159      0.000123      0.000625
      3.64636     14.67737      4.21159        -0.000404     -0.000523     -0.000349
      5.79632      9.34842     11.45336        -0.000366      0.000230     -0.001079
      6.67191      5.12459     11.60091        -0.001040     -0.001094      0.001411
      6.80064      6.42011      7.60299        -0.001152     -0.000142      0.000150
      5.42412      8.33729      1.17052         0.000300     -0.000273      0.000821
      7.57157      3.00799      8.41318         0.000459      0.000497      0.000269
      4.41943     11.26577      5.02074         0.001056      0.000290      0.000100
      4.54798     12.56079      1.02404         0.000817      0.001125     -0.001753
      5.87822     15.07477     10.66487        -0.000634     -0.000366      0.000061
      6.32134     13.71668      7.11128         0.000334     -0.000461     -0.000890
      9.60136     14.12188      5.49022         0.000870     -0.000524      0.000893
      5.34150      2.61046      1.95994         0.000339      0.000305     -0.000262
      3.29463      5.92046     10.06504        -0.000518      0.000146     -0.001039
      1.61705      3.56121      7.13484        -0.000970      0.000662     -0.001033
      4.89677      3.96996      5.51297        -0.000163      0.000555      0.000872
      7.92539     11.76364      2.55977         0.000719     -0.000005      0.000681
      3.39770      7.87642      3.01616        -0.000213     -0.000233      0.000024
      7.82222      9.80889      9.60703         0.000320      0.001004      0.000506
      7.38634      1.29254      3.04915        -0.002311     -0.001829     -0.000974
      3.83313     16.39244      9.57588         0.001905      0.001320      0.000699
 -----------------------------------------------------------------------------------
    total drift:                                0.001831     -0.007354      0.005855
```

Strain 5 reversed is ε₅ = −1.5%.

```
point 1
DAV:  41    -0.708057234042E+03   -0.66769E-06   -0.84736E-07  7080   0.987E-03
   1 F= -.70805723E+03 E0= -.70805723E+03  d E =-.133763E-47  mag=    12.0000
  in kB      -2.11943    -2.33055    -1.38205    -0.28662    -0.22211     4.11842
  largest force 210.1 meV/Å
point 2
DAV:  16    -0.708080425070E+03   -0.21813E-05   -0.44616E-06  7720   0.210E-02
   1 F= -.70808043E+03 E0= -.70808043E+03  d E =-.265942E-48  mag=    12.0000
  in kB      -2.20152    -2.34696    -1.94683    -0.12661    -0.34134     0.63895
  largest force 30.7 meV/Å
point 3
DAV:  12    -0.708080759804E+03    0.93361E-06   -0.97475E-06  9296   0.209E-02
   1 F= -.70808076E+03 E0= -.70808076E+03  d E =-.139412E-44  mag=    12.0000
  in kB      -2.14044    -2.21831    -2.06233    -0.21912    -0.32200     0.71733
  largest force 33.7 meV/Å
point 4
DAV:  41    -0.708080790161E+03    0.94959E-06   -0.10086E-06  7056   0.106E-02
   1 F= -.70808079E+03 E0= -.70808079E+03  d E =-.124887E-50  mag=    12.0000
  in kB      -2.15222    -2.22884    -2.07319    -0.22093    -0.32186     0.71861
  largest force 31.2 meV/Å
point 5
DAV:  12    -0.708080996101E+03    0.42332E-06   -0.41242E-06  7728   0.178E-02
   1 F= -.70808100E+03 E0= -.70808100E+03  d E =-.256828E-44  mag=    12.0000
  in kB      -2.18349    -2.19604    -2.09421    -0.17076    -0.32532     0.77789
  largest force 26.1 meV/Å
point 6
DAV:  14    -0.708081133352E+03    0.13343E-06   -0.68404E-07  6864   0.856E-03
   1 F= -.70808113E+03 E0= -.70808113E+03  d E =-.663920E-42  mag=    12.0000
  in kB      -2.17261    -2.22869    -2.09030    -0.18257    -0.32138     0.82335
  largest force 6.4 meV/Å
point 7
DAV:  14    -0.708080956204E+03   -0.11124E-06   -0.22299E-06  6776   0.143E-02
   1 F= -.70808096E+03 E0= -.70808096E+03  d E =-.324803E-41  mag=    12.0000
  in kB      -2.15823    -2.29111    -2.10522    -0.18759    -0.31827     0.82688
  largest force 20.2 meV/Å
point 8
DAV:  14    -0.708081108034E+03   -0.36445E-07   -0.64161E-07  6024   0.819E-03
   1 F= -.70808111E+03 E0= -.70808111E+03  d E =-.171057E-40  mag=    12.0000
  in kB      -2.16469    -2.25173    -2.08872    -0.18795    -0.32380     0.81087
  largest force 3.9 meV/Å
point 9
DAV:  14    -0.708081052851E+03   -0.64407E-07   -0.39264E-07  5760   0.694E-03
   1 F= -.70808105E+03 E0= -.70808105E+03  d E =-.501691E-40  mag=    12.0000
  in kB      -2.15548    -2.26150    -2.09151    -0.18482    -0.32078     0.81094
  largest force 13.1 meV/Å
point 10
DAV:  38    -0.708081146460E+03    0.10537E-05   -0.97750E-07  7104   0.105E-02
   1 F= -.70808115E+03 E0= -.70808115E+03  d E =-.347423E-53  mag=    12.0000
  in kB      -2.19307    -2.27849    -2.11624    -0.18493    -0.32403     0.81021
  largest force 5.2 meV/Å
point 11
DAV:  14    -0.708081159561E+03    0.65152E-06   -0.11097E-06  6912   0.112E-02
   1 F= -.70808116E+03 E0= -.70808116E+03  d E =-.655449E-44  mag=    12.0000
  in kB      -2.17881    -2.22554    -2.11125    -0.19576    -0.32167     0.79968
  largest force 5.4 meV/Å
point 12
DAV:  14    -0.708081158077E+03   -0.23916E-07   -0.92492E-08  6768   0.344E-03
   1 F= -.70808116E+03 E0= -.70808116E+03  d E =-.347096E-40  mag=    12.0000
  in kB      -2.18149    -2.22645    -2.11398    -0.19534    -0.32094     0.80015
  largest force 4.1 meV/Å
```

The last point's cell, positions and forces are:

```
  volume of cell :     1539.43
      direct lattice vectors                 reciprocal lattice vectors
     9.308061000  0.021730000 -0.062511700     0.107465017 -0.011052317  0.000812058
     1.357430000 13.197851600 -0.011567000    -0.000357996  0.075783098 -0.026962683
     0.364014400  4.460132100 12.531108900     0.000535761  0.000014818  0.079780560

 POSITION                                       TOTAL-FORCE (eV/Angst)
 -----------------------------------------------------------------------------------
      1.87164     12.31996      3.20422         0.000126     -0.000028     -0.000275
      9.15906      5.36388      9.25317         0.000031     -0.000035      0.000687
      5.83736      5.72313      3.13612         0.000243      0.000182      0.000173
      5.19463     11.96228      9.32083        -0.000149      0.000010     -0.000236
      4.26963     10.80161     10.26472        -0.000160     -0.000063      0.000048
      6.76264      6.88375      2.19242         0.000134     -0.000202     -0.000163
      4.65384      4.43566      3.07831        -0.000066      0.000326     -0.000247
      6.37791     13.24996      9.37846         0.000128     -0.000433      0.000102
      8.80831      4.99988      7.36403         0.000304     -0.000486      0.000026
      2.22300     12.68453      5.09313        -0.000293      0.000911      0.000076
      4.82553     11.59745      7.39081        -0.000126      0.000124     -0.000598
      6.20626      6.08772      5.06625         0.000064     -0.000158     -0.000074
      9.92543     10.99346      3.03010        -0.001334      0.003547     -0.001451
      1.10557      6.68976      9.42811         0.001380     -0.002860      0.001139
      8.20221      4.15965     10.29576         0.000316     -0.000336     -0.000572
      2.82780     13.52439      2.16122        -0.000095      0.000908      0.000119
      7.55262      8.05284      4.12513        -0.000089     -0.000202      0.000149
      1.70837     15.91340     11.46328         0.000280      0.000468     -0.000040
      2.60424     11.71890     11.46523         0.000194      0.000140      0.000005
      2.72986     13.02902      7.52896         0.000083      0.000278     -0.000554
      9.32161      1.77055      0.99369        -0.000252     -0.000457     -0.000125
      3.47975      9.63208      8.33223        -0.000239      0.000076     -0.000279
      8.30166      4.65567      4.92815        -0.000025     -0.000414      0.000243
      8.42791      5.96642      0.99178        -0.000272     -0.000059      0.000208
      9.77376      8.55785     10.61602        -0.000532     -0.000583     -0.000287
      0.89475      7.11333      7.06334        -0.000012     -0.000132      0.000381
      4.19649      7.51319      5.32830        -0.000233     -0.000303     -0.000230
      1.25766      9.12624      1.84132         0.000348      0.000568     -0.000246
      8.44684     12.55918     10.05098        -0.000112      0.000164     -0.000399
      6.83563     10.17247      7.12854        -0.000062      0.000517      0.000077
     10.13760     10.57043      5.39467         0.000067     -0.000074     -0.000293
      2.58522      5.12683      2.40540         0.000015     -0.000164      0.000245
      3.56457     14.67134      4.17162        -0.000180     -0.000131      0.000003
      5.65252      9.35203     11.39590        -0.000035     -0.000452     -0.000150
      6.52540      5.14151     11.46737         0.000070     -0.000929      0.000332
      6.69987      6.42343      7.48822        -0.000066     -0.000903      0.000274
      5.38030      8.33384      1.06114        -0.000278      0.000148      0.000455
      7.46565      3.01351      8.28495         0.000041     -0.000140      0.000017
      4.33202     11.26194      4.96876        -0.000066      0.000756     -0.000195
      4.50523     12.54325      0.98985        -0.000198      0.000688     -0.000451
      5.78325     15.09900     10.60595        -0.000441      0.000597     -0.000429
      6.23236     13.71915      7.05701        -0.000323      0.000022     -0.000079
      9.50969     14.11408      5.30045        -0.000027     -0.000181     -0.000340
      5.24838      2.58631      1.85118         0.000193     -0.000694      0.000273
      3.17880      5.93184     10.08889         0.000066     -0.000379      0.000422
      1.52128      3.56980      7.15707         0.000016      0.000283      0.000409
      4.79873      3.96653      5.39983         0.000073     -0.000186      0.000110
      7.85221     11.75196      2.36974        -0.000189      0.000186     -0.000399
      3.34369      7.85518      2.88018         0.000739     -0.000494      0.000040
      7.68922      9.83101      9.57645         0.000573     -0.001421     -0.000618
      7.33683      1.27264      2.86047         0.001130      0.000287      0.000511
      3.69388     16.41182      9.59732        -0.000761      0.001715      0.002205
 -----------------------------------------------------------------------------------
    total drift:                                0.000332     -0.002172      0.001603
```

Strain 6 is ε₆ = 0.75%.

```
point 1
DAV:  45    -0.708076636802E+03   -0.18618E-05   -0.80156E-06  7800   0.245E-02
   1 F= -.70807664E+03 E0= -.70807664E+03  d E =-.738535E-14  mag=    12.0000
  in kB      -1.35094    -2.37486    -2.22527    -2.86051     0.17215     0.11318
  largest force 163.9 meV/Å
point 2
DAV:  11    -0.708084721103E+03    0.25132E-05   -0.13704E-05 12030   0.234E-02
   1 F= -.70808472E+03 E0= -.70808472E+03  d E =-.305355E-80  mag=    12.0000
  in kB      -2.15994    -2.18264    -2.21382    -0.37733    -0.01590     0.05527
  largest force 26.3 meV/Å
point 3
DAV:  11    -0.708084506555E+03    0.18923E-05   -0.20122E-05 12450   0.284E-02
   1 F= -.70808451E+03 E0= -.70808451E+03  d E =-.905257E-76  mag=    12.0000
  in kB      -2.16874    -2.11415    -2.12315    -0.39880    -0.04540     0.10509
  largest force 22.2 meV/Å
point 4
DAV:  42    -0.708084738528E+03    0.25941E-06   -0.36376E-07  7800   0.650E-03
   1 F= -.70808474E+03 E0= -.70808474E+03  d E =-.122388E-13  mag=    12.0000
  in kB      -2.14315    -2.17922    -2.20577    -0.38455    -0.01759     0.05486
  largest force 24.6 meV/Å
point 5
DAV:   9    -0.708084792156E+03    0.12794E-05   -0.12277E-05 11565   0.211E-02
   1 F= -.70808479E+03 E0= -.70808479E+03  d E =-.403500E-12  mag=    12.0000
  in kB      -2.11718    -2.19952    -2.11809    -0.47786    -0.03197     0.12020
  largest force 21.0 meV/Å
point 6
DAV:   9    -0.708084776238E+03   -0.16175E-06   -0.34347E-06  8310   0.166E-02
   1 F= -.70808478E+03 E0= -.70808478E+03  d E =-.206262E-81  mag=    12.0000
  in kB      -2.13378    -2.23178    -2.06862    -0.47048    -0.03499     0.13500
  largest force 11.8 meV/Å
point 7
DAV:  14    -0.708083730437E+03   -0.37514E-06   -0.14838E-05 11280   0.137E-02
   1 F= -.70808373E+03 E0= -.70808373E+03  d E =-.400891E-71  mag=    12.0000
  in kB      -2.10334    -2.40437    -2.07899    -0.38605    -0.03561     0.18640
  largest force 33.9 meV/Å
point 8
DAV:  14    -0.708084713009E+03    0.31671E-06   -0.63810E-07  6720   0.861E-03
   1 F= -.70808471E+03 E0= -.70808471E+03  d E =-.354057E-64  mag=    12.0000
  in kB      -2.13211    -2.27391    -2.13668    -0.39361    -0.03049     0.12092
  largest force 11.0 meV/Å
point 9
DAV:  14    -0.708084798213E+03   -0.16444E-07   -0.55343E-07  6375   0.774E-03
   1 F= -.70808480E+03 E0= -.70808480E+03  d E =-.816882E-52  mag=    12.0000
  in kB      -2.13728    -2.23941    -2.12360    -0.41047    -0.02805     0.12485
  largest force 9.8 meV/Å
point 10
DAV:  14    -0.708084755669E+03   -0.42404E-07   -0.27941E-07  5910   0.559E-03
   1 F= -.70808476E+03 E0= -.70808476E+03  d E =-.286766E-28  mag=    12.0000
  in kB      -2.11938    -2.25079    -2.08634    -0.43930    -0.03037     0.14616
  largest force 5.5 meV/Å
point 11
DAV:  14    -0.708084755186E+03   -0.18961E-07   -0.30869E-07  5940   0.549E-03
   1 F= -.70808476E+03 E0= -.70808476E+03  d E =-.814475E-19  mag=    12.0000
  in kB      -2.11098    -2.27099    -2.10214    -0.42474    -0.02401     0.12660
  largest force 11.5 meV/Å
point 12
DAV:  14    -0.708084781320E+03    0.24978E-07   -0.26245E-07  5805   0.533E-03
   1 F= -.70808478E+03 E0= -.70808478E+03  d E =-.347867E-16  mag=    12.0000
  in kB      -2.11754    -2.26393    -2.11866    -0.41103    -0.02863     0.12163
  largest force 6.5 meV/Å
point 13
DAV:  14    -0.708084793235E+03   -0.26055E-07   -0.33021E-07  5775   0.625E-03
   1 F= -.70808479E+03 E0= -.70808479E+03  d E =-.800540E-16  mag=    12.0000
  in kB      -2.11748    -2.24355    -2.09316    -0.43789    -0.03045     0.14667
  largest force 9.6 meV/Å
point 14
DAV:  14    -0.708084802113E+03   -0.40767E-07   -0.62334E-07  5565   0.782E-03
   1 F= -.70808480E+03 E0= -.70808480E+03  d E =-.979107E-16  mag=    12.0000
  in kB      -2.12757    -2.25246    -2.10507    -0.43422    -0.02285     0.12739
  largest force 18.2 meV/Å
point 15
DAV:  14    -0.708084774303E+03    0.12056E-07   -0.40768E-07  5565   0.683E-03
   1 F= -.70808477E+03 E0= -.70808477E+03  d E =-.117952E-15  mag=    12.0000
  in kB      -2.13345    -2.26574    -2.13174    -0.40595    -0.02038     0.11227
  largest force 7.1 meV/Å
point 16
DAV:  14    -0.708084812349E+03   -0.43583E-08   -0.28523E-07  5460   0.573E-03
   1 F= -.70808481E+03 E0= -.70808481E+03  d E =-.173530E-15  mag=    12.0000
  in kB      -2.12875    -2.23721    -2.10449    -0.42847    -0.02898     0.14095
  largest force 7.6 meV/Å
point 17
DAV:  14    -0.708084818906E+03   -0.41255E-07   -0.31501E-07  5520   0.613E-03
   1 F= -.70808482E+03 E0= -.70808482E+03  d E =-.255734E-15  mag=    12.0000
  in kB      -2.13651    -2.23501    -2.10060    -0.42938    -0.03326     0.13965
  largest force 4.9 meV/Å
point 18
DAV:  14    -0.708084819083E+03   -0.23138E-08   -0.52637E-08  5250   0.223E-03
   1 F= -.70808482E+03 E0= -.70808482E+03  d E =-.295645E-15  mag=    12.0000
  in kB      -2.13605    -2.23436    -2.10009    -0.42946    -0.03302     0.13985
  largest force 5.8 meV/Å
```

The last point's cell, positions and forces are:

```
  volume of cell :     1539.50
      direct lattice vectors                 reciprocal lattice vectors
     9.308197200  0.056635400  0.007299200     0.107501884 -0.011455449  0.000006070
     1.406911500 13.202941900 -0.001386400    -0.000439968  0.075784748 -0.026959998
     0.474749000  4.461849700 12.534544100    -0.000062650  0.000015053  0.079776542

 POSITION                                       TOTAL-FORCE (eV/Angst)
 -----------------------------------------------------------------------------------
      1.95006     12.33188      3.23175         0.000455     -0.000118     -0.000009
      9.24082      5.39332      9.30931        -0.000415      0.000317      0.000492
      5.89360      5.75170      3.19469        -0.000159     -0.000132     -0.000131
      5.29942     11.97556      9.34506        -0.000141      0.000071      0.000265
      4.38164     10.81366     10.29478         0.000291      0.000105      0.000166
      6.81079      6.91433      2.24523        -0.000303     -0.000345     -0.000042
      4.70225      4.47098      3.14171         0.000289      0.000042     -0.000096
      6.49057     13.25647      9.39767        -0.000112     -0.000272      0.000278
      8.88003      5.02892      7.42241         0.000241     -0.000196      0.000168
      2.31248     12.69714      5.11807        -0.000252      0.000035      0.000008
      4.91838     11.61289      7.41736         0.000066      0.000083     -0.000022
      6.27463      6.11374      5.12253        -0.000540     -0.000249     -0.000592
      9.99458     11.04781      3.13486        -0.000556      0.001467     -0.000238
      1.19626      6.67700      9.40788         0.002128     -0.001330     -0.000002
      8.29318      4.18654     10.35769         0.002774      0.000372      0.000944
      2.89637     13.53878      2.18239        -0.001139     -0.000260     -0.000298
      7.61530      8.07959      4.17420        -0.000336      0.000444     -0.000125
      1.85523     15.91848     11.46721        -0.000555     -0.000783      0.000219
      2.72052     11.72513     11.50386        -0.000234     -0.000264      0.000049
      2.82235     13.04187      7.55536        -0.000177     -0.000279      0.000271
      9.33344      1.80676      1.07413         0.000181      0.000416      0.000169
      3.57734      9.64752      8.36629         0.000168     -0.000120      0.000107
      8.37109      4.68517      4.98469        -0.000245     -0.000116      0.000144
      8.47196      6.00389      1.03541         0.000229      0.000356      0.000198
      9.86986      8.57799     10.67185        -0.000221     -0.000201      0.000396
      0.96261      7.10996      7.04672        -0.000163     -0.000078      0.000139
      4.26604      7.53820      5.39037         0.000105      0.000323      0.000124
      1.32170      9.14811      1.86950        -0.000380      0.000170     -0.000327
      8.56292     12.56172     10.05415        -0.000050     -0.000427      0.000097
      6.92684     10.18816      7.15036        -0.000429      0.000428     -0.000788
     10.23039     10.61584      5.49559         0.000020     -0.000152      0.000245
      2.63009      5.16615      2.48504        -0.000066     -0.000265     -0.000001
      3.64687     14.68507      4.18811         0.000121      0.000213     -0.000001
      5.77268      9.37069     11.42426         0.000145      0.000042      0.000585
      6.61713      5.16062     11.53497        -0.000442     -0.000353     -0.000031
      6.77038      6.44818      7.54621        -0.000556     -0.000269     -0.000105
      5.41926      8.35735      1.11649        -0.000373      0.000388      0.000525
      7.54450      3.04100      8.35114        -0.000170     -0.000174      0.000070
      4.42241     11.27841      4.99367         0.000543     -0.000149      0.000278
      4.57286     12.56587      1.00469         0.000647     -0.000018      0.000623
      5.90577     15.10278     10.63440        -0.000107     -0.000216      0.000236
      6.32300     13.73665      7.07986        -0.000117      0.000088      0.000022
      9.59950     14.15942      5.39878         0.000784      0.000180      0.000350
      5.28673      2.62436      1.90518         0.000177      0.000113     -0.000080
      3.27179      5.91625     10.05622        -0.000165     -0.000292      0.000386
      1.59322      3.56667      7.14313        -0.001119      0.000123      0.000142
      4.86984      3.99000      5.45937         0.000057      0.000071      0.000013
      7.91906     11.80914      2.48664        -0.000051     -0.000659     -0.000221
      3.39357      7.90005      2.95562         0.002960     -0.001919     -0.003034
      7.79833      9.82743      9.58584        -0.002233      0.004663      0.002681
      7.36087      1.33198      2.96057         0.002064     -0.003749     -0.002976
      3.82786     16.39318      9.58327        -0.002640      0.002874     -0.001271
 -----------------------------------------------------------------------------------
    total drift:                               -0.002078     -0.005940      0.000082
```

Strain 6 reversed is ε₆ = −0.75%.

```
point 1
DAV:  40    -0.708076174517E+03   -0.12066E-05   -0.88565E-07  7080   0.949E-03
   1 F= -.70807617E+03 E0= -.70807617E+03  d E =-.223744E-51  mag=    12.0000
  in kB      -3.17608    -2.03371    -2.36617     2.80511    -0.14932    -0.14976
  largest force 164.3 meV/Å
point 2
DAV:  12    -0.708084558386E+03    0.18333E-05   -0.43075E-06  7512   0.182E-02
   1 F= -.70808456E+03 E0= -.70808456E+03  d E =-.182436E-53  mag=    12.0000
  in kB      -2.34069    -2.22094    -2.33446     0.43917     0.01942    -0.06768
  largest force 13.9 meV/Å
point 3
DAV:  11    -0.708084465426E+03    0.76534E-06   -0.73079E-06  8592   0.240E-02
   1 F= -.70808447E+03 E0= -.70808447E+03  d E =-.680312E-53  mag=    12.0000
  in kB      -2.26406    -2.28261    -2.38526     0.43560     0.08019    -0.11863
  largest force 9.4 meV/Å
point 4
DAV:   8    -0.708084584030E+03    0.20055E-05   -0.35109E-06  7480   0.208E-02
   1 F= -.70808458E+03 E0= -.70808458E+03  d E =-.179967E-51  mag=    12.0000
  in kB      -2.33268    -2.25801    -2.37060     0.47915     0.06101    -0.10288
  largest force 5.2 meV/Å
point 5
DAV:  37    -0.708084620394E+03   -0.32334E-06   -0.11143E-06  7104   0.111E-02
   1 F= -.70808462E+03 E0= -.70808462E+03  d E =-.351949E-53  mag=    12.0000
  in kB      -2.36019    -2.28887    -2.39417     0.48052     0.05803    -0.10649
  largest force 8.2 meV/Å
point 6
DAV:  14    -0.708084663294E+03    0.12943E-06   -0.10289E-06  6912   0.115E-02
   1 F= -.70808466E+03 E0= -.70808466E+03  d E =-.179810E-49  mag=    12.0000
  in kB      -2.34190    -2.25798    -2.38370     0.47125     0.04079    -0.10346
  largest force 13.2 meV/Å
point 7
DAV:  17    -0.708071703963E+03   -0.83906E-07   -0.11036E-05  9992   0.241E-02
   1 F= -.70807170E+03 E0= -.70807170E+03  d E =-.169859E-39  mag=    12.0000
  in kB      -2.60355    -2.20225    -2.56703     0.44533    -0.10642    -0.10412
  largest force 71.4 meV/Å
point 8
DAV:  37    -0.708084620394E+03   -0.32334E-06   -0.11143E-06  7104   0.111E-02
   1 F= -.70808462E+03 E0= -.70808462E+03  d E =-.351949E-53  mag=    12.0000
  in kB      -2.36019    -2.28886    -2.39417     0.48052     0.05803    -0.10649
  largest force 8.2 meV/Å
point 9
DAV:  14    -0.708084662884E+03    0.11495E-06   -0.10930E-06  6912   0.119E-02
   1 F= -.70808466E+03 E0= -.70808466E+03  d E =-.179731E-49  mag=    12.0000
  in kB      -2.34161    -2.25832    -2.38460     0.47152     0.04095    -0.10391
  largest force 15.0 meV/Å
point 10
DAV:  15    -0.708072343512E+03    0.31121E-06   -0.21627E-05 12248   0.265E-02
   1 F= -.70807234E+03 E0= -.70807234E+03  d E =-.690823E-40  mag=    12.0000
  in kB      -2.56924    -2.18327    -2.54837     0.45504    -0.09862    -0.10862
  largest force 106.5 meV/Å
point 11
DAV:  37    -0.708084620394E+03   -0.32307E-06   -0.11143E-06  7104   0.111E-02
   1 F= -.70808462E+03 E0= -.70808462E+03  d E =-.351949E-53  mag=    12.0000
  in kB      -2.36019    -2.28886    -2.39417     0.48052     0.05803    -0.10649
  largest force 8.2 meV/Å
point 12
DAV:  14    -0.708084663295E+03    0.12904E-06   -0.10289E-06  6912   0.115E-02
   1 F= -.70808466E+03 E0= -.70808466E+03  d E =-.179811E-49  mag=    12.0000
  in kB      -2.34190    -2.25798    -2.38370     0.47125     0.04079    -0.10345
  largest force 13.2 meV/Å
point 13
DAV:  17    -0.708071704130E+03   -0.82910E-07   -0.10936E-05  9976   0.240E-02
   1 F= -.70807170E+03 E0= -.70807170E+03  d E =-.169878E-39  mag=    12.0000
  in kB      -2.60369    -2.20240    -2.56720     0.44536    -0.10643    -0.10413
  largest force 71.5 meV/Å
point 14
DAV:  16    -0.708084308278E+03   -0.17506E-05   -0.14359E-05 10944   0.245E-02
   1 F= -.70808431E+03 E0= -.70808431E+03  d E =-.113413E-43  mag=    12.0000
  in kB      -2.35643    -2.25686    -2.38314     0.45266     0.02503    -0.07229
  largest force 24.5 meV/Å
point 15
DAV:  14    -0.708084629177E+03    0.32909E-07   -0.91334E-07  6528   0.104E-02
   1 F= -.70808463E+03 E0= -.70808463E+03  d E =-.151267E-42  mag=    12.0000
  in kB      -2.35507    -2.26845    -2.38854     0.46169     0.03840    -0.09211
  largest force 7.0 meV/Å
point 16
DAV:  14    -0.708084619764E+03    0.36714E-07   -0.51241E-07  5760   0.731E-03
   1 F= -.70808462E+03 E0= -.70808462E+03  d E =-.106695E-40  mag=    12.0000
  in kB      -2.33929    -2.26600    -2.37799     0.46871     0.03969    -0.09736
  largest force 15.7 meV/Å
point 17
DAV:  14    -0.708084623838E+03   -0.74535E-07   -0.59490E-07  5760   0.817E-03
   1 F= -.70808462E+03 E0= -.70808462E+03  d E =-.322550E-39  mag=    12.0000
  in kB      -2.32819    -2.27482    -2.36417     0.47854     0.04235    -0.09990
  largest force 17.6 meV/Å
point 18
DAV:  37    -0.708084661670E+03   -0.24316E-05   -0.25739E-06  7104   0.180E-02
   1 F= -.70808466E+03 E0= -.70808466E+03  d E =-.102050E-58  mag=    12.0000
  in kB      -2.37364    -2.28518    -2.40551     0.46489     0.03785    -0.09364
  largest force 5.2 meV/Å
point 19
DAV:  14    -0.708084659674E+03   -0.49439E-06   -0.44588E-07  6912   0.725E-03
   1 F= -.70808466E+03 E0= -.70808466E+03  d E =-.294618E-48  mag=    12.0000
  in kB      -2.34781    -2.26071    -2.38099     0.46191     0.03804    -0.09302
  largest force 6.1 meV/Å
```

The last point's cell, positions and forces are:

```
  volume of cell :     1539.50
      direct lattice vectors                 reciprocal lattice vectors
     9.308034200 -0.013175400  0.007299200     0.107418991 -0.010649497  0.000006070
     1.307927700 13.192761300 -0.001386400     0.000128412  0.075783579 -0.026959997
     0.441298000  4.458414500 12.534544100    -0.000062539  0.000014584  0.079776542

 POSITION                                       TOTAL-FORCE (eV/Angst)
 -----------------------------------------------------------------------------------
      1.85712     12.31881      3.23188         0.000807      0.000712      0.000092
      9.20200      5.32371      9.30922        -0.000843     -0.000505      0.000217
      5.85955      5.70536      3.19398         0.000540      0.000652      0.000003
      5.19945     11.93790      9.34651         0.000682     -0.000581     -0.000536
      4.28582     10.77473     10.29747         0.000238      0.000395      0.000305
      6.77398      6.86809      2.24339         0.000342      0.000083     -0.000156
      4.67748      4.41741      3.13457         0.000184      0.000382     -0.000030
      6.38120     13.22611      9.40522         0.000325      0.000332      0.000232
      8.84199      4.96454      7.42229         0.001410      0.000421      0.000642
      2.21710     12.67849      5.11858        -0.000371     -0.000473     -0.000453
      4.82099     11.57788      7.41917         0.000535     -0.000096     -0.000348
      6.23781      6.06449      5.12154         0.000991      0.000182      0.000523
      9.91399     10.95627      3.12348         0.000031      0.001455     -0.000012
      1.14464      6.68699      9.41768        -0.000493      0.000072      0.000318
      8.25647      4.11811     10.35864         0.000799     -0.000550     -0.000205
      2.80261     13.52386      2.18211        -0.001836      0.000773      0.000525
      7.58186      8.02739      4.17514         0.000131     -0.000139     -0.000109
      1.72017     15.90587     11.46141         0.001079      0.000487     -0.000360
      2.63035     11.69193     11.51030         0.000702      0.001044     -0.000134
      2.72805     13.01580      7.55656         0.000214      0.000210     -0.000170
      9.33822      1.73558      1.07985        -0.001299      0.000092      0.000499
      3.47627      9.61594      8.36598         0.000490      0.000273      0.000384
      8.33146      4.62779      4.98406        -0.000052      0.000423      0.000469
      8.42945      5.95026      1.03120         0.000218      0.000270      0.000277
      9.77424      8.50921     10.67263         0.000427     -0.000545      0.000210
      0.93104      7.10966      7.05237        -0.000145      0.000537      0.000486
      4.23088      7.49387      5.38419         0.000009      0.000575     -0.000151
      1.28473      9.13322      1.86987         0.000023      0.000683     -0.000143
      8.44986     12.53436     10.08054         0.000087      0.000045     -0.000232
      6.82710     10.14742      7.15676         0.000175      0.000101      0.000480
     10.12672     10.53445      5.48914         0.000158      0.000157     -0.000076
      2.60958      5.11093      2.46014         0.000272      0.001883      0.000603
      3.55990     14.66060      4.19192         0.000359     -0.000192      0.000046
      5.68099      9.33078     11.42041         0.000904     -0.000177     -0.000230
      6.58468      5.10128     11.53581         0.000220      0.000117      0.000328
      6.73645      6.39478      7.54541         0.000371      0.000254      0.000040
      5.38064      8.31279      1.11843         0.000868      0.000726      0.000096
      7.50022      2.98151      8.34839         0.000504      0.000436      0.000309
      4.32180     11.24692      4.99550         0.000263      0.000845      0.000011
      4.47407     12.54023      1.00475        -0.000002      0.000566      0.000439
      5.76579     15.06769     10.63465         0.000250     -0.000356      0.000509
      6.23026     13.69667      7.08430        -0.000218     -0.000102      0.000124
      9.50812     14.07966      5.39321         0.000083      0.000090     -0.000194
      5.29324      2.57652      1.90396        -0.000763      0.000609      0.000092
      3.21623      5.93221     10.08861         0.000166      0.000273      0.000218
      1.55174      3.56464      7.14703        -0.000077     -0.000009      0.001091
      4.82962      3.94486      5.45516         0.000528      0.000120     -0.000234
      7.84248     11.71076      2.45200         0.000083      0.000596      0.000253
      3.34565      7.84914      2.94903        -0.002810     -0.003571     -0.000895
      7.71996      9.80024      9.59036        -0.004035     -0.003686     -0.001202
      7.34714      1.24083      2.95588         0.002828     -0.003125     -0.002819
      3.70863     16.40235      9.58586        -0.005350     -0.002765     -0.001131
 -----------------------------------------------------------------------------------
    total drift:                               -0.008344     -0.011733     -0.004784
```

At its whole size, which isn't used, strain 6 is ε₆ = 1.5%.

```
point 1
DAV:  40    -0.708046177872E+03    0.22666E-05   -0.70224E-07  7104   0.858E-03
   1 F= -.70804618E+03 E0= -.70804618E+03  d E =-.812288E-57  mag=    12.0000
  in kB      -0.27565    -2.36398    -2.02734    -5.59212     0.31117     0.24237
  largest force 316.8 meV/Å
point 2
DAV:  14    -0.708079681101E+03    0.12615E-06   -0.83642E-06  9240   0.237E-02
   1 F= -.70807968E+03 E0= -.70807968E+03  d E =-.336920E-45  mag=    12.0000
  in kB      -1.92996    -2.07649    -2.06985    -0.81154    -0.00390     0.13040
  largest force 33.8 meV/Å
point 3
DAV:   7    -0.708079726441E+03    0.23202E-05   -0.14248E-06  7800   0.104E-02
   1 F= -.70807973E+03 E0= -.70807973E+03  d E =-.486138E-11  mag=    12.0000
  in kB      -1.92584    -2.06335    -2.06449    -0.80234    -0.00310     0.12656
  largest force 33.0 meV/Å
point 4
DAV:  40    -0.708080076140E+03   -0.45955E-06   -0.14038E-06  7800   0.115E-02
   1 F= -.70808008E+03 E0= -.70808008E+03  d E =-.597297E-14  mag=    12.0000
  in kB      -1.99743    -2.12367    -1.99187    -0.91701    -0.05957     0.21668
  largest force 23.3 meV/Å
point 5
DAV:  11    -0.708080029061E+03    0.40163E-06   -0.20736E-06  7860   0.129E-02
   1 F= -.70808003E+03 E0= -.70808003E+03  d E =-.677313E-11  mag=    12.0000
  in kB      -2.04659    -2.10831    -1.98519    -0.83331    -0.05548     0.20234
  largest force 26.1 meV/Å
point 6
DAV:   8    -0.708080168324E+03    0.11484E-05   -0.18812E-05 14250   0.201E-02
   1 F= -.70808017E+03 E0= -.70808017E+03  d E =-.107532E-79  mag=    12.0000
  in kB      -1.99365    -2.09503    -1.97621    -0.85917    -0.05223     0.21060
  largest force 10.3 meV/Å
point 7
DAV:  14    -0.708077949683E+03    0.67523E-06   -0.25351E-06  7755   0.161E-02
   1 F= -.70807795E+03 E0= -.70807795E+03  d E =-.103473E-76  mag=    12.0000
  in kB      -2.04880    -1.97980    -2.03938    -0.97838    -0.03687     0.20657
  largest force 34.4 meV/Å
point 8
DAV:  14    -0.708079911577E+03    0.10618E-05   -0.21230E-06  7125   0.146E-02
   1 F= -.70807991E+03 E0= -.70807991E+03  d E =-.906265E-71  mag=    12.0000
  in kB      -2.03279    -2.06203    -1.99998    -0.90648    -0.04275     0.20670
  largest force 15.5 meV/Å
point 9
DAV:  14    -0.708080129398E+03    0.45933E-07   -0.60773E-07  6495   0.764E-03
   1 F= -.70808013E+03 E0= -.70808013E+03  d E =-.196778E-48  mag=    12.0000
  in kB      -2.03207    -2.09851    -2.00310    -0.86468    -0.04311     0.21139
  largest force 5.5 meV/Å
point 10
DAV:  14    -0.708080033103E+03    0.99681E-09   -0.32694E-07  5910   0.561E-03
   1 F= -.70808003E+03 E0= -.70808003E+03  d E =-.324120E-36  mag=    12.0000
  in kB      -2.03351    -2.06918    -2.00111    -0.88569    -0.04450     0.20423
  largest force 12.4 meV/Å
point 11
DAV:  14    -0.708080097710E+03    0.20518E-07   -0.28537E-07  5880   0.542E-03
   1 F= -.70808010E+03 E0= -.70808010E+03  d E =-.229707E-27  mag=    12.0000
  in kB      -2.02350    -2.09708    -1.99407    -0.88968    -0.05026     0.20948
  largest force 5.6 meV/Å
point 12
DAV:  14    -0.708080097733E+03   -0.51732E-08   -0.46500E-08  5745   0.210E-03
   1 F= -.70808010E+03 E0= -.70808010E+03  d E =-.888295E-18  mag=    12.0000
  in kB      -2.02155    -2.09523    -1.99254    -0.88952    -0.05051     0.20954
  largest force 3.6 meV/Å
```

At its whole size, which isn't used, strain 6 reversed is ε₆ = −1.5%.

```
point 1
DAV:  33    -0.708045839227E+03    0.62610E-06   -0.28747E-06  7184   0.174E-02
   1 F= -.70804584E+03 E0= -.70804584E+03  d E =-.442737E-59  mag=    12.0000
  in kB      -3.95696    -1.75359    -2.39253     5.61982    -0.31022    -0.28615
  largest force 332.4 meV/Å
point 2
DAV:  14    -0.708079204157E+03    0.83190E-06   -0.57884E-06  8320   0.205E-02
   1 F= -.70807920E+03 E0= -.70807920E+03  d E =-.122386E-56  mag=    12.0000
  in kB      -2.40042    -2.17906    -2.42093     0.89102     0.02166    -0.11542
  largest force 13.1 meV/Å
point 3
DAV:  11    -0.708079464599E+03    0.20615E-05   -0.25866E-05 11192   0.289E-02
   1 F= -.70807946E+03 E0= -.70807946E+03  d E =-.562212E-50  mag=    12.0000
  in kB      -2.32275    -2.29615    -2.51881     0.90278     0.15694    -0.19132
  largest force 28.9 meV/Å
point 4
DAV:  37    -0.708079487269E+03   -0.17619E-05   -0.12730E-06  7104   0.122E-02
   1 F= -.70807949E+03 E0= -.70807949E+03  d E =-.885278E-59  mag=    12.0000
  in kB      -2.35195    -2.32911    -2.55807     0.90318     0.15914    -0.19351
  largest force 19.2 meV/Å
point 5
DAV:  11    -0.708079647562E+03   -0.19746E-06   -0.15395E-05 10656   0.191E-02
   1 F= -.70807965E+03 E0= -.70807965E+03  d E =-.135801E-47  mag=    12.0000
  in kB      -2.37955    -2.30998    -2.49009     0.88456     0.09868    -0.17913
  largest force 13.2 meV/Å
point 6
DAV:  14    -0.708079733367E+03   -0.19390E-07   -0.14000E-06  6912   0.134E-02
   1 F= -.70807973E+03 E0= -.70807973E+03  d E =-.211490E-42  mag=    12.0000
  in kB      -2.37999    -2.31604    -2.51064     0.89033     0.11030    -0.19562
  largest force 15.4 meV/Å
point 7
DAV:  46    -0.708079635562E+03    0.25208E-05   -0.15094E-06  6960   0.162E-02
   1 F= -.70807964E+03 E0= -.70807964E+03  d E =-.354764E-50  mag=    12.0000
  in kB      -2.40577    -2.33411    -2.50895     0.88319     0.09739    -0.17862
  largest force 9.4 meV/Å
point 8
DAV:  14    -0.708079825557E+03    0.10709E-06   -0.11294E-06  6912   0.984E-03
   1 F= -.70807983E+03 E0= -.70807983E+03  d E =-.780674E-45  mag=    12.0000
  in kB      -2.34317    -2.30173    -2.45968     0.91173     0.10353    -0.13956
  largest force 12.1 meV/Å
point 9
DAV:  15    -0.708077447299E+03    0.10495E-05   -0.49944E-06  7272   0.181E-02
   1 F= -.70807745E+03 E0= -.70807745E+03  d E =-.126811E-39  mag=    12.0000
  in kB      -2.39023    -2.25569    -2.47318     0.97283     0.08205    -0.05206
  largest force 25.6 meV/Å
point 10
DAV:  35    -0.708079898015E+03    0.13609E-05   -0.35639E-06  7432   0.178E-02
   1 F= -.70807990E+03 E0= -.70807990E+03  d E =-.641545E-60  mag=    12.0000
  in kB      -2.30073    -2.25900    -2.42336     0.91538     0.10521    -0.14187
  largest force 6.9 meV/Å
point 11
DAV:  14    -0.708079842242E+03    0.13778E-06   -0.65368E-07  6912   0.816E-03
   1 F= -.70807984E+03 E0= -.70807984E+03  d E =-.148551E-50  mag=    12.0000
  in kB      -2.40238    -2.34014    -2.51366     0.89193     0.11428    -0.17936
  largest force 10.0 meV/Å
point 12
DAV:  14    -0.708078736728E+03    0.55343E-06   -0.64513E-06  8360   0.183E-02
   1 F= -.70807874E+03 E0= -.70807874E+03  d E =-.264190E-46  mag=    12.0000
  in kB      -2.54605    -2.40886    -2.67713     0.82111     0.16957    -0.34535
  largest force 26.8 meV/Å
point 13
DAV:  14    -0.708079769283E+03    0.20583E-06   -0.16007E-06  6552   0.137E-02
   1 F= -.70807977E+03 E0= -.70807977E+03  d E =-.991724E-45  mag=    12.0000
  in kB      -2.42402    -2.34287    -2.55675     0.88264     0.13175    -0.22274
  largest force 11.4 meV/Å
point 14
DAV:  14    -0.708079774254E+03    0.38039E-07   -0.70625E-07  6024   0.865E-03
   1 F= -.70807977E+03 E0= -.70807977E+03  d E =-.155845E-43  mag=    12.0000
  in kB      -2.38993    -2.34726    -2.53346     0.86241     0.12694    -0.20922
  largest force 11.9 meV/Å
point 15
DAV:  14    -0.708079239177E+03    0.56100E-06   -0.26034E-06  6072   0.191E-02
   1 F= -.70807924E+03 E0= -.70807924E+03  d E =-.559240E-43  mag=    12.0000
  in kB      -2.26370    -2.37430    -2.45076     0.82597     0.12029    -0.14997
  largest force 28.6 meV/Å
point 16
DAV:  14    -0.708079801584E+03    0.27707E-06   -0.14170E-06  5760   0.132E-02
   1 F= -.70807980E+03 E0= -.70807980E+03  d E =-.260204E-41  mag=    12.0000
  in kB      -2.35123    -2.33557    -2.48682     0.86715     0.11890    -0.18237
  largest force 9.2 meV/Å
point 17
DAV:  35    -0.708079898015E+03    0.13608E-05   -0.35638E-06  7432   0.178E-02
   1 F= -.70807990E+03 E0= -.70807990E+03  d E =-.641545E-60  mag=    12.0000
  in kB      -2.30073    -2.25900    -2.42336     0.91538     0.10521    -0.14187
  largest force 6.9 meV/Å
point 18
DAV:  14    -0.708079841999E+03    0.13562E-06   -0.64156E-07  6912   0.819E-03
   1 F= -.70807984E+03 E0= -.70807984E+03  d E =-.148969E-50  mag=    12.0000
  in kB      -2.40191    -2.33955    -2.51314     0.89190     0.11420    -0.17916
  largest force 9.6 meV/Å
point 19
DAV:  14    -0.708078997033E+03    0.42190E-06   -0.27687E-06  7192   0.150E-02
   1 F= -.70807900E+03 E0= -.70807900E+03  d E =-.211683E-46  mag=    12.0000
  in kB      -2.52748    -2.40379    -2.66311     0.82957     0.16282    -0.32369
  largest force 22.3 meV/Å
point 20
DAV:  35    -0.708079898016E+03    0.13607E-05   -0.35638E-06  7432   0.178E-02
   1 F= -.70807990E+03 E0= -.70807990E+03  d E =-.641545E-60  mag=    12.0000
  in kB      -2.30073    -2.25900    -2.42336     0.91538     0.10521    -0.14187
  largest force 6.9 meV/Å
point 21
DAV:  14    -0.708079842226E+03    0.13493E-06   -0.65283E-07  6912   0.818E-03
   1 F= -.70807984E+03 E0= -.70807984E+03  d E =-.148599E-50  mag=    12.0000
  in kB      -2.40236    -2.34007    -2.51359     0.89191     0.11426    -0.17936
  largest force 10.0 meV/Å
```

### From the stresses to their changes

With a finite basis, VASP's normal stresses carry an offset, which its energies don't, and which falls as one over the volume. It can be read from any strain that changes the volume, provided that both its cells settled and stayed in the same state. Between the two signs, Simpson's rule gives the work per volume as (σ₊ + 4σ₀ + σ₋)·ε/3, and the excess of that over the rise in energy per volume, divided by the change in relative volume, is the offset.

| strain | work (MPa) | rise in energy (MPa) | change in relative volume | offset (GPa) |
| --- | --- | --- | --- | --- |
| 1 | 4.40 | 0.28 | 0.020 | 0.206 |
| 2 | 4.36 | 0.37 | 0.020 | 0.199 |
| 3 | 4.43 | 0.20 | 0.020 | 0.212 |

Their median, 0.206 GPa, times the unstrained volume over the cell's own, is taken off every normal stress from here on. The values span 0.012 GPa. That leaves the unstrained cell with a stress of 0.022 0.015 0.021 -0.001 0.002 0.001 GPa.

Strain 1. Less the offset, the relaxed stress is 0.179 0.085 0.087 -0.024 -0.003 -0.006 GPa, and the opposite strain's -0.181 -0.067 -0.077 0.024 -0.002 0.015. Half their difference is 0.180 0.076 0.082 -0.024 0.000 -0.010 GPa. From the first points, with the atoms clamped, it is 0.811 0.354 0.263 -0.018 0.006 -0.125 GPa. The atoms relaxed away from where the strain put them. Taking half the difference between the two signs, the root mean square and the largest shift of each element are, in mÅ: O 9.9 and 10.0; Al 16.9 and 23.3; Cr 5.3 and 5.6; Ga 18.5 and 26.0; Br 24.4 and 48.7; Ag 24.3 and 25.2.

Strain 2. Less the offset, the relaxed stress is 0.092 0.190 0.084 0.007 -0.002 -0.007 GPa, and the opposite strain's -0.067 -0.178 -0.062 -0.005 0.001 0.004. Half their difference is 0.080 0.184 0.073 0.006 -0.002 -0.006 GPa. From the first points, with the atoms clamped, it is 0.357 0.692 0.275 0.011 -0.011 0.018 GPa. The atoms relaxed away from where the strain put them. Taking half the difference between the two signs, the root mean square and the largest shift of each element are, in mÅ: O 6.5 and 7.3; Al 12.5 and 14.7; Cr 3.3 and 3.5; Ga 11.5 and 13.6; Br 21.2 and 32.7; Ag 33.1 and 35.0.

Strain 3. Less the offset, the relaxed stress is 0.088 0.084 0.151 -0.001 -0.004 -0.015 GPa, and the opposite strain's -0.076 -0.066 -0.144 -0.001 -0.003 0.016. Half their difference is 0.082 0.075 0.147 0.000 -0.001 -0.016 GPa. From the first points, with the atoms clamped, it is 0.262 0.272 0.915 0.016 0.056 -0.014 GPa. The atoms relaxed away from where the strain put them. Taking half the difference between the two signs, the root mean square and the largest shift of each element are, in mÅ: O 21.2 and 23.0; Al 19.9 and 22.8; Cr 6.4 and 7.1; Ga 21.7 and 23.7; Br 22.9 and 33.0; Ag 18.3 and 21.6.

Strain 4. Less the offset, the relaxed stress is -0.020 0.027 0.010 0.125 -0.034 0.004 GPa, and the opposite strain's 0.051 -0.002 0.010 -0.129 0.036 -0.009. Half their difference is -0.035 0.014 0.000 0.127 -0.035 0.006 GPa. From the first points, with the atoms clamped, it is -0.026 0.017 0.025 0.414 -0.022 -0.031 GPa. The atoms relaxed away from where the strain put them. Taking half the difference between the two signs, the root mean square and the largest shift of each element are, in mÅ: O 6.8 and 9.0; Al 11.9 and 14.0; Cr 6.1 and 6.8; Ga 11.1 and 12.6; Br 17.4 and 28.2; Ag 16.2 and 19.2.

Strain 5. Less the offset, the relaxed stress is 0.006 0.016 0.010 -0.036 0.080 -0.019 GPa, and the opposite strain's 0.012 0.017 0.005 0.032 -0.080 0.020. Half their difference is -0.003 0.000 0.002 -0.034 0.080 -0.019 GPa. From the first points, with the atoms clamped, it is 0.011 -0.014 0.086 -0.022 0.414 -0.027 GPa. The atoms relaxed away from where the strain put them. Taking half the difference between the two signs, the root mean square and the largest shift of each element are, in mÅ: O 19.9 and 21.1; Al 22.8 and 28.1; Cr 12.0 and 13.3; Ga 20.8 and 26.4; Br 27.0 and 46.6; Ag 42.5 and 44.7.

Strain 6. Less the offset, the relaxed stress is 0.008 0.017 0.004 0.003 -0.014 0.043 GPa, and the opposite strain's 0.029 0.020 0.032 -0.004 0.009 -0.046. Half their difference is -0.011 -0.001 -0.014 0.004 -0.012 0.045 GPa. From the first points, with the atoms clamped, it is -0.091 0.017 -0.007 -0.016 -0.013 0.283 GPa. The atoms relaxed away from where the strain put them. Taking half the difference between the two signs, the root mean square and the largest shift of each element are, in mÅ: O 3.5 and 5.3; Al 9.5 and 10.9; Cr 3.6 and 5.3; Ga 8.1 and 10.6; Br 13.4 and 26.8; Ag 16.9 and 18.9.

### Checks

The energies give a second estimate of each strain's stiffness, ε·Cε/|ε|², which owes nothing to the stresses. It can be much noisier, since the number of plane waves changes in steps with the cell, and so is only a check against gross errors. The sag is the work done on a cell, by the trapezoid rule, less its rise in energy, as a mean over the two signs. It is near zero if the response is linear, and large if the atoms or electrons fell into another state.

| strain | stiffness from the stresses (GPa) | from the energies (GPa) | mean sag (meV/atom) | largest shift of an atom (mÅ) | largest stress that the fit misses (GPa) |
| --- | --- | --- | --- | --- | --- |
| 1 | 18.0 | 17.5 | 0.004 | 61.2 | 0.002 |
| 2 | 18.4 | 18.7 | -0.002 | 42.8 | 0.002 |
| 3 | 14.7 | 14.9 | -0.001 | 38.7 | 0.002 |
| 4 | 8.5 | 8.6 | -0.004 | 30.0 | 0.002 |
| 5 | 5.3 | 5.2 | 0.003 | 49.6 | 0.001 |
| 6 | 5.9 | 7.1 | -0.006 | 31.2 | 0.002 |

To test the k-mesh, strain 1's relaxed cells were calculated again on a 3×2×2 mesh, without relaxing further. Less the offset, the stress came out, in GPa, as:

```
strain 1          0.1787 0.0846 0.0871 -0.0241 -0.0027 -0.0058
strain 1 reversed -0.1799 -0.0674 -0.0758 0.0240 -0.0025 0.0151
```

Divided by the strain's smallest component, 1%, the change in half their difference moves a constant by at most 0.04 GPa.

### The tensor

A least-squares fit of a tensor with the crystal's symmetry to all these stresses has 15 to spare. It leaves at most 0.23 GPa unexplained in a constant, and a standard deviation of 0.18 GPa. With the atoms relaxed it is, in GPa:

```
    18.0      7.8      8.2     -2.4     -0.2     -1.2
     7.8     18.4      7.4      0.9     -0.1     -0.4
     8.2      7.4     14.7      0.0      0.1     -1.7
    -2.4      0.9      0.0      8.5     -2.3      0.4
    -0.2     -0.1      0.1     -2.3      5.3     -1.3
    -1.2     -0.4     -1.7      0.4     -1.3      5.9
```

With the atoms clamped it is:

```
    81.1     35.5     26.2     -1.8      0.7    -12.4
    35.5     69.2     27.4      1.1     -1.0      2.0
    26.2     27.4     91.5      1.7      5.7     -1.2
    -1.8      1.1      1.7     27.6     -1.5     -2.1
     0.7     -1.0      5.7     -1.5     27.6     -1.8
   -12.4      2.0     -1.2     -2.1     -1.8     37.8
```

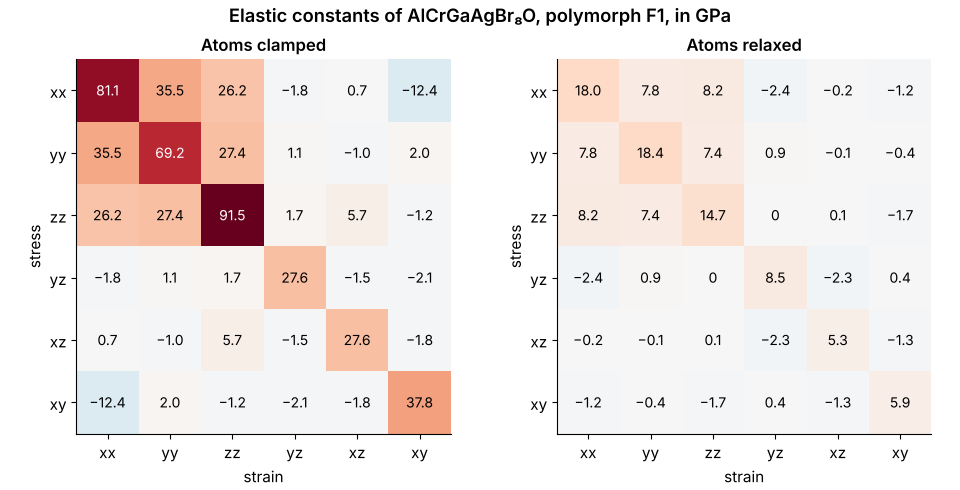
The elastic constants of polymorph F1 in GPa, with the atoms carried along by the strain (left) and after they relax (right). The atoms' own relaxation lowers the six diagonal constants by 69 to 84%.

The error bar of a constant is taken as the root of the summed squares of the fit's scatter and the change with the mesh, which is √(0.18² + 0.04²) = 0.18 GPa. It covers those alone, as far as the runs here test them. It leaves out the cutoff, the Fourier grids, the limit on forces, the stress left in the unstrained cell, the functional's error and the effect of temperature.

A crystal is mechanically stable if every strain costs energy, which needs all six eigenvalues to be positive in Kelvin's form, where each shear's row and column is multiplied by √2. They are 6.4, 7.4, 10.4, 12.7, 20.5 and 33.2 GPa. It is mechanically stable, since the tensor's least eigenvalue is 6.4 GPa, for a strain in the proportions ε₁ = 0.48, ε₂ = −0.21, ε₃ = −0.21, ε₄ = 0.65, ε₅ = 1, ε₆ = 0.43. This tests uniform strains only. The atoms relax within each strained cell's own size and symmetry, so an unstable vibration need not show.

Strain 6 is taken at half its planned size, as 0.75%, since at the whole in one cell the electrons did not reach self-consistency. So the error bars lack the test of the strain's size.

In 3 of the 13 cells, the unstrained one among them, the relaxation stopped above the limit on forces, at up to 8 meV/Å.

### A polycrystal's moduli

The compliance is the tensor's inverse. In 1/TPa it is:

```
   87.21   -23.75   -35.91    31.46    18.05     7.07
  -23.75    75.15   -25.32   -16.14    -8.15    -7.22
  -35.91   -25.32   102.95    -8.97    -1.50    20.66
   31.46   -16.14    -8.97   146.01    65.00     6.46
   18.05    -8.15    -1.50    65.00   227.91    49.50
    7.07    -7.22    20.66     6.46    49.50   185.78
```

Voigt's bound gives every grain the same strain. With A = C₁₁ + C₂₂ + C₃₃ = 51.1, B = C₁₂ + C₁₃ + C₂₃ = 23.4 and D = C₄₄ + C₅₅ + C₆₆ = 19.7 GPa, the bulk modulus is (A + 2B)/9 = 10.9 GPa and the shear modulus (A − B + 3D)/15 = 5.8 GPa. Reuss's bound gives every grain the same stress. The same sums of the compliance are A′ = 265.31, B′ = -84.97 and D′ = 559.71 per TPa, so the bulk modulus is 1/(A′ + 2B′) = 10.5 GPa and the shear modulus 15/(4A′ − 4B′ + 3D′) = 4.9 GPa.

Hill's means of the two bounds are K = 10.7 GPa and G = 5.3 GPa. Young's modulus is then 9KG/(3K + G) = 13.7 GPa, and Poisson's ratio (3K − 2G)/(6K + 2G) = 0.286. The universal index of anisotropy comes from the ratios of the bounds, as 5 × 5.794/4.870 + 10.877/10.486 − 6 = 0.99, where an isotropic solid has 0.

Pugh's ratio K/G is 2.00. The larger it is, the more easily the crystal shears for its resistance to compression.

### How it depends on direction

Written with four indices, C_ijkl is the entry of Voigt's matrix, and S_ijkl is that of the compliance above, halved for each of its two pairs of indices that is a shear. Along a unit vector n, Young's modulus is 1/(S_ijkl n_i n_j n_k n_l), and the linear compressibility, by which a pressure shortens that direction, is S_ijkk n_i n_j. The shear modulus and Poisson's ratio also depend on a second direction at right angles, so the table has their ranges. The squares of the three sound speeds are the eigenvalues of C_ijkl n_j n_l over the density. The directions are those of the conventional cell.

| direction | Young's modulus (GPa) | linear compressibility (1/TPa) | shear modulus (GPa) | Poisson's ratio | sound speeds (km/s) |
| --- | --- | --- | --- | --- | --- |
| [1 0 0] | 11.5 | 27.61 | 3.8 to 6.5 | 0.15 to 0.53 | 1.03, 1.33, 2.14 |
| [0 1 0] | 13.6 | 28.18 | 4.9 to 6.7 | 0.30 to 0.32 | 1.21, 1.42, 2.16 |
| [0 0 1] | 11.5 | 42.47 | 3.7 to 6.6 | 0.17 to 0.34 | 0.99, 1.35, 2.11 |
| [1 1 0] | 13.8 | 36.69 | 3.5 to 6.0 | 0.13 to 0.37 | 0.96, 1.27, 2.12 |
| [1 −1 0] | 13.0 | 17.40 | 4.9 to 10.1 | 0.21 to 0.57 | 1.13, 1.61, 2.26 |
| [1 0 1] | 8.7 | 43.99 | 3.9 to 9.2 | 0.25 to 0.37 | 1.04, 1.55, 1.91 |
| [1 0 −1] | 13.8 | 30.74 | 3.7 to 6.4 | 0.08 to 0.49 | 0.97, 1.30, 2.22 |
| [0 1 1] | 17.6 | 36.07 | 3.6 to 5.2 | 0.00 to 0.37 | 0.96, 1.17, 2.33 |
| [0 1 −1] | 11.1 | 33.90 | 4.5 to 6.3 | 0.07 to 0.56 | 1.09, 1.29, 2.19 |
| [1 1 1] | 11.3 | 41.67 | 4.3 to 5.8 | 0.14 to 0.39 | 1.06, 1.26, 2.11 |
| [1 1 −1] | 12.0 | 33.99 | 4.2 to 5.6 | 0.17 to 0.42 | 1.08, 1.22, 2.09 |
| [1 −1 1] | 20.2 | 30.21 | 3.5 to 3.9 | 0.01 to 0.39 | 0.97, 0.99, 2.50 |
| [1 −1 −1] | 18.8 | 26.92 | 4.3 to 5.1 | 0.11 to 0.38 | 1.14, 1.15, 2.38 |

Over all directions, given as Cartesian unit vectors, Young's modulus runs from 8.4 GPa along (0.73, 0.36, 0.58) to 22.4 GPa along (0.59, -0.56, 0.59), and the linear compressibility runs from 16.52 per TPa along (-0.69, 0.73, 0.02) to 45.15 per TPa along (0.41, 0.36, 0.84). The shear modulus runs from 3.3 to 10.3 GPa, and Poisson's ratio from 0.00 to 0.61.

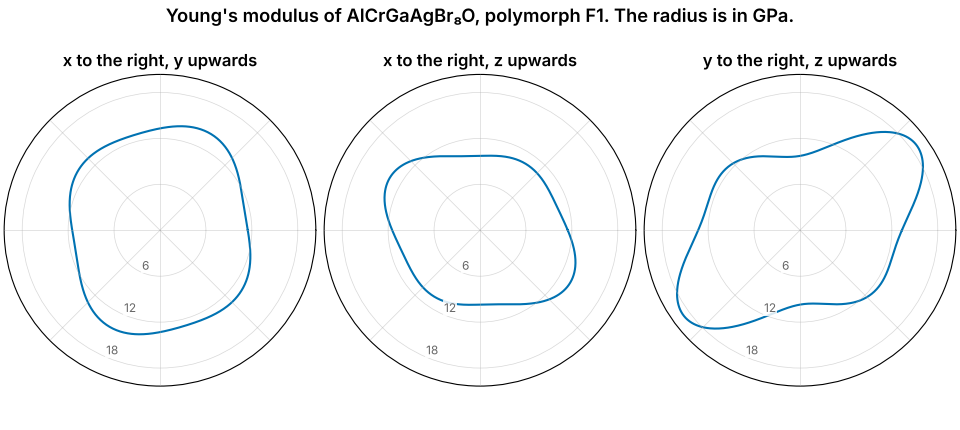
Young's modulus of polymorph F1 along each direction in the three Cartesian planes. An isotropic solid would give three equal circles. Over all directions, in these planes or not, it runs from 8.4 to 22.4 GPa.

### Sound and the Debye temperature

With the standard atomic masses, the cell's 3647.20 u in 1539.52 Å³ make a density ρ of 3.934 g/cm³. In a polycrystal the longitudinal speed is √((K + 4G/3)/ρ) = 2.127 km/s and the transverse √(G/ρ) = 1.164 km/s. With these as v_l and v_t, Debye's mean speed is v = [(2/v_t³ + 1/v_l³)/3]^(−1/3) = 1.298 km/s. Averaging the single crystal's own 1/v³ over directions gives 1.274 km/s instead. With 52 atoms in the cell, Debye's wave number is k_D = (6π² N/V)^(1/3) = 1.2600 per Å, and the Debye temperature is ħ k_D v/k_B = 125 K. It governs the lattice's heat capacity at low temperatures, and ignores the optical branches.

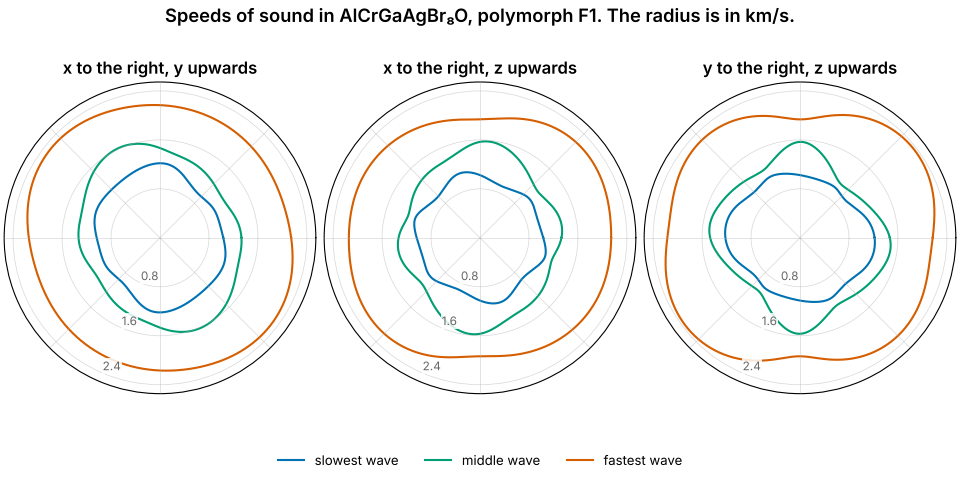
The phase speeds of the three sound waves of polymorph F1 along each direction in the three Cartesian planes. In these planes the slowest falls to 0.91 km/s, and the fastest reaches 2.36 km/s.

For error bars, the working above was repeated on 1,000 tensors. In each, every independent constant was shifted by a Gaussian draw with a standard deviation of 0.18 GPa. Half the range that holds the middle 68% of the results gives K = 10.7 ± 0.1 GPa, G = 5.3 ± 0.1 GPa, a Young's modulus of 13.7 ± 0.2 GPa, a Poisson's ratio of 0.286 ± 0.003, a longitudinal speed of 2.13 ± 0.01 km/s, a transverse speed of 1.16 ± 0.01 km/s and a Debye temperature of 125 ± 1 K. These leave out the uncertainty of Hill's mean itself, which the bounds put within ±0.2 GPa for K and ±0.5 GPa for G.

### Films

A film that is held to a substrate has an equal strain e in its plane and no stress on its faces. Its energy per volume is M e², where M is the plane's biaxial modulus, and its strain along the normal is proportional to e. The tensor gives these for the low-index planes:

| plane | biaxial modulus (GPa) | normal strain over e | energy at a misfit of 2% (meV/atom) |
| --- | --- | --- | --- |
| (1 0 0) | 16.4 | -0.87 | 1.2 |
| (0 1 0) | 17.2 | -0.84 | 1.3 |
| (0 0 1) | 17.5 | -1.06 | 1.3 |
| (1 1 0) | 21.5 | -0.75 | 1.6 |
| (1 0 1) | 18.7 | -0.89 | 1.4 |
| (1 0 −1) | 18.7 | -0.80 | 1.4 |
| (1 −1 0) | 16.5 | -0.74 | 1.2 |
| (0 1 1) | 26.0 | -0.42 | 1.9 |
| (0 1 −1) | 19.6 | -0.82 | 1.4 |
| (1 1 1) | 16.2 | -1.15 | 1.2 |
| (1 1 −1) | 19.7 | -0.86 | 1.5 |
| (1 −1 1) | 23.7 | -0.39 | 1.8 |
| (1 −1 −1) | 15.7 | -0.83 | 1.2 |

### How far to trust it

These are the constants of a perfect crystal at 0 K without vibrations. Warming usually softens a crystal, and pores soften a polycrystal much more. No error bar here covers the functional's own error. The cell has no centre of inversion, so a strain may polarise it. These constants are at zero electric field, and the sound speeds leave out the stiffening that such a polarisation would bring.

## Compression and biaxial strain of AlCrGaAgBr8O, polymorph F1

The elastic constants hold for small strains. These calculations go further, to see how the crystal stiffens under pressure, which of its bonds give way, and what it would cost to hold it to a substrate. They also follow its gap.

This polymorph has several orderings, and the values are for one of them: F1-7, 52 atoms in P1, standing for 50% of the weight at 300 K.

### The set-up

The settings and the unstrained structure are those of the elastic constants: VASP with plane waves up to 600 eV and r²SCAN+rVV10 with a Hubbard U of 2.3 eV on Cr's d shell (fitted to HSE06's moment), in a cell of 52 atoms with a 2×2×2 k-mesh. There is no spin–orbit coupling. The spins are parallel, since no other order had been established for this structure in a cell of this size. Normal stresses first have the finite basis's offset taken off, which the strained cells put at 0.206 GPa, with tension positive, times the unstrained volume over the cell's own. The unstrained cell keeps a stress of 0.022 0.015 0.021 -0.001 0.002 0.001 GPa, with tension positive and in the order xx, yy, zz, yz, xz, xy. All pressures, stresses and energies here are counted from the unstrained cell's. A gap is the least over the k-mesh and the two k-points at which an earlier k-mesh had its band edges, so an edge that moved elsewhere, or to another k-point that was equivalent before the strain, would be missed. That earlier run had no U, so the true gap may be smaller even at rest. The k-points are in the calculated cell's reciprocal vectors. A relaxation starts from a guess in the open learned potential PET-OMat, as far as that stays near the start, and DFT takes it to forces under 10 meV/Å, or 20 after eight points. One that doesn't get there may end by repeating its best geometry. For each point the listings have VASP's last cycle, its energy in eV and its stress, and then the largest force. The stress is in kbar, in the order xx, yy, zz, xy, yz, zx, and is positive in compression, so a tenth of the mean of the first three is a pressure in GPa. The unstrained cell's last point was:

```
DAV:  14    -0.708086659192E+03   -0.45547E-08   -0.49314E-08  5445   0.205E-03
   1 F= -.70808666E+03 E0= -.70808666E+03  d E =-.287683E-16  mag=    12.0000
  in kB      -2.27715    -2.20604    -2.27317    -0.00652     0.01061    -0.01921
```

The levels, in eV, are:

```
on the mesh  k = 0.0000 0.0000 0.0000  spin 1  highest filled -0.1198  lowest empty 1.8650
on the mesh  k = 0.5000 0.5000 0.0000  spin 1  highest filled -0.1316  lowest empty 1.8347
at an edge   k = 0.3333 0.5000 0.5000  spin 1  highest filled -0.1227  lowest empty 1.8410
at an edge   k = 0.3333 0.5000 0.0000  spin 1  highest filled -0.1339  lowest empty 1.8395
at an edge   k = 0.3333 0.5000 0.5000  spin 2  highest filled -0.1820  lowest empty 3.4220
at an edge   k = 0.3333 0.5000 0.0000  spin 2  highest filled -0.1766  lowest empty 3.3814
```

The gap is 1.8347 − (-0.1198) = 1.9545 eV.

### Under pressure

At each pressure the cell and the atoms relax to the least enthalpy, E + PV. The cell keeps its atoms and whatever symmetry it has, so a transition that needs a larger or less symmetric one would not show. Space groups are those found within 0.01 Å.

At a target of 0.50 GPa the points were:

```
point 1
DAV:  39    -0.708026295495E+03    0.17719E-05   -0.93071E-07  7104   0.108E-02
   1 F= -.70802630E+03 E0= -.70802630E+03  d E =-.125666E-58  mag=    12.0000
  in kB       1.81537     1.82718     1.87471     0.10596     0.04612    -0.05370
  largest force 25.6 meV/Å
point 2
DAV:  15    -0.708007831626E+03    0.21518E-05   -0.30032E-06  7056   0.318E-02
   1 F= -.70800783E+03 E0= -.70800783E+03  d E =-.227378E-51  mag=    12.0000
  in kB       2.55167     2.58262     2.54938    -0.01277    -0.01526    -0.02221
  largest force 14.9 meV/Å
point 3
DAV:  42    -0.708007839228E+03    0.12449E-05   -0.58749E-07  7800   0.730E-03
   1 F= -.70800784E+03 E0= -.70800784E+03  d E =-.818935E-21  mag=    12.0000
  in kB       2.65481     2.68450     2.65340    -0.01861    -0.01364    -0.02235
  largest force 14.3 meV/Å
point 4
DAV:   8    -0.708006835615E+03    0.18095E-05   -0.25218E-05 16290   0.227E-02
   1 F= -.70800684E+03 E0= -.70800684E+03  d E =-.374971E-19  mag=    12.0000
  in kB       2.66940     2.75571     2.68080     0.00066     0.01361    -0.02454
  largest force 15.3 meV/Å
point 5
DAV:  13    -0.708005451644E+03   -0.21759E-06   -0.15366E-05 12105   0.174E-02
   1 F= -.70800545E+03 E0= -.70800545E+03  d E =-.131563E-17  mag=    12.0000
  in kB       2.53234     2.72674     2.57041     0.01583     0.04930    -0.00801
  largest force 31.6 meV/Å
point 6
DAV:  12    -0.708007371305E+03    0.58436E-06   -0.90265E-06 10245   0.215E-02
   1 F= -.70800737E+03 E0= -.70800737E+03  d E =-.558859E-14  mag=    12.0000
  in kB       2.59617     2.68278     2.60924    -0.01104     0.02148    -0.01421
  largest force 13.6 meV/Å
point 7
DAV:   8    -0.708007042607E+03   -0.18371E-06   -0.56644E-06  8625   0.180E-02
   1 F= -.70800704E+03 E0= -.70800704E+03  d E =-.344185E-74  mag=    12.0000
  in kB       2.61927     2.67814     2.64115    -0.01490     0.01345    -0.02380
  largest force 9.6 meV/Å
```

The last point's cell, positions and forces are:

```
  volume of cell :     1480.42
      direct lattice vectors                 reciprocal lattice vectors
     9.220824674 -0.006970862 -0.004072013     0.108442020 -0.010856010  0.000129937
     1.304398771 13.029636376 -0.013632813     0.000045911  0.076714885 -0.027365051
     0.425039820  4.393193718 12.316544258     0.000035903  0.000081324  0.081161359

 POSITION                                       TOTAL-FORCE (eV/Angst)
 -----------------------------------------------------------------------------------
      1.80060     12.16251      3.13889         0.001649     -0.001540     -0.002594
      9.15227      5.25971      9.16034        -0.000924      0.001207      0.002393
      5.75985      5.63388      3.10653         0.001051     -0.000007      0.000087
      5.19182     11.78628      9.19251        -0.000715      0.000098      0.000227
      4.26253     10.63542     10.13906        -0.000058      0.000106     -0.000670
      6.68826      6.78559      2.16018         0.000050      0.000035      0.000748
      4.56961      4.35427      3.07424         0.000656      0.000536      0.000203
      6.38271     13.06535      9.22434        -0.000371     -0.000369     -0.000112
      8.77098      4.90039      7.27836        -0.001046     -0.001129     -0.001248
      2.18185     12.52132      5.02095         0.000450      0.000558      0.001146
      4.78875     11.42969      7.26952        -0.000426      0.000397      0.001289
      6.16299      5.99015      5.02954         0.000626      0.000472     -0.001237
      9.76620     10.80944      3.04805        -0.000971     -0.000204      0.007235
      1.18520      6.61464      9.25092        -0.000141     -0.005100     -0.008128
      8.18998      4.06657     10.20485        -0.001148      0.001555     -0.000572
      2.76482     13.35366      2.09421         0.000226     -0.002258      0.000821
      7.49146      7.95356      4.08370         0.000793     -0.000489     -0.000646
      1.71080     15.66369     11.30882        -0.000466      0.000608      0.000268
      2.60295     11.57922     11.31943        -0.000241     -0.000369      0.000813
      2.69748     12.85755      7.45276         0.000658      0.000573      0.000360
      9.24459      1.75686      0.98951         0.000353     -0.000590     -0.000286
      3.45904      9.46746      8.21557        -0.000778      0.000599      0.000619
      8.25543      4.56416      4.84636        -0.000895     -0.000366     -0.000347
      8.34845      5.84262      0.97994         0.000137      0.000454     -0.000800
      9.76138      8.45371     10.48484         0.000078     -0.000538     -0.000422
      0.91807      7.03796      6.89255         0.000559     -0.000848     -0.000271
      4.15743      7.40599      5.30357         0.000206      0.000647     -0.000350
      1.18944      8.96915      1.81510        -0.000203      0.000161      0.000442
      8.45705     12.37206      9.86599        -0.000405     -0.000143     -0.000247
      6.79333     10.01250      6.99591        -0.000288     -0.000209      0.000242
     10.03225     10.38542      5.40656        -0.000167      0.000572      0.000666
      2.49498      5.04707      2.43273         0.000384      0.000393      0.000262
      2.20497      1.47403      4.10998         0.000538      0.000031     -0.000262
      5.62779      9.16981     11.26591        -0.000210      0.000475     -0.000015
      6.51525      5.07794     11.34667         0.000020      0.000519      0.000372
      6.66521      6.31830      7.44761         0.000376     -0.000095     -0.000105
      5.32184      8.25035      1.03377         0.000190     -0.000385      0.000203
      8.74998     15.94613      8.18906        -0.001160      0.000258      0.000168
      4.28601     11.10100      4.85173        -0.000191      0.000511     -0.000087
      4.43829     12.34081      0.95215         0.000058     -0.000523     -0.000154
      5.80490     14.91954     10.44444         0.000375      0.000522      0.000015
      6.17488     13.54447      6.91079         0.000554     -0.000041      0.000150
      9.38550     13.91304      5.29054         0.000039      0.000462      0.000175
      5.14851      2.50081      1.85350        -0.000493     -0.000186      0.000237
      3.26302      5.86000      9.89018        -0.000242     -0.000545     -0.000906
      1.56831      3.51023      7.00786        -0.000061     -0.000178     -0.000273
      4.77858      3.87419      5.38753        -0.000787      0.000622     -0.000016
      7.68847     11.56335      2.40864        -0.000106      0.000308      0.001255
      3.30267      7.78044      2.86841        -0.004433     -0.003528     -0.001666
      7.64599      9.63905      9.43174         0.005073      0.003636      0.000911
      7.26883      1.25498      2.85844        -0.004273     -0.004040     -0.000438
      3.68596     16.16731      9.43946         0.006097      0.007364      0.000546
 -----------------------------------------------------------------------------------
    total drift:                                0.001616      0.001334      0.000252
```

The levels, in eV, are:

```
on the mesh  k = 0.0000 0.0000 0.0000  spin 1  highest filled 0.1701  lowest empty 2.1948
on the mesh  k = 0.5000 0.5000 0.0000  spin 1  highest filled 0.1520  lowest empty 2.1590
at an edge   k = 0.3333 0.5000 0.5000  spin 1  highest filled 0.1689  lowest empty 2.1649
at an edge   k = 0.3333 0.5000 0.0000  spin 1  highest filled 0.1522  lowest empty 2.1630
at an edge   k = 0.3333 0.5000 0.5000  spin 2  highest filled 0.1023  lowest empty 3.7288
at an edge   k = 0.3333 0.5000 0.0000  spin 2  highest filled 0.1081  lowest empty 3.6847
```

The gap is 2.1590 − 0.1701 = 1.9889 eV.

At a target of 1.50 GPa the points were:

```
point 1
DAV:  33    -0.707625654235E+03    0.13852E-05   -0.47900E-06  7656   0.185E-02
   1 F= -.70762565E+03 E0= -.70762565E+03  d E =-.195813E-12  mag=    12.0000
  in kB      10.45500    10.28718    10.84814     0.18105     0.02402    -0.11338
  largest force 44.9 meV/Å
point 2
DAV:  15    -0.707517026621E+03    0.25432E-05   -0.86914E-06  9568   0.205E-02
   1 F= -.70751703E+03 E0= -.70751703E+03  d E =-.498688E-11  mag=    12.0000
  in kB      13.19274    13.20224    13.12594    -0.02112    -0.02305    -0.02289
  largest force 11.4 meV/Å
point 3
DAV:  10    -0.707547058394E+03    0.25646E-05   -0.99698E-06  8624   0.276E-02
   1 F= -.70754706E+03 E0= -.70754706E+03  d E =-.110409E-78  mag=    12.0000
  in kB      12.06577    12.20929    12.14303    -0.04204    -0.00119    -0.01999
  largest force 9.2 meV/Å
point 4
DAV:  12    -0.707536466219E+03   -0.36553E-06   -0.21351E-06  6896   0.185E-02
   1 F= -.70753647E+03 E0= -.70753647E+03  d E =-.156186E-77  mag=    12.0000
  in kB      12.29142    12.35253    12.33097    -0.01390     0.01486    -0.02662
  largest force 7.2 meV/Å
point 5
DAV:   9    -0.707521051354E+03    0.25765E-05   -0.11376E-05  9224   0.361E-02
   1 F= -.70752105E+03 E0= -.70752105E+03  d E =-.452536E-76  mag=    12.0000
  in kB      12.71163    12.77155    12.69714     0.00339     0.00952    -0.02142
  largest force 15.3 meV/Å
point 6
DAV:   9    -0.707529858500E+03    0.17757E-05   -0.64507E-06  7664   0.218E-02
   1 F= -.70752986E+03 E0= -.70752986E+03  d E =-.207916E-74  mag=    12.0000
  in kB      12.40961    12.48769    12.43362    -0.02008     0.00790    -0.01948
  largest force 4.7 meV/Å
```

The last point's cell, positions and forces are:

```
  volume of cell :     1398.89
      direct lattice vectors                 reciprocal lattice vectors
     9.140488885 -0.020149737 -0.037219807     0.109381452 -0.010902238  0.000527327
     1.274775727 12.788293560 -0.029955426     0.000057772  0.078124919 -0.028106852
     0.371028248  4.300749456 11.954990353     0.000340685  0.000161814  0.083578292

 POSITION                                       TOTAL-FORCE (eV/Angst)
 -----------------------------------------------------------------------------------
      1.70034     11.93615      2.99503        -0.000498      0.000487     -0.000440
      9.08715      5.13757      8.89366         0.000533     -0.000433      0.000274
      5.63229      5.51159      2.94692        -0.000359      0.000950     -0.000169
      5.15643     11.56223      8.94066         0.000303     -0.001072     -0.000147
      4.19879     10.43475      9.87831         0.000014     -0.000439      0.000377
      6.59069      6.63835      2.00924         0.000026      0.000317     -0.000408
      4.42475      4.25204      2.96641         0.000049     -0.000448      0.000151
      6.36325     12.82244      8.92134        -0.000061      0.000440     -0.000092
      8.67966      4.77826      7.01926        -0.002040      0.001020      0.000847
      2.10776     12.29494      4.86946         0.001740     -0.001140     -0.000396
      4.72130     11.20362      7.02536         0.001842     -0.000403      0.000167
      6.06693      5.87056      4.86229        -0.001614      0.000526     -0.000098
      9.57172     10.58636      2.92612         0.000004     -0.001014     -0.000780
      1.21614      6.48729      8.96110         0.000148      0.001008      0.000721
      8.08628      3.97428      9.92825        -0.000579     -0.000724      0.000466
      2.70147     13.09965      1.96144         0.000392      0.000924     -0.000307
      7.37565      7.82480      3.92070        -0.000135      0.001013      0.000262
      1.60061     15.30244     11.06217        -0.000626     -0.000212     -0.000092
      2.53416     11.42323     11.00377         0.000286     -0.000265      0.000076
      2.63982     12.62894      7.28713         0.000533     -0.000702      0.000680
      9.18687      1.77111      0.82699         0.000570      0.000000     -0.000080
      3.41385      9.24836      7.96679         0.000259     -0.000911     -0.000305
      8.14761      4.44376      4.60151        -0.000510      0.000916     -0.000582
      8.25523      5.64954      0.88410        -0.000137      0.000286     -0.000130
      9.75445      8.35631     10.10536         0.000527      0.001031      0.001300
      0.88472      6.90565      6.61225        -0.000669      0.001175      0.000331
      4.06573      7.26964      5.13939        -0.001255     -0.000614     -0.000121
      1.03430      8.71734      1.78218        -0.000506     -0.001011     -0.001222
      8.43443     12.11721      9.53071         0.001120      0.000388      0.000629
      6.72301      9.80554      6.74697         0.001355      0.000893      0.000050
      9.90378     10.16684      5.27503         0.000622     -0.001164     -0.000432
      2.35401      4.95793      2.35684        -0.001073     -0.000411     -0.000616
      2.14241      1.48084      3.98132         0.001299     -0.000093      0.000901
      5.50575      8.92739     11.01349         0.000015      0.000019      0.000867
      6.42331      5.04950     11.01625        -0.000093     -0.000501      0.000886
      6.58785      6.19958      7.26554        -0.000598      0.000329      0.000287
      5.28499      8.14614      0.87303         0.000042     -0.000123     -0.000835
      8.64474     15.59328      7.90798        -0.001511      0.000198     -0.000707
      4.20018     10.87481      4.62217         0.000734     -0.000140     -0.000225
      4.36405     12.02453      0.87248         0.000159      0.000632     -0.000607
      5.83302     14.71862     10.08506         0.000107      0.000686      0.000532
      6.08328     13.29728      6.61595         0.000528      0.000422      0.000319
      9.22926     13.64962      5.09707         0.000177     -0.001088     -0.000139
      4.95448      2.35537      1.80329        -0.000342     -0.000924     -0.000543
      3.29015      5.72874      9.57689         0.000415     -0.000015      0.000090
      1.55778      3.42289      6.79209        -0.000276      0.000797     -0.000067
      4.70362      3.77787      5.27208        -0.000616     -0.000367     -0.000201
      7.49766     11.34471      2.31067        -0.000231      0.000084     -0.000355
      3.28611      7.70558      2.69278         0.002037      0.003275     -0.001313
      7.50469      9.37048      9.19295        -0.002766     -0.003386      0.001624
      7.21994      1.29287      2.66611         0.003502      0.002349     -0.002127
      3.56716     15.78115      9.22324        -0.002843     -0.002564      0.001702
 -----------------------------------------------------------------------------------
    total drift:                               -0.002021      0.001366      0.004789
```

The levels, in eV, are:

```
on the mesh  k = 0.5000 0.5000 0.5000  spin 1  highest filled 0.6127  lowest empty 2.6804
on the mesh  k = 0.5000 0.5000 0.0000  spin 1  highest filled 0.5757  lowest empty 2.6742
at an edge   k = 0.3333 0.5000 0.5000  spin 1  highest filled 0.6115  lowest empty 2.6791
at an edge   k = 0.3333 0.5000 0.0000  spin 1  highest filled 0.5755  lowest empty 2.6762
at an edge   k = 0.3333 0.5000 0.5000  spin 2  highest filled 0.5243  lowest empty 4.1992
at an edge   k = 0.3333 0.5000 0.0000  spin 2  highest filled 0.5264  lowest empty 4.1555
```

The gap is 2.6742 − 0.6127 = 2.0615 eV.

At a target of 2.00 GPa the points were:

```
point 1
DAV:  46    -0.707311004789E+03   -0.29021E-06   -0.23929E-06  6968   0.160E-02
   1 F= -.70731100E+03 E0= -.70731100E+03  d E =-.281816E-74  mag=    12.0000
  in kB      15.05793    14.67540    15.57651     0.13451     0.15522    -0.15073
  largest force 57.2 meV/Å
point 2
DAV:  18    -0.707158724940E+03    0.25688E-05   -0.36475E-06  7112   0.176E-02
   1 F= -.70715872E+03 E0= -.70715872E+03  d E =-.149103E-58  mag=    12.0000
  in kB      17.63411    17.69815    17.65972     0.00139    -0.05331    -0.02924
  largest force 25.2 meV/Å
point 3
DAV:  10    -0.707165462368E+03   -0.71402E-06   -0.14492E-05 12032   0.257E-02
   1 F= -.70716546E+03 E0= -.70716546E+03  d E =-.408270E-56  mag=    12.0000
  in kB      17.31652    17.35848    17.32715    -0.05987     0.01836    -0.05596
  largest force 16.8 meV/Å
point 4
DAV:  74    -0.707165511718E+03    0.10442E-04   -0.14832E-05  6912   0.456E-02
   1 F= -.70716551E+03 E0= -.70716551E+03  d E =-.314904E-56  mag=    12.0002
  in kB      16.98243    17.03456    17.00052    -0.02079     0.01765    -0.07492
  largest force 17.0 meV/Å
point 5
DAV:  35    -0.707117730713E+03   -0.22551E-05   -0.16718E-06  7800   0.132E-02
   1 F= -.70711773E+03 E0= -.70711773E+03  d E =-.868126E-17  mag=    12.0000
  in kB      18.01408    18.00847    17.96704    -0.02957     0.04361    -0.05978
  largest force 7.9 meV/Å
point 6
DAV:  11    -0.707165776212E+03   -0.24334E-06   -0.43481E-06  8190   0.301E-02
   1 F= -.70716578E+03 E0= -.70716578E+03  d E =-.624233E-14  mag=    12.0000
  in kB      17.43038    17.48316    17.40564    -0.03001     0.01268    -0.01805
  largest force 9.7 meV/Å
```

The last point's cell, positions and forces are:

```
  volume of cell :     1364.80
      direct lattice vectors                 reciprocal lattice vectors
     9.139930592 -0.020750171 -0.074129631     0.109393024 -0.011003738  0.000984472
     1.274362064 12.665740415 -0.036396187    -0.000052264  0.078876437 -0.028522916
     0.322374417  4.258376472 11.775398848     0.000688500  0.000174525  0.084840850

 POSITION                                       TOTAL-FORCE (eV/Angst)
 -----------------------------------------------------------------------------------
      1.65587     11.81339      2.91032         0.001285     -0.001678     -0.001629
      9.08301      5.09509      8.75464        -0.001052      0.001715      0.001592
      5.59351      5.44721      2.85861         0.000174     -0.000142     -0.000678
      5.14481     11.46088      8.80664         0.000069     -0.000012      0.001036
      4.16705     10.35229      9.74142        -0.000035      0.000085     -0.001343
      6.57129      6.55591      1.92400        -0.000243     -0.000208      0.001249
      4.37673      4.19851      2.90666         0.000111      0.001107      0.000513
      6.36198     12.70922      8.75852        -0.000086     -0.001358     -0.000897
      8.66869      4.72975      6.88237         0.000331     -0.002616     -0.002387
      2.06993     12.17864      4.78270        -0.000038      0.002587      0.002388
      4.69925     11.09497      6.89481         0.000530     -0.001075      0.001477
      6.03893      5.81328      4.77041        -0.000480      0.001002     -0.001401
      9.52267     10.46654      2.83393        -0.005031     -0.000701      0.002363
      1.21452      6.44390      8.83096         0.007415     -0.000055     -0.002787
      8.05414      3.95111      9.78008         0.000768     -0.004840     -0.002945
      2.68608     12.95570      1.88472        -0.003482      0.008734      0.002248
      7.33058      7.76552      3.82774        -0.000300      0.001014     -0.000666
      1.51966     15.12499     10.96131        -0.000631      0.000257      0.001028
      2.50002     11.36915     10.83260        -0.000663     -0.000380     -0.000107
      2.61905     12.51691      7.19019         0.000370     -0.000486     -0.000103
      9.22125      1.78209      0.70257         0.000833     -0.000419     -0.000923
      3.40748      9.14284      7.83760         0.000140     -0.001112      0.000731
      8.11942      4.39171      4.47487        -0.000210      0.000291      0.000281
      8.23852      5.53881      0.83339         0.000611      0.000283      0.000028
      9.76044      8.34973      9.87302         0.001253     -0.000710      0.000033
      0.86438      6.84169      6.47989        -0.000464      0.001162      0.000996
      4.03149      7.19546      5.04317         0.000252      0.000091      0.000179
      0.97663      8.55991      1.79245        -0.001196      0.000650      0.000073
      8.42341     11.98914      9.36207        -0.000468      0.000012      0.000478
      6.70640      9.71242      6.62166        -0.000331     -0.000239     -0.000019
      9.87334     10.06745      5.18500         0.000267     -0.001115     -0.000855
      2.31522      4.91831      2.30285         0.000382     -0.000233     -0.000287
      2.09403      1.48307      3.90606        -0.000600      0.001165      0.000140
      5.42403      8.81702     10.89727        -0.000354      0.000510      0.000608
      6.39123      5.05619     10.83394        -0.000266     -0.000500     -0.000181
      6.57707      6.14888      7.16387        -0.000304     -0.000093     -0.000144
      5.31399      8.09080      0.76810         0.000365     -0.000505     -0.000433
      8.64549     15.42462      7.75860         0.000609     -0.001477      0.000127
      4.16104     10.75889      4.50149         0.000187     -0.000308      0.000264
      4.34862     11.85042      0.83099         0.000236      0.000266      0.000124
      5.85195     14.63994      9.86958         0.000130     -0.000154     -0.000575
      6.05558     13.17157      6.45339        -0.000001      0.000601      0.000631
      9.18615     13.51896      4.96308        -0.000755     -0.000634     -0.000288
      4.88752      2.26798      1.79549        -0.000013      0.000011      0.000379
      3.27992      5.67608      9.44428         0.000281      0.000815      0.000003
      1.55264      3.38985      6.70120         0.000798      0.000842      0.000320
      4.68322      3.73629      5.21176        -0.000102     -0.001038     -0.000578
      7.45737     11.23401      2.22141         0.000054     -0.000930     -0.000026
      3.33474      7.70332      2.58377         0.001501     -0.001306      0.000225
      7.40197      9.20379      9.08085        -0.001768      0.001322     -0.000153
      7.25693      1.33209      2.51942         0.000758     -0.000755      0.000390
      3.48410     15.57880      9.14468        -0.000834      0.000558     -0.000500
 -----------------------------------------------------------------------------------
    total drift:                               -0.000536      0.006604     -0.002171
```

The levels, in eV, are:

```
on the mesh  k = 0.0000 0.0000 0.5000  spin 1  highest filled 0.8486  lowest empty 2.9601
on the mesh  k = 0.5000 0.5000 0.0000  spin 1  highest filled 0.7647  lowest empty 2.9148
at an edge   k = 0.3333 0.5000 0.5000  spin 1  highest filled 0.7980  lowest empty 2.9201
at an edge   k = 0.3333 0.5000 0.0000  spin 1  highest filled 0.7814  lowest empty 2.9164
at an edge   k = 0.3333 0.5000 0.5000  spin 2  highest filled 0.7360  lowest empty 4.4079
at an edge   k = 0.3333 0.5000 0.0000  spin 2  highest filled 0.7128  lowest empty 4.3684
```

The gap is 2.9148 − 0.8486 = 2.0662 eV.

Together, the points are:

| pressure (GPa) | volume (Å³/atom) | energy (meV/atom) | a, b, c (Å) | space group | gap (eV) | cell's moment (μB) | largest atom's moment (μB) | Ag–Br (Å) | Al–Br (Å) | Al–O (Å) | Cr–Br (Å) | Cr–O (Å) | Ga–Br (Å) | Ga–O (Å) |
| --- | --- | --- | --- | --- | --- | --- | --- | --- | --- | --- | --- | --- | --- | --- |
| 0.000 | 29.606 | 0.00 | 9.3081, 13.2675, 13.3123 | P1 | 1.954 | 12.00 | 2.52 | 2.7309 | 2.3159 | 1.7542 | 2.5326 | 1.9764 | 2.3427 | 1.8510 |
| 0.498 | 28.470 | 1.53 | 9.2208, 13.0948, 13.0835 | P-1 | 1.989 | 12.00 | 2.52 | 2.7279 | 2.3128 | 1.7520 | 2.5250 | 1.9752 | 2.3395 | 1.8488 |
| 1.490 | 26.902 | 10.71 | 9.1406, 12.8517, 12.7105 | P-1 | 2.062 | 12.00 | 2.51 | 2.7264 | 2.3077 | 1.7482 | 2.5115 | 1.9740 | 2.3337 | 1.8445 |
| 1.996 | 26.246 | 17.71 | 9.1403, 12.7297, 12.5259 | P-1 | 2.066 | 12.00 | 2.50 | 2.7346 | 2.3058 | 1.7466 | 2.5053 | 1.9745 | 2.3318 | 1.8437 |

By 2.00 GPa the crystal's lengths have changed by -3.94% on average, and its mean bond lengths by +0.13% for Ag–Br, -0.44% for Al–Br, -0.43% for Al–O, -1.08% for Cr–Br, -0.10% for Cr–O, -0.47% for Ga–Br and -0.40% for Ga–O. The columns of bonds follow the same pairs of atoms at every pressure, those that at rest are within 1.2 times an atom's nearest distance and under 1 Å longer than the sum of the covalent radii, or else under 1.1 times that sum, counting only a cation's distances to anions. No kind of bond shortens nearly as much as the cell, so the volume is lost largely by bending or from the spaces between the polyhedra.

The Birch–Murnaghan equation of third order is P = (3K/2)(x⁷ − x⁵)[1 + (3/4)(K′ − 4)(x² − 1)], with x = (V₀/V)^(1/3). With V₀ held at 29.606 Å³/atom, a fit to 4 points gives K = 11.5 ± 0.5 GPa and K′ = 6.11 ± 0.86, where the error bars are the standard errors of the fit. It returns the pressures 0.000 0.509 1.478 2.002 GPa, and misses none by more than 0.012. A single crystal under pressure has the same stress everywhere, so K should equal Reuss's bound from the elastic tensor, which is 10.5 GPa.

The parabola through the three points nearest to zero pressure gives the gap a slope of +67.7 ± 31.9 meV/GPa. Against the logarithm of the volume the slope, which is the gap's deformation potential, is -0.71 ± 0.50 eV. The error bar is the largest change as further points join the fit.

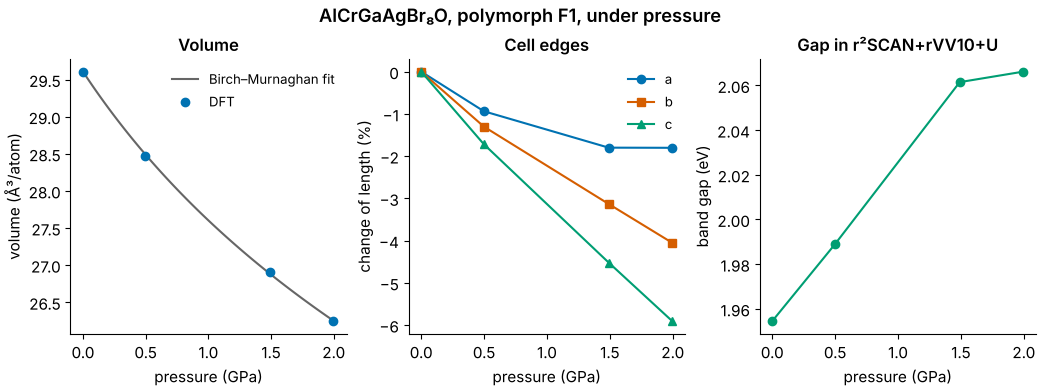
The volume of polymorph F1 against pressure (left), and the change in its cell's edges (middle) and its gap in DFT (right). That is the conventional P1 cell of these runs, whose a, b and c at rest are 9.31, 13.27 and 13.31 Å. At 2.00 GPa the volume is 11.3% smaller than at rest.

### As a strained film

The (0 0 1) planes are the lattice's most widely spaced, with the normal (0.00, 0.00, 1.00), and are the one orientation tried for a film. That plane is stretched or squeezed equally in all directions, as a substrate would hold it, with a positive misfit for a stretch, while the atoms, the thickness and the tilt of the cell's third axis relax. The cell is bulk crystal, with no surface or interface.

At a misfit of -2.0% the points were:

```
point 1
DAV:  40    -0.708012428824E+03    0.57669E-06   -0.17152E-06  7104   0.134E-02
   1 F= -.70801243E+03 E0= -.70801243E+03  d E =-.142335E-39  mag=    12.0000
  in kB       0.93953     1.59260    -2.92000     0.15665     0.05446     0.08789
  largest force 23.3 meV/Å
point 2
DAV:  15    -0.708016753115E+03    0.11809E-05   -0.30774E-06  7040   0.169E-02
   1 F= -.70801675E+03 E0= -.70801675E+03  d E =-.263533E-35  mag=    12.0000
  in kB       1.47088     1.75241    -2.32216     0.19668    -0.01112    -0.00022
  largest force 14.3 meV/Å
point 3
DAV:  10    -0.708016904779E+03    0.10174E-05   -0.39765E-06  7296   0.315E-02
   1 F= -.70801690E+03 E0= -.70801690E+03  d E =-.612282E-35  mag=    12.0000
  in kB       1.72252     2.13132    -2.05709     0.16921     0.00722    -0.03390
  largest force 27.9 meV/Å
point 4
DAV:  13    -0.708016901541E+03    0.45084E-06   -0.42422E-06  7216   0.155E-02
   1 F= -.70801690E+03 E0= -.70801690E+03  d E =-.362932E-34  mag=    12.0000
  in kB       1.43730     1.79195    -2.35094     0.16420     0.01245    -0.01591
  largest force 14.7 meV/Å
point 5
DAV:   8    -0.708016879917E+03    0.20154E-06   -0.16704E-05 10336   0.270E-02
   1 F= -.70801688E+03 E0= -.70801688E+03  d E =-.588685E-34  mag=    12.0000
  in kB       1.42298     1.82115    -2.39728     0.14678     0.02693    -0.03876
  largest force 11.4 meV/Å
point 6
DAV:   9    -0.708016824237E+03    0.86183E-06   -0.96414E-06  8552   0.269E-02
   1 F= -.70801682E+03 E0= -.70801682E+03  d E =-.732184E-34  mag=    12.0000
  in kB       1.49936     1.92748    -2.30214     0.15257     0.02562    -0.04184
  largest force 14.6 meV/Å
point 7
DAV:  33    -0.708017008667E+03   -0.15218E-05   -0.58898E-06  7784   0.180E-02
   1 F= -.70801701E+03 E0= -.70801701E+03  d E =-.167610E-51  mag=    12.0001
  in kB       1.39641     1.79899    -2.41166     0.15021     0.02267    -0.03247
  largest force 8.8 meV/Å
```

The last point's cell, positions and forces are:

```
  volume of cell :     1512.17
      direct lattice vectors                 reciprocal lattice vectors
     9.121937000  0.021301700 -0.002424500     0.109652199 -0.011277568  0.000091111
     1.330262000 12.933900400 -0.035325400    -0.000187384  0.077263995 -0.026169626
     0.435641000  4.339230200 12.808155000     0.000020240  0.000210962  0.078003098

 POSITION                                       TOTAL-FORCE (eV/Angst)
 -----------------------------------------------------------------------------------
      1.87411     12.07016      3.30312        -0.004314      0.002904     -0.001850
      9.01525      5.22839      9.46774         0.003779     -0.002500      0.002611
      5.75946      5.60534      3.26823        -0.001568      0.001623      0.000348
      5.13019     11.69437      9.50242         0.002183     -0.001188      0.000520
      4.22434     10.52973     10.45761         0.000938      0.000753     -0.000991
      6.66636      6.76875      2.31263         0.000368     -0.001903      0.000725
      4.57022      4.32676      3.18132         0.000327      0.001824      0.002002
      6.31838     12.97381      9.58984        -0.000069     -0.000584     -0.001773
      8.68260      4.88560      7.57345        -0.002492      0.002833      0.001111
      2.20643     12.41265      5.19750         0.001309     -0.001953     -0.001884
      4.76663     11.35006      7.56965        -0.000685      0.001164      0.001449
      6.12322      5.94992      5.20102         0.001307     -0.000853     -0.002276
      9.73556     10.75625      3.14343         0.003250      0.003279      0.006222
      1.15474      6.54191      9.62584        -0.003635     -0.005760     -0.004426
      8.07708      4.01531     10.51466         0.005534      0.006333     -0.002496
      2.81110     13.28409      2.25688         0.001960     -0.007863      0.000862
      7.44159      7.93324      4.25489         0.000106      0.000665     -0.000738
      1.74138     15.52508     11.61856        -0.000562     -0.001703     -0.001145
      2.59842     11.46676     11.69179        -0.001641      0.000299     -0.000055
      2.63904     12.72717      7.66078        -0.000030     -0.000957     -0.001316
      9.14736      1.77444      1.15309        -0.002602      0.002008      0.001930
      3.45012      9.36523      8.51484        -0.000259     -0.000396      0.000991
      8.24922      4.57046      5.11026         0.000224      0.000836      0.001689
      8.29148      5.83053      1.07835         0.001752      0.000084      0.000168
      9.61921      8.34045     10.95390        -0.000146      0.001419      0.002340
      0.90722      7.02747      7.27339         0.000066     -0.001245      0.003330
      4.08904      7.33623      5.46407        -0.000964      0.001004     -0.001182
      1.27211      8.95841      1.81509         0.000906     -0.002271     -0.001604
      8.39246     12.28065     10.23362        -0.000564      0.001194     -0.000435
      6.80228      9.96602      7.30558         0.000564     -0.000881      0.001955
      9.98370     10.26943      5.49572        -0.000165      0.001182     -0.002510
      2.49718      5.02158      2.53719         0.000450      0.000566      0.000724
      2.19678      1.48456      4.31482         0.000298      0.000881      0.000633
      5.60858      9.10000     11.60517         0.000163     -0.000203     -0.000393
      6.45222      5.02140     11.73461        -0.002269     -0.001257     -0.000034
      6.54715      6.25948      7.64784         0.000365      0.000202     -0.000915
      5.28405      8.19933      1.16347         0.000814      0.001146     -0.000652
      8.69078     15.81515      8.45691        -0.000880     -0.000481     -0.000885
      4.34336     11.04139      5.12263        -0.000502     -0.000523      0.000534
      4.43760     12.27869      1.03806         0.000256      0.002066     -0.000253
      5.72438     14.75994     10.90081        -0.000357      0.001339      0.000449
      6.12009     13.50365      7.28466        -0.000241     -0.000850      0.000326
      9.28159     13.80209      5.45478        -0.000479      0.000938     -0.001021
      5.16411      2.53994      1.87119        -0.000480     -0.001078     -0.001235
      3.23122      5.78621     10.26651        -0.001334      0.000145      0.001458
      1.60618      3.49445      7.31654         0.000786     -0.000740      0.001818
      4.76730      3.79820      5.48700         0.000357      0.000634     -0.000829
      7.65935     11.51196      2.50216        -0.000327     -0.000511     -0.001467
      3.28764      7.74600      3.02264        -0.003818      0.002970      0.003847
      7.60811      9.55912      9.74659        -0.000616     -0.005329     -0.003910
      7.18890      1.28758      3.04297         0.003060      0.005310      0.002189
      3.69748     16.01020      9.72911        -0.000125     -0.004575     -0.003952
 -----------------------------------------------------------------------------------
    total drift:                                0.000970     -0.007277      0.002014
```

The levels, in eV, are:

```
on the mesh  k = 0.5000 0.5000 0.0000  spin 1  highest filled 0.0410  lowest empty 1.9471
at an edge   k = 0.3333 0.5000 0.5000  spin 1  highest filled 0.0403  lowest empty 1.9545
at an edge   k = 0.3333 0.5000 0.0000  spin 1  highest filled 0.0345  lowest empty 1.9536
at an edge   k = 0.3333 0.5000 0.5000  spin 2  highest filled -0.0008  lowest empty 3.5392
at an edge   k = 0.3333 0.5000 0.0000  spin 2  highest filled -0.0132  lowest empty 3.5137
```

The gap is 1.9471 − 0.0410 = 1.9061 eV.

At a misfit of +2.0% the points were:

```
point 1
DAV:  34    -0.708016490402E+03    0.19532E-05   -0.14191E-06  7104   0.133E-02
   1 F= -.70801649E+03 E0= -.70801649E+03  d E =-.517070E-60  mag=    12.0000
  in kB      -4.47779    -5.40952    -1.73201     0.41372    -0.02499    -0.03809
  largest force 19.9 meV/Å
point 2
DAV:  15    -0.708020569302E+03   -0.18024E-05   -0.41584E-06  8152   0.172E-02
   1 F= -.70802057E+03 E0= -.70802057E+03  d E =-.127978E-49  mag=    12.0000
  in kB      -4.81168    -5.47471    -2.21027     0.42963    -0.00094    -0.04700
  largest force 16.4 meV/Å
point 3
DAV:  12    -0.708020555553E+03   -0.15085E-05   -0.11161E-05  9728   0.223E-02
   1 F= -.70802056E+03 E0= -.70802056E+03  d E =-.877529E-44  mag=    12.0000
  in kB      -4.83521    -5.46391    -2.15181     0.31736     0.00040    -0.03858
  largest force 16.7 meV/Å
point 4
DAV:  12    -0.708020559089E+03   -0.43798E-06   -0.28050E-06  6624   0.212E-02
   1 F= -.70802056E+03 E0= -.70802056E+03  d E =-.224687E-40  mag=    12.0000
  in kB      -4.91572    -5.62444    -2.31838     0.34556     0.02117    -0.02507
  largest force 15.8 meV/Å
point 5
DAV:  34    -0.708020410730E+03   -0.25272E-05   -0.12573E-05 10152   0.223E-02
   1 F= -.70802041E+03 E0= -.70802041E+03  d E =-.698069E-65  mag=    11.9999
  in kB      -5.12502    -5.75859    -2.42832     0.31273    -0.01134    -0.03889
  largest force 16.1 meV/Å
point 6
DAV:  12    -0.708020912443E+03    0.93449E-06   -0.77930E-06  8448   0.204E-02
   1 F= -.70802091E+03 E0= -.70802091E+03  d E =-.272217E-52  mag=    12.0000
  in kB      -4.76722    -5.51953    -2.15669     0.37640     0.02726    -0.04517
  largest force 21.4 meV/Å
point 7
DAV:  42    -0.708020969220E+03    0.10955E-05   -0.11034E-06  7800   0.103E-02
   1 F= -.70802097E+03 E0= -.70802097E+03  d E =-.239397E-18  mag=    12.0000
  in kB      -4.85662    -5.52572    -2.13863     0.33241     0.00752    -0.03429
  largest force 3.6 meV/Å
```

The last point's cell, positions and forces are:

```
  volume of cell :     1569.74
      direct lattice vectors                 reciprocal lattice vectors
     9.494229500  0.022192700  0.070227500     0.105357280 -0.010832338 -0.000652068
     1.384512900 13.461839400  0.069501600     0.000032056  0.074424557 -0.027852776
     0.549785000  4.606344300 12.309105600    -0.000601279 -0.000358426  0.081401658

 POSITION                                       TOTAL-FORCE (eV/Angst)
 -----------------------------------------------------------------------------------
      1.96795     12.58070      3.22804        -0.001240      0.000081     -0.000233
      9.46354      5.51277      9.22067         0.000611     -0.000089     -0.000111
      6.02513      5.85641      3.18892        -0.000783     -0.000255     -0.000749
      5.40600     12.23941      9.26035         0.000380      0.000782      0.000821
      4.50056     11.07232     10.21665         0.000005      0.000716      0.000845
      6.92956      7.02482      2.23341         0.000103     -0.000427     -0.000906
      4.85273      4.55664      3.16790         0.000086      0.000327     -0.000271
      6.57825     13.53932      9.28062        -0.000114     -0.000156      0.000027
      9.08207      5.13161      7.34110        -0.001065     -0.000718      0.000311
      2.34934     12.96339      5.10725         0.000838      0.001197     -0.000669
      5.00340     11.85779      7.34022         0.000519      0.001297      0.000514
      6.42748      6.23672      5.10936        -0.000615     -0.000809     -0.000586
     10.22199     11.23831      3.22230        -0.000361      0.000147      0.002535
      1.20718      6.85713      9.22685         0.001237     -0.000498     -0.001871
      8.51705      4.30911     10.27323        -0.000500     -0.001253      0.001970
      2.91354     13.78428      2.17468        -0.000918      0.000199     -0.001636
      7.76740      8.19081      4.14795         0.000135      0.000742      0.000380
      1.88465     16.32436     11.36585         0.002759      0.001390      0.001850
      2.81964     11.95485     11.42160        -0.001386      0.001141      0.000276
      2.92850     13.32766      7.52003        -0.000140      0.001615      0.001935
      9.54386      1.76518      1.07984        -0.000980      0.000940     -0.000468
      3.66113      9.90597      8.30300         0.000310     -0.000578     -0.000509
      8.50385      4.76930      4.92784        -0.000215     -0.001673     -0.001638
      8.61087      6.14407      1.02765         0.001315     -0.001115     -0.000262
     10.02934      8.75706     10.48917         0.001948     -0.000044     -0.001752
      1.00644      7.22582      6.85327         0.000066     -0.000973     -0.002426
      4.43407      7.68663      5.38597        -0.000442      0.000982      0.000704
      1.39888      9.33661      1.96250        -0.001320      0.000158      0.001182
      8.65618     12.86005      9.95039         0.000109     -0.000667      0.000017
      6.99532     10.40542      7.06626         0.000635     -0.000249     -0.000732
     10.42205     10.87158      5.59653         0.000461      0.000956      0.002366
      2.77543      5.23866      2.49966        -0.001298     -0.001405     -0.000380
      3.69635     14.93290      4.16711        -0.000152      0.000810     -0.000848
      5.91604      9.62832     11.31920         0.001238     -0.000746      0.000159
      6.81849      5.26505     11.43518        -0.000727     -0.000724     -0.000124
      6.99475      6.59512      7.50781        -0.000034      0.000863      0.001975
      5.51375      8.46929      1.13170        -0.000820      0.001037     -0.000549
      7.73565      3.16109      8.27970         0.000224     -0.000659      0.000756
      4.43555     11.49788      4.94197         0.000155     -0.000398     -0.001925
      4.61253     12.83034      1.01176         0.000592     -0.000638      0.000337
      5.96235     15.42437     10.44811         0.000961      0.001707     -0.000056
      6.43550     13.95858      6.94960        -0.000116      0.001037     -0.000872
      9.84361     14.42622      5.45236        -0.000276      0.001120      0.001271
      5.46755      2.67176      1.99926        -0.000510     -0.001142     -0.000230
      3.28527      6.10733      9.89821         0.000498     -0.001110      0.000319
      1.58921      3.67118      6.99470        -0.000156     -0.001364     -0.001033
      4.99771      4.13400      5.49822        -0.000150     -0.000405      0.000849
      8.14482     11.98969      2.55016        -0.000348     -0.000052     -0.000231
      3.47091      7.98075      2.96316        -0.000941     -0.000859     -0.000760
      7.96113     10.11963      9.48953         0.000634      0.000113      0.000399
      7.54365      1.25814      2.94702        -0.000060     -0.000323     -0.000179
      3.88616     16.83913      9.50145        -0.000154     -0.000029      0.000212
 -----------------------------------------------------------------------------------
    total drift:                               -0.002397     -0.002241     -0.002004
```

The levels, in eV, are:

```
on the mesh  k = 0.0000 0.0000 0.0000  spin 1  highest filled -0.2713  lowest empty 1.7449
on the mesh  k = 0.5000 0.5000 0.0000  spin 1  highest filled -0.2855  lowest empty 1.7175
at an edge   k = 0.3333 0.5000 0.5000  spin 1  highest filled -0.2807  lowest empty 1.7223
at an edge   k = 0.3333 0.5000 0.0000  spin 1  highest filled -0.2863  lowest empty 1.7205
at an edge   k = 0.3333 0.5000 0.5000  spin 2  highest filled -0.3519  lowest empty 3.2947
at an edge   k = 0.3333 0.5000 0.0000  spin 2  highest filled -0.3374  lowest empty 3.2345
```

The gap is 1.7175 − (-0.2713) = 1.9888 eV.

The stress that the unstrained cell keeps does work on any strain, which would favour one sign. So the strain energy is the energy less V₀ σ₀:ε, where ε is the whole strain of the relaxed cell. Together, the points are:

| misfit (%) | energy (meV/atom) | strain energy (meV/atom) | from the elastic tensor (meV/atom) | mean tension in the plane (GPa) | strain along the normal (%) | space group | gap (eV) | cell's moment (μB) | largest atom's moment (μB) |
| --- | --- | --- | --- | --- | --- | --- | --- | --- | --- |
| -2.0 | 1.34 | 1.38 | 1.29 | -0.388 | 2.27 | P1 | 1.906 | 12.00 | 2.52 |
| 0.0 | 0.00 | 0.00 | 0.00 | 0.000 | 0.00 | P1 | 1.954 | 12.00 | 2.52 |
| 2.0 | 1.26 | 1.20 | 1.29 | 0.299 | -2.00 | P-1 | 1.989 | 12.00 | 2.52 |

The elastic tensor gives this plane a biaxial modulus M of 17.5 GPa, an energy of M e² per volume, and a strain along the normal of -1.06 e. The strain energies depart from that as the response stops being linear.

A strain can split a band edge or change which band it is, so the gap's slope is given for each side, from the unstrained point and the nearest other. For each 1% by which the misfit rises it is +24 meV when squeezed and +17 meV when stretched.

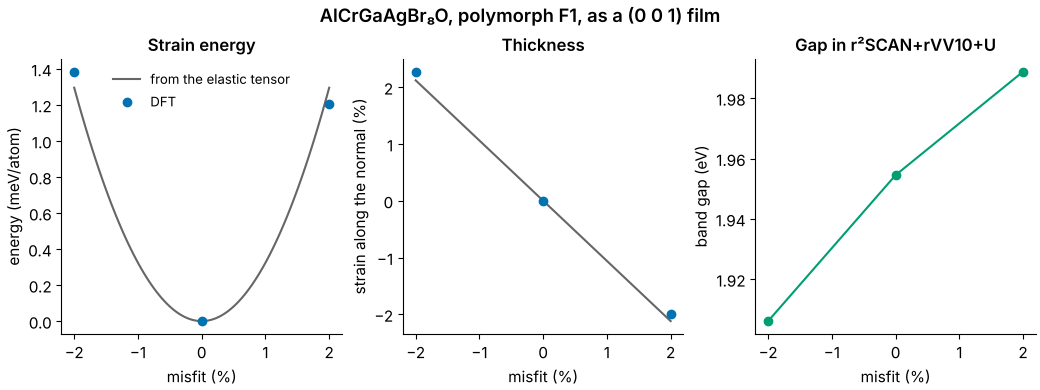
The strain energy of polymorph F1 when its (0 0 1) plane is stretched or squeezed equally in all directions (left), and its strain along the normal (middle) and its gap in DFT (right). The grey lines are what the elastic tensor predicts.

### How far to trust it

The error bars are those of the fits, and leave out the functional's error and the effect of temperature. These runs follow this polymorph alone, in its own cell and symmetry, so they would miss most transitions. These gaps are those of r²SCAN+rVV10+U, which are usually too small, so their changes mean more than their sizes.

## Ideal strength of AlCrGaAgBr8O, polymorph F1

The ideal strength is the highest stress that a perfect crystal bears before it gives way. A real one fails at its flaws far sooner, but the ideal strength sets the limit, and shows which bonds go first and whether shear or tension is the easier way to fail.

This polymorph has several orderings, and the values are for one of them: F1-7, 52 atoms in P1, standing for 50% of the weight at 300 K.

The settings and the unstrained structure are those of the elastic constants: VASP with plane waves up to 600 eV and r²SCAN+rVV10 with a Hubbard U of 2.3 eV on Cr's d shell (fitted to HSE06's moment), in a cell of 52 atoms with a 2×2×2 k-mesh. There is no spin–orbit coupling. The spins are parallel, since no other order had been established for this structure in a cell of this size. A load is applied in steps, each to the last one's relaxed cell. One strain is imposed, and the other five and the atoms relax until those stresses match the unstrained cell's, to forces under 10 meV/Å, or 20 after eight points. A relaxation starts from a guess in the open learned potential PET-OMat, where that stays near the start. That guess could break a bond too soon, so where the stress falls by over 3% straight after its highest, the step is done again without it. A load ends once its stress has fallen by about 2% from its highest, or after twelve steps or 1,200 core-hours, or at a step that doesn't settle. So only the first peak is found, which may be a slip or a change of structure rather than a fracture. The first pull is across the most widely spaced planes. The shear slides the most widely spaced planes along their shortest repeat, in one sense only. The cell keeps whatever symmetry the load leaves it, so a weaker way of failing that breaks that symmetry, or needs a larger cell, would be missed. The numbers of k-points and of points in the Fourier grids stay as they were, so along a stretch the k-mesh gets finer and the grids coarser.

For each point the listings have VASP's last cycle, its energy in eV and its stress, and then the largest force. The stress is in kbar, in the order xx, yy, zz, xy, yz, zx, and is positive in compression. In the tables it is multiplied by −0.1 and resolved on the load. It is the true stress, and the strain is the engineering one. Normal stresses first have the finite basis's offset taken off, which is 0.206 GPa, with tension positive, times the unstrained volume over the cell's own. The unstrained cell keeps a stress of 0.022 0.015 0.021 -0.001 0.002 0.001 GPa, with tension positive and in the order xx, yy, zz, yz, xz, xy. Indices are the conventional cell's, and Cartesian directions refer to the frame that has x along a and y in the plane of a and b. The unstrained cell's last point was:

```
DAV:  14    -0.708086659192E+03   -0.45547E-08   -0.49314E-08  5445   0.205E-03
   1 F= -.70808666E+03 E0= -.70808666E+03  d E =-.287683E-16  mag=    12.0000
  in kB      -2.27715    -2.20604    -2.27317    -0.00652     0.01061    -0.01921
```

Gaps are followed on the k-mesh alone, whose points are in the calculated cell's reciprocal vectors, so the true one may be smaller.

The levels, in eV, are:

```
on the mesh  k = 0.0000 0.0000 0.0000  spin 1  highest filled -0.1198  lowest empty 1.8650
on the mesh  k = 0.5000 0.5000 0.0000  spin 1  highest filled -0.1316  lowest empty 1.8347
```

The gap is 1.8347 − (-0.1198) = 1.9545 eV.

### The pull across (0 0 1)

In Cartesian axes the pull is along (0.00, 0.00, 1.00). Each step adds a strain of 4% to the last cell.

Step 1:

```
point 1
DAV:  32    -0.708004594617E+03    0.10434E-05   -0.92621E-06  8848   0.262E-02
   1 F= -.70800459E+03 E0= -.70800459E+03  d E =-.189997E-45  mag=    12.0000
  in kB      -1.74538    -1.70493    -5.82183     0.03416     0.04678     0.10094
  largest force 34.0 meV/Å
point 2
DAV:  15    -0.708008810535E+03   -0.36207E-06   -0.11944E-05 10120   0.295E-02
   1 F= -.70800881E+03 E0= -.70800881E+03  d E =-.102953E-34  mag=    12.0000
  in kB      -2.28161    -2.29171    -6.23839     0.05783     0.02423    -0.01798
  largest force 37.9 meV/Å
point 3
DAV:  16    -0.708009458778E+03    0.12695E-05   -0.61647E-06  7912   0.278E-02
   1 F= -.70800946E+03 E0= -.70800946E+03  d E =-.113384E-27  mag=    12.0000
  in kB      -2.28968    -2.28457    -6.07656     0.04900    -0.00766    -0.00193
  largest force 20.6 meV/Å
point 4
DAV:  16    -0.707990516201E+03   -0.25659E-05   -0.94920E-06  9776   0.260E-02
   1 F= -.70799052E+03 E0= -.70799052E+03  d E =-.261581E-23  mag=    12.0000
  in kB      -2.48033    -2.26279    -5.70994     0.00133    -0.04205     0.02151
  largest force 98.6 meV/Å
point 5
DAV:  18    -0.708008499767E+03    0.16015E-06   -0.44400E-06  7256   0.223E-02
   1 F= -.70800850E+03 E0= -.70800850E+03  d E =-.341839E-24  mag=    12.0000
  in kB      -2.23274    -2.17366    -5.88237    -0.02316    -0.01114     0.00201
  largest force 39.5 meV/Å
point 6
DAV:  35    -0.708009495583E+03    0.17891E-05   -0.12996E-06  7104   0.114E-02
   1 F= -.70800950E+03 E0= -.70800950E+03  d E =-.265452E-39  mag=    12.0000
  in kB      -2.32860    -2.30932    -6.11617     0.03941    -0.00096    -0.00718
  largest force 14.3 meV/Å
point 7
DAV:  12    -0.708009900929E+03    0.34571E-06   -0.30049E-06  6920   0.197E-02
   1 F= -.70800990E+03 E0= -.70800990E+03  d E =-.129029E-32  mag=    12.0000
  in kB      -2.26547    -2.15599    -6.06566    -0.00441     0.01073    -0.01969
  largest force 16.4 meV/Å
point 8
DAV:  38    -0.708009886770E+03    0.16277E-05   -0.38525E-06  8520   0.156E-02
   1 F= -.70800989E+03 E0= -.70800989E+03  d E =-.699520E-13  mag=    12.0000
  in kB      -2.31006    -2.20117    -6.10792    -0.00690     0.01235    -0.02114
  largest force 15.0 meV/Å
point 9
DAV:   9    -0.708010011353E+03   -0.91784E-06   -0.18233E-05 13755   0.273E-02
   1 F= -.70801001E+03 E0= -.70801001E+03  d E =-.188433E-11  mag=    12.0000
  in kB      -2.20919    -2.12725    -5.99506     0.00443    -0.00286    -0.01483
  largest force 23.4 meV/Å
point 10
DAV:  10    -0.708009983045E+03    0.79234E-06   -0.96825E-06 10590   0.143E-02
   1 F= -.70800998E+03 E0= -.70800998E+03  d E =-.241302E-81  mag=    12.0000
  in kB      -2.22341    -2.12791    -6.03054    -0.00731     0.00565    -0.01995
  largest force 18.1 meV/Å
point 11
DAV:   8    -0.708009984319E+03   -0.22388E-05   -0.99306E-06  9690   0.158E-02
   1 F= -.70800998E+03 E0= -.70800998E+03  d E =-.127045E-78  mag=    12.0000
  in kB      -2.18850    -2.10826    -5.99327    -0.00029    -0.00407    -0.02284
  largest force 22.8 meV/Å
point 12
DAV:   7    -0.708010116305E+03    0.25487E-05   -0.44032E-06  8115   0.167E-02
   1 F= -.70801012E+03 E0= -.70801012E+03  d E =-.185744E-75  mag=    12.0000
  in kB      -2.25799    -2.16902    -6.05225     0.00252    -0.00486    -0.02726
  largest force 8.4 meV/Å
```

The last point's cell, positions and forces are:

```
  volume of cell :     1566.35
      direct lattice vectors                 reciprocal lattice vectors
     9.188825794  0.058081454 -0.002428708     0.108901094 -0.011586459  0.000090623
     1.392186828 13.084867649 -0.037394601    -0.000489731  0.076402751 -0.025723306
     0.455993907  4.387749975 13.023709272     0.000018902  0.000217212  0.076709199

 POSITION                                       TOTAL-FORCE (eV/Angst)
 -----------------------------------------------------------------------------------
      1.96594     12.20745      3.38142        -0.000074     -0.000748      0.000093
      9.07220      5.32854      9.60234         0.000212      0.000636     -0.000194
      5.85235      5.68902      3.35217         0.000398     -0.000347     -0.000014
      5.18739     11.84662      9.63169        -0.000402      0.000245     -0.000139
      4.28699     10.67775     10.59085        -0.000044     -0.000203     -0.000312
      6.75353      6.85719      2.39287        -0.000100      0.000400      0.000377
      4.66232      4.41011      3.25037        -0.000311      0.000020      0.000034
      6.37648     13.12634      9.73395         0.000597      0.000026     -0.000083
      8.75214      4.97823      7.70519         0.000260     -0.000062     -0.000331
      2.28654     12.55704      5.27866         0.000115      0.000201      0.000462
      4.84130     11.49631      7.69566         0.000291      0.000127      0.000164
      6.19840      6.03959      5.28813        -0.000014      0.000115     -0.000120
      9.88929     10.93377      3.21166        -0.000538     -0.000437      0.000948
      1.15017      6.60054      9.77273         0.000364      0.000638     -0.001567
      8.14688      4.11165     10.65740        -0.000959     -0.000762      0.000350
      2.88985     13.42627      2.32662         0.001571      0.001514     -0.000909
      7.53299      8.01923      4.33899        -0.000452      0.000262     -0.000667
      1.81878     15.74219     11.75609        -0.000968     -0.000269      0.000167
      2.65997     11.59369     11.84423        -0.000054     -0.000461     -0.000386
      2.71643     12.88264      7.74529         0.000064      0.000808     -0.000278
      9.21650      1.79466      1.22882         0.001452     -0.000107      0.000169
      3.50806      9.51560      8.64457         0.000445     -0.000243      0.000609
      8.32230      4.65173      5.23884         0.000307     -0.000587     -0.000086
      8.38011      5.94058      1.13951        -0.000043      0.000643      0.000251
      9.67797      8.43380     11.11041         0.000029      0.000056     -0.001067
      0.93452      7.08535      7.41685        -0.000221     -0.000112     -0.000269
      4.16562      7.43867      5.54083         0.000248     -0.000173      0.000239
      1.36253      9.10186      1.87273        -0.000762      0.000107      0.000796
      8.44716     12.42834     10.39076        -0.001011      0.000560      0.000496
      6.87506     10.09876      7.44234        -0.000382     -0.000169     -0.000030
     10.10646     10.44844      5.56708         0.000891      0.000617     -0.000434
      2.59230      5.10950      2.59330         0.000687     -0.000810      0.000134
      3.61909     14.55829      4.35288         0.000658      0.001337      0.000039
      5.68583      9.25971     11.74044        -0.000253     -0.000178      0.000293
      6.51290      5.08182     11.89893        -0.000104      0.000216     -0.000288
      6.61864      6.36023      7.73858         0.000223      0.000020      0.000082
      5.35574      8.27609      1.24291         0.000092     -0.000214     -0.000972
      7.41754      2.97866      8.63153        -0.000035     -0.000738      0.000099
      4.42130     11.17686      5.24485         0.000486      0.000823     -0.000307
      4.52440     12.45704      1.08491         0.000466     -0.000199      0.000050
      5.77058     14.90770     11.05316        -0.000211     -0.000082     -0.000334
      6.21727     13.65197      7.42376        -0.000299      0.000840     -0.000283
      9.43162     13.99785      5.53429         0.000844      0.001062      0.000141
      5.26698      2.62779      1.93194         0.000339      0.000229      0.000651
      3.22164      5.83450     10.42470        -0.000616      0.000248     -0.000604
      1.60601      3.53572      7.45070        -0.000532     -0.001001     -0.000252
      4.82082      3.88508      5.56077         0.000565     -0.000737      0.000205
      7.81687     11.69836      2.56045         0.000153      0.000421      0.000676
      3.34465      7.83903      3.10041         0.002211     -0.002671      0.000498
      7.69726      9.69928      9.88269        -0.006641     -0.003845     -0.000250
      7.25792      1.33116      3.12938         0.006452      0.004506      0.002952
      3.77798     16.20167      9.85585        -0.005393     -0.001522     -0.000799
 -----------------------------------------------------------------------------------
    total drift:                               -0.003841     -0.002393     -0.000261
```

The levels, in eV, are:

```
on the mesh  k = 0.5000 0.5000 0.0000  spin 1  highest filled -0.2148  lowest empty 1.6654
```

The gap is 1.6654 − (-0.2148) = 1.8802 eV.

Step 2:

```
point 1
DAV:  48    -0.707782789651E+03    0.20979E-05   -0.74413E-07  7800   0.899E-03
   1 F= -.70778279E+03 E0= -.70778279E+03  d E =-.720152E-57  mag=    12.0000
  in kB      -1.59778    -1.57128    -9.30398     0.03876     0.11881     0.08529
  largest force 29.6 meV/Å
point 2
DAV:  14    -0.707787961133E+03   -0.16336E-05   -0.20394E-06  7530   0.141E-02
   1 F= -.70778796E+03 E0= -.70778796E+03  d E =-.160558E-54  mag=    12.0000
  in kB      -2.05541    -2.09583    -9.35938     0.04185     0.00801     0.03050
  largest force 12.5 meV/Å
point 3
DAV:  11    -0.707788660865E+03   -0.19949E-05   -0.29016E-06  7470   0.142E-02
   1 F= -.70778866E+03 E0= -.70778866E+03  d E =-.264643E-50  mag=    12.0000
  in kB      -2.18596    -2.13872    -9.23109     0.00193    -0.01461    -0.02045
  largest force 12.1 meV/Å
point 4
DAV:  11    -0.707788520922E+03   -0.89705E-06   -0.20985E-05 15330   0.269E-02
   1 F= -.70778852E+03 E0= -.70778852E+03  d E =-.303537E-45  mag=    12.0000
  in kB      -2.32332    -2.17739    -9.02200    -0.02507    -0.00122    -0.05818
  largest force 27.2 meV/Å
point 5
DAV:  10    -0.707789126905E+03   -0.12909E-05   -0.69247E-06  9735   0.193E-02
   1 F= -.70778913E+03 E0= -.70778913E+03  d E =-.127415E-41  mag=    12.0000
  in kB      -2.30191    -2.16400    -9.00277    -0.02268     0.02392    -0.04583
  largest force 13.1 meV/Å
point 6
DAV:  11    -0.707789708123E+03    0.14835E-05   -0.55026E-06  8970   0.221E-02
   1 F= -.70778971E+03 E0= -.70778971E+03  d E =-.334206E-31  mag=    12.0000
  in kB      -2.07129    -2.05407    -9.09091     0.01881     0.05588     0.02829
  largest force 42.0 meV/Å
point 7
DAV:  11    -0.707790211202E+03   -0.15814E-06   -0.16001E-06  7200   0.148E-02
   1 F= -.70779021E+03 E0= -.70779021E+03  d E =-.113493E-19  mag=    12.0000
  in kB      -2.11720    -2.06673    -8.99401     0.00394     0.02390    -0.00502
  largest force 26.5 meV/Å
point 8
DAV:  12    -0.707790214937E+03   -0.39514E-06   -0.23696E-06  7620   0.197E-02
   1 F= -.70779021E+03 E0= -.70779021E+03  d E =-.555961E-18  mag=    12.0000
  in kB      -2.24831    -2.18201    -8.93671    -0.02003    -0.02195    -0.03903
  largest force 43.4 meV/Å
point 9
DAV:   9    -0.707790617270E+03   -0.13399E-05   -0.87263E-06 10665   0.190E-02
   1 F= -.70779062E+03 E0= -.70779062E+03  d E =-.832282E-17  mag=    12.0000
  in kB      -2.26745    -2.17999    -8.87138    -0.02537    -0.00493    -0.04967
  largest force 17.1 meV/Å
```

The last point's cell, positions and forces are:

```
  volume of cell :     1604.58
      direct lattice vectors                 reciprocal lattice vectors
     9.117407598  0.096964436 -0.003359214     0.109809493 -0.012146090  0.000050942
     1.437581233 12.996428028 -0.084131974    -0.000826611  0.076877264 -0.024467446
     0.470569851  4.311038571 13.529482246     0.000022124  0.000475039  0.073760522

 POSITION                                       TOTAL-FORCE (eV/Angst)
 -----------------------------------------------------------------------------------
      2.01889     12.08926      3.56496        -0.002122      0.000623      0.002192
      9.00803      5.31791      9.87660         0.002486     -0.001905     -0.002213
      5.84397      5.64207      3.54246         0.001224     -0.000254     -0.000322
      5.18303     11.76974      9.90021         0.000225      0.000005     -0.000022
      4.29496     10.60181     10.87388         0.001256     -0.000658     -0.000327
      6.73353      6.80921      2.56919        -0.000795      0.000052      0.000064
      4.64975      4.36795      3.42237         0.000095     -0.000444      0.001531
      6.37747     13.04365     10.01995         0.000202      0.001062     -0.000536
      8.70468      4.96609      7.97536        -0.001487      0.004397      0.004936
      2.32193     12.44273      5.46614        -0.000304     -0.004474     -0.005875
      4.85079     11.41812      7.96077         0.000849      0.000507     -0.003644
      6.17685      5.99266      5.48191        -0.002096      0.000933      0.003702
      9.85878     10.86631      3.37359         0.005625      0.011098      0.005373
      1.16902      6.53921     10.06807        -0.001064     -0.001832     -0.001405
      8.10107      4.09672     10.94409        -0.003732      0.003472      0.016367
      2.92590     13.31087      2.49787        -0.002484     -0.006391     -0.013934
      7.50069      7.97847      4.52023         0.000433     -0.000930     -0.001004
      1.89609     15.61538     12.00909         0.000594     -0.000944     -0.000100
      2.69231     11.51989     12.15858         0.000453     -0.000480      0.000329
      2.70616     12.77070      7.94872        -0.002296      0.001283     -0.003443
      9.13039      1.79202      1.43320        -0.000840      0.000163     -0.001607
      3.52852      9.43149      8.92323        -0.000556      0.000901      0.000709
      8.32022      4.63822      5.49308         0.001690     -0.000324      0.003237
      8.33523      5.88916      1.28477        -0.000727      0.000929     -0.000908
      9.62887      8.35873     11.47567         0.000352      0.002240      0.002161
      0.93706      7.05605      7.72015         0.000395      0.000511     -0.000361
      4.12752      7.37197      5.72767        -0.000422     -0.000926     -0.000112
      1.40025      9.04879      1.96485        -0.000104     -0.003305     -0.002175
      8.45921     12.34672     10.64079        -0.000840      0.000889      0.002422
      6.90109     10.04030      7.71551         0.000934      0.000543     -0.000218
     10.09142     10.35161      5.72187         0.000142     -0.001843      0.000628
      2.56830      5.06576      2.80203         0.000506     -0.001285     -0.003120
      3.64585     14.44848      4.52790         0.000069     -0.001307     -0.004321
      5.70280      9.20238     12.03595        -0.000776      0.001569      0.002590
      6.49612      5.05922     12.23280        -0.000991      0.001365      0.001622
      6.55367      6.31569      7.94714        -0.000688     -0.000967     -0.002760
      5.32794      8.21124      1.40756         0.000239     -0.001751     -0.003200
      7.37890      2.96135      8.91389         0.000676      0.000010      0.003039
      4.47435     11.09538      5.49538         0.001833      0.000150      0.002069
      4.53325     12.35137      1.20997         0.000028     -0.001873     -0.001492
      5.77816     14.78149     11.39968        -0.000341     -0.000213     -0.000045
      6.20165     13.59654      7.71564         0.000217      0.000932      0.000048
      9.37908     13.90358      5.70891         0.000037     -0.000886     -0.000345
      5.24914      2.63047      2.04241        -0.000103     -0.000672     -0.001053
      3.24890      5.77205     10.68920        -0.000981      0.001041      0.001188
      1.64636      3.50374      7.73145         0.000232      0.001138      0.000176
      4.82484      3.81493      5.72669        -0.000603     -0.000833      0.000109
      7.77852     11.63327      2.75266         0.000729     -0.002275     -0.001167
      3.33490      7.79625      3.28437         0.007106      0.002274      0.001962
      7.69589      9.61597     10.15843        -0.006496     -0.004808     -0.004007
      7.18792      1.35653      3.35092         0.003623     -0.000814     -0.006107
      3.83590     16.04706     10.08811        -0.001400      0.004307      0.009368
 -----------------------------------------------------------------------------------
    total drift:                               -0.003415     -0.004621      0.000416
```

The levels, in eV, are:

```
on the mesh  k = 0.5000 0.5000 0.0000  spin 1  highest filled -0.3485  lowest empty 1.4725
```

The gap is 1.4725 − (-0.3485) = 1.8210 eV.

Step 3:

```
point 1
DAV:  31    -0.706886667987E+03   -0.98713E-06   -0.17107E-05 10304   0.319E-02
   1 F= -.70688667E+03 E0= -.70688667E+03  d E =-.758824E-36  mag=    12.0001
  in kB     -10.77921   -11.00275   -37.98953     0.70730    -0.45280    -1.03597
  largest force 636.0 meV/Å
point 2
DAV:  21    -0.707454221550E+03    0.16903E-05   -0.24741E-06  7344   0.151E-02
   1 F= -.70745422E+03 E0= -.70745422E+03  d E =-.104618E-14  mag=    12.0000
  in kB      -1.67464    -1.23787    -7.01533     0.11231    -0.22152    -0.16820
  largest force 152.2 meV/Å
point 3
DAV:  15    -0.707481164242E+03    0.20400E-05   -0.13316E-05 10568   0.253E-02
   1 F= -.70748116E+03 E0= -.70748116E+03  d E =-.108132E-11  mag=    12.0000
  in kB      -2.17927    -2.02909   -10.74285    -0.00639    -0.09305     0.03730
  largest force 51.0 meV/Å
point 4
DAV:  18    -0.707487150820E+03   -0.12524E-05   -0.11102E-05  9952   0.176E-02
   1 F= -.70748715E+03 E0= -.70748715E+03  d E =-.117424E-26  mag=    12.0000
  in kB      -2.43686    -2.42513   -10.46940    -0.06453    -0.08970     0.14223
  largest force 73.1 meV/Å
point 5
DAV:  37    -0.707487145161E+03    0.15943E-05   -0.28256E-06  7104   0.150E-02
   1 F= -.70748715E+03 E0= -.70748715E+03  d E =-.308015E-20  mag=    12.0000
  in kB      -2.23561    -2.23177   -10.30037    -0.06282    -0.09233     0.13847
  largest force 73.9 meV/Å
point 6
DAV:  13    -0.707494128533E+03   -0.44775E-06   -0.10290E-05 10216   0.213E-02
   1 F= -.70749413E+03 E0= -.70749413E+03  d E =-.654285E-17  mag=    12.0000
  in kB      -2.12769    -2.08849    -9.17888     0.01392    -0.01117     0.02444
  largest force 49.0 meV/Å
point 7
DAV:  13    -0.707494413542E+03   -0.23817E-05   -0.12715E-05 10360   0.249E-02
   1 F= -.70749441E+03 E0= -.70749441E+03  d E =-.643295E-15  mag=    12.0000
  in kB      -2.10488    -2.00712    -8.81016     0.04508    -0.00493    -0.07250
  largest force 48.1 meV/Å
point 8
DAV:  35    -0.707494440891E+03    0.87923E-06   -0.37516E-06  7168   0.208E-02
   1 F= -.70749444E+03 E0= -.70749444E+03  d E =-.811208E-22  mag=    11.9999
  in kB      -2.06402    -1.96724    -8.78022     0.04376     0.00495    -0.08584
  largest force 48.2 meV/Å
point 9
DAV:  14    -0.707494773788E+03    0.17622E-05   -0.99970E-06 10400   0.198E-02
   1 F= -.70749477E+03 E0= -.70749477E+03  d E =-.595692E-16  mag=    12.0000
  in kB      -2.21167    -2.15230    -8.94947    -0.01495    -0.05037    -0.02924
  largest force 47.1 meV/Å
point 10
DAV:  43    -0.707494776206E+03    0.64101E-07   -0.48665E-06  9240   0.117E-02
   1 F= -.70749478E+03 E0= -.70749478E+03  d E =-.449696E-41  mag=    12.0000
  in kB      -2.12197    -2.06332    -8.85124    -0.01613    -0.05302    -0.02188
  largest force 47.2 meV/Å
point 11
DAV:  11    -0.707495649033E+03    0.15168E-05   -0.11932E-05 11820   0.179E-02
   1 F= -.70749565E+03 E0= -.70749565E+03  d E =-.108514E-37  mag=    12.0000
  in kB      -2.14022    -2.06229    -9.01317     0.00315    -0.01596    -0.02690
  largest force 43.0 meV/Å
point 12
DAV:   9    -0.707496316123E+03    0.24568E-05   -0.11109E-05 11775   0.230E-02
   1 F= -.70749632E+03 E0= -.70749632E+03  d E =-.119275E-35  mag=    12.0000
  in kB      -2.14681    -2.06650    -9.05445    -0.00506    -0.01882    -0.02893
  largest force 17.4 meV/Å
```

The last point's cell, positions and forces are:

```
  volume of cell :     1660.85
      direct lattice vectors                 reciprocal lattice vectors
     9.097551111  0.118247956  0.003540315     0.110081404 -0.012438121 -0.000118731
     1.465050150 12.967730303 -0.163532990    -0.000991015  0.076935563 -0.023067204
     0.491691338  4.217552063 14.045589098    -0.000039285  0.000898897  0.070928187

 POSITION                                       TOTAL-FORCE (eV/Angst)
 -----------------------------------------------------------------------------------
      2.04755     12.01709      3.74401        -0.001143      0.000088     -0.001580
      9.00786      5.29204     10.14110         0.000653     -0.000787      0.001386
      5.84045      5.58394      3.78993         0.000307     -0.000821      0.000334
      5.21614     11.72433     10.09544         0.000590      0.000250     -0.000058
      4.33334     10.56352     11.08318        -0.000048      0.000772     -0.001195
      6.72411      6.74422      2.80231        -0.000768     -0.001533      0.001575
      4.64069      4.31447      3.67641        -0.000856     -0.000482      0.000469
      6.41555     12.99409     10.20914         0.000508      0.000093     -0.000728
      8.69852      4.93413      8.24112         0.000898      0.002097      0.000062
      2.35801     12.37414      5.64403        -0.001148     -0.002601      0.001173
      4.87981     11.36366      8.15887        -0.000580     -0.001821     -0.000448
      6.17704      5.94451      5.72650         0.000854      0.001028     -0.000160
      9.86055     10.82138      3.57198         0.001641      0.008029      0.015403
      1.19698      6.48504     10.31372        -0.003352     -0.003589     -0.015324
      8.10982      4.07804     11.22728        -0.003781      0.010717     -0.009940
      2.94301     13.23396      2.65815         0.009396     -0.005237      0.012318
      7.49706      7.92553      4.74416         0.000012     -0.000080      0.000103
      1.96243     15.55025     12.19520        -0.000347     -0.000588      0.000334
      2.74432     11.49120     12.37705         0.000035      0.000017      0.000032
      2.73302     12.70826      8.12957         0.000001     -0.001586      0.000858
      9.08974      1.76308      1.69355         0.000533     -0.000314     -0.001095
      3.56042      9.38217      9.14138        -0.000109     -0.000248     -0.000353
      8.32360      4.59936      5.75575         0.000361      0.000603      0.000182
      8.31284      5.81514      1.50917        -0.000059      0.000712     -0.000809
      9.64921      8.33069     11.72936        -0.000597     -0.000463      0.001613
      0.94563      7.00596      7.96816         0.000214      0.000069      0.001166
      4.12424      7.31835      5.96998        -0.000091     -0.000715     -0.000065
      1.40914      8.97712      2.15540        -0.000059     -0.000077     -0.001638
      8.50377     12.29685     10.80467         0.000458     -0.000784      0.000824
      6.93294      9.99025      7.91539         0.000078      0.000449     -0.000176
     10.11248     10.30138      5.91743        -0.001286     -0.001035     -0.001871
      2.55306      5.01259      3.08000        -0.000426      0.000184     -0.000576
      3.67857     14.37276      4.68540        -0.000090      0.000259      0.002850
      5.75097      9.17836     12.24999        -0.000213     -0.000772     -0.000059
      6.52080      5.04987     12.52755        -0.000274     -0.000989      0.000860
      6.54583      6.27760      8.19426        -0.000561     -0.000220      0.000648
      5.30763      8.13027      1.63510         0.000106      0.000191     -0.000027
      7.37678      2.93645      9.20053        -0.000665     -0.000145     -0.001118
      4.51143     11.03150      5.69078        -0.000257     -0.000585     -0.001099
      4.53209     12.26359      1.35659         0.000247     -0.000116     -0.000354
      5.82359     14.72255     11.60495        -0.000064      0.000685     -0.000056
      6.22239     13.54830      7.90655         0.000315     -0.000884     -0.000459
      9.39442     13.85322      5.90306        -0.001103     -0.000620     -0.000377
      5.23161      2.58501      2.28145         0.000047     -0.000848     -0.000081
      3.28389      5.71988     10.90949        -0.000120     -0.000836      0.001516
      1.66183      3.45416      7.98441         0.000270      0.000025      0.000369
      4.83357      3.76050      5.97912        -0.000198      0.000282      0.000355
      7.77318     11.58650      2.97660        -0.001236      0.000179     -0.001700
      3.32876      7.75654      3.53311         0.003251      0.007313     -0.003991
      7.73009      9.55261     10.35205        -0.005429     -0.009172      0.001585
      7.16781      1.35281      3.63555         0.005715      0.011986      0.002237
      3.88487     15.95363     10.25317        -0.001629     -0.008082     -0.002914
 -----------------------------------------------------------------------------------
    total drift:                                0.004805      0.011638     -0.002634
```

The levels, in eV, are:

```
on the mesh  k = 0.5000 0.5000 0.0000  spin 1  highest filled -0.5615  lowest empty 1.2419
```

The gap is 1.2419 − (-0.5615) = 1.8034 eV.

The table follows the longest of each kind of bond that the unstrained crystal has, which are the contacts within 1.2 times an atom's nearest distance and under 1 Å longer than the sum of the covalent radii, or else under 1.1 times that sum, counting only a cation's distances to anions. Together, the steps are:

| strain (%) | stress (GPa) | energy (meV/atom) | volume (Å³/atom) | space group | gap on the mesh (eV) | cell's moment (μB) | largest atom's moment (μB) | longest Ag–Br (Å) | longest Al–Br (Å) | longest Al–O (Å) | longest Cr–Br (Å) | longest Cr–O (Å) | longest Ga–Br (Å) | longest Ga–O (Å) |
| --- | --- | --- | --- | --- | --- | --- | --- | --- | --- | --- | --- | --- | --- | --- |
| 0.00 | 0.021 | 0.00 | 29.606 | P1 | 1.954 | 12.00 | 2.52 | 2.885 | 2.393 | 1.759 | 2.576 | 1.998 | 2.430 | 1.858 |
| 4.00 | 0.403 | 1.47 | 30.122 | P-1 | 1.880 | 12.00 | 2.53 | 2.893 | 2.397 | 1.760 | 2.579 | 1.998 | 2.433 | 1.858 |
| 8.16 | 0.690 | 5.69 | 30.857 | P-1 | 1.821 | 12.00 | 2.53 | 2.898 | 2.400 | 1.761 | 2.583 | 1.999 | 2.436 | 1.858 |
| 12.49 | 0.715 | 11.35 | 31.939 | P-1 | 1.803 | 12.00 | 2.53 | 2.909 | 2.401 | 1.761 | 2.584 | 1.998 | 2.439 | 1.861 |

In the relaxed steps the other five stresses stay within 0.007 GPa of the unstrained cell's. The first step's rise in stress over its strain is 9.5 GPa, where the elastic tensor, calculated separately, gives 9.7 for a very small one. The work of a step is the mean of stress times volume at its two ends, times its logarithmic strain, summed over the components. Up to step 3 that comes to 10.9 meV per atom, against a rise in energy of 11.4.

The stress was at its highest in the last relaxed step, and the steps ended there, so that stress, 0.71 GPa at a strain of 12.5%, is only a lower bound on this path's strength.

### The shear on (0 0 −1) along [1 0 0]

In Cartesian axes the plane's normal is (0.00, 0.00, -1.00), and the side that it faces slides along (1.00, 0.00, 0.00). Each step adds a strain of 5.3% to the last cell.

Step 1:

```
point 1
DAV:  42    -0.708022762012E+03    0.90120E-06   -0.14162E-06  6960   0.132E-02
   1 F= -.70802276E+03 E0= -.70802276E+03  d E =-.469478E-44  mag=    12.0000
  in kB      -2.08916    -2.05769    -2.15544    -0.01008     0.05915     1.80451
  largest force 21.9 meV/Å
point 2
DAV:  13    -0.708026169248E+03    0.22090E-05   -0.16423E-05 12088   0.257E-02
   1 F= -.70802617E+03 E0= -.70802617E+03  d E =-.202128E-41  mag=    12.0000
  in kB      -2.21451    -2.07865    -2.32135     0.02822     0.02468     2.23862
  largest force 20.9 meV/Å
point 3
DAV:  11    -0.708026564255E+03   -0.12823E-05   -0.34153E-06  7128   0.236E-02
   1 F= -.70802656E+03 E0= -.70802656E+03  d E =-.736411E-41  mag=    12.0000
  in kB      -2.32099    -2.22985    -2.34338     0.00812     0.01168     2.17358
  largest force 11.0 meV/Å
point 4
DAV:  11    -0.708026902267E+03    0.11884E-05   -0.47159E-06  7552   0.226E-02
   1 F= -.70802690E+03 E0= -.70802690E+03  d E =-.101205E-40  mag=    12.0000
  in kB      -2.31753    -2.26634    -2.27337    -0.01603     0.01018     2.17311
  largest force 15.4 meV/Å
point 5
DAV:   9    -0.708026711465E+03    0.21030E-05   -0.11335E-05  9120   0.224E-02
   1 F= -.70802671E+03 E0= -.70802671E+03  d E =-.166612E-39  mag=    12.0000
  in kB      -2.34912    -2.27156    -2.32427    -0.02288     0.01432     2.19652
  largest force 17.8 meV/Å
point 6
DAV:   9    -0.708027017172E+03   -0.12230E-05   -0.22919E-06  6528   0.189E-02
   1 F= -.70802702E+03 E0= -.70802702E+03  d E =-.307949E-39  mag=    12.0000
  in kB      -2.22530    -2.13489    -2.20283    -0.04827     0.00783     2.21376
  largest force 15.2 meV/Å
point 7
DAV:  31    -0.708027072234E+03   -0.20545E-05   -0.70717E-06  8288   0.196E-02
   1 F= -.70802707E+03 E0= -.70802707E+03  d E =-.542791E-66  mag=    12.0000
  in kB      -2.20303    -2.11135    -2.17855    -0.04072     0.00788     2.21204
  largest force 12.8 meV/Å
point 8
DAV:  12    -0.708026912957E+03   -0.12578E-06   -0.22182E-06  6944   0.190E-02
   1 F= -.70802691E+03 E0= -.70802691E+03  d E =-.167939E-59  mag=    12.0000
  in kB      -2.27622    -2.23360    -2.29408    -0.01358     0.01712     2.15757
  largest force 15.0 meV/Å
point 9
DAV:  10    -0.708026830767E+03   -0.44696E-06   -0.46092E-06  7800   0.192E-02
   1 F= -.70802683E+03 E0= -.70802683E+03  d E =-.423701E-55  mag=    12.0000
  in kB      -2.30875    -2.21791    -2.28334    -0.00945     0.01077     2.19096
  largest force 16.4 meV/Å
point 10
DAV:   9    -0.708026735155E+03    0.23539E-05   -0.29546E-06  7184   0.207E-02
   1 F= -.70802674E+03 E0= -.70802674E+03  d E =-.469639E-52  mag=    12.0000
  in kB      -2.40091    -2.30444    -2.37516     0.03420     0.00246     2.17338
  largest force 26.3 meV/Å
point 11
DAV:  38    -0.708026782451E+03   -0.32029E-06   -0.21382E-06  7080   0.173E-02
   1 F= -.70802678E+03 E0= -.70802678E+03  d E =-.316359E-48  mag=    12.0000
  in kB      -2.38406    -2.29253    -2.36254     0.04143     0.00881     2.17376
  largest force 24.4 meV/Å
point 12
DAV:   9    -0.708027025702E+03   -0.77676E-06   -0.16736E-05 10872   0.329E-02
   1 F= -.70802703E+03 E0= -.70802703E+03  d E =-.449609E-45  mag=    12.0000
  in kB      -2.24154    -2.16717    -2.24796    -0.01174     0.01288     2.16557
  largest force 10.6 meV/Å
```

The last point's cell, positions and forces are:

```
  volume of cell :     1545.43
      direct lattice vectors                 reciprocal lattice vectors
     9.312845507 -0.002110259  0.007264649     0.107371740 -0.010738886  0.005632067
     1.324393791 13.188986540 -0.100753123     0.000037642  0.075616225 -0.026289677
    -0.221852673  4.362725654 12.548061785    -0.000061860  0.000613368  0.079479232

 POSITION                                       TOTAL-FORCE (eV/Angst)
 -----------------------------------------------------------------------------------
      1.67815     12.26888      3.10794         0.000278      0.000775      0.000099
      8.73830      5.28535      9.34778         0.000681     -0.001595      0.000440
      5.65570      5.66617      3.12267        -0.000560      0.000428      0.000770
      4.76200     11.88926      9.33155         0.000811     -0.000567     -0.000638
      3.79473     10.72981     10.23377        -0.000033      0.000099      0.000597
      6.62271      6.82594      2.22058         0.000155     -0.000194     -0.000587
      4.48016      4.37452      3.01920        -0.000174     -0.000347     -0.000270
      5.93785     13.18062      9.43451         0.000199      0.000238      0.000191
      8.46828      4.92655      7.44415        -0.000212     -0.000877     -0.000376
      1.94921     12.62936      5.01100         0.000137      0.001007      0.000412
      4.47106     11.52799      7.38733        -0.000355      0.000195     -0.000736
      5.94632      6.02742      5.06705         0.000127     -0.000088      0.001001
      9.75023     10.91243      2.95219        -0.001147      0.002707     -0.001147
      0.66680      6.64084      9.50616        -0.001509      0.002162     -0.000484
      7.73192      4.08349     10.34509         0.001848     -0.010150     -0.002198
      2.68506     13.46904      2.10918        -0.003618      0.007820      0.002479
      7.33415      7.99255      4.18340         0.000077     -0.000249     -0.000166
      1.14138     15.82316     11.39356        -0.000139      0.000548      0.000964
      2.09293     11.66136     11.37247         0.000540     -0.000067     -0.000110
      2.37438     12.96666      7.46047         0.000023     -0.000256     -0.000027
      9.27570      1.72873      1.05973         0.000170     -0.000740     -0.000404
      3.08243      9.56358      8.27105         0.000077     -0.000182      0.000248
      8.04382      4.59014      4.99430        -0.000204     -0.000151      0.000246
      8.32464      5.89465      1.08194        -0.000347     -0.000294      0.000044
      9.30693      8.48680     10.73987         0.000172     -0.000716      0.000114
      0.56519      7.06255      7.13213         0.000022      0.000018     -0.000251
      3.92339      7.44960      5.25878         0.000189     -0.000024      0.000703
      1.10977      9.06756      1.71671         0.000009      0.000766      0.000157
      7.97406     12.48587     10.19265         0.000059      0.000524     -0.000624
      6.49344     10.10506      7.19557        -0.000164     -0.000026     -0.000538
      9.85232     10.49333      5.32603        -0.000069     -0.000567     -0.000161
      2.44399      5.06913      2.26077         0.000039     -0.000535      0.000628
      3.33548     14.61393      4.14855        -0.000394      0.000655      0.000086
      5.11490      9.25415     11.40581        -0.000085     -0.000172     -0.000145
      6.02553      5.07821     11.46358         0.001768     -0.001072     -0.000457
      6.35805      6.35554      7.50285         0.000293     -0.000368     -0.000354
      5.30251      8.30122      1.04806         0.000488      0.000250      0.000060
      7.08199      2.94079      8.30460         0.000591     -0.000727     -0.000431
      4.05897     11.19966      4.95177        -0.000058      0.000183      0.000237
      4.39128     12.47327      0.99156        -0.001020      0.001093      0.000543
      5.30505     15.03431     10.63358         0.000749      0.000247     -0.000120
      5.89512     13.64465      7.10659        -0.000379      0.000022      0.000111
      9.22863     14.03356      5.21590        -0.000207     -0.000400      0.000610
      5.11282      2.52086      1.81985        -0.000635     -0.000305      0.000104
      2.70941      5.87578     10.24617        -0.000416     -0.000263     -0.000094
      1.18917      3.52283      7.23811         0.000088      0.000192     -0.000739
      4.52293      3.91014      5.34704         0.000467     -0.000137      0.000097
      7.70752     11.67731      2.21149         0.000239      0.000001      0.000040
      3.19239      7.79648      2.76793         0.002282      0.001114      0.004908
      7.22581      9.75842      9.68603        -0.002719     -0.000999     -0.005124
      7.21046      1.20415      2.82097        -0.001747     -0.000655      0.002460
      3.20602     16.34890      9.63258         0.003615      0.001680     -0.002168
 -----------------------------------------------------------------------------------
    total drift:                               -0.000441     -0.000271      0.005166
```

The levels, in eV, are:

```
on the mesh  k = 0.0000 0.0000 0.0000  spin 1  highest filled -0.1589  lowest empty 1.8213
on the mesh  k = 0.5000 0.5000 0.0000  spin 1  highest filled -0.1696  lowest empty 1.7999
```

The gap is 1.7999 − (-0.1589) = 1.9588 eV.

Step 2:

```
point 1
DAV:  37    -0.707549236019E+03   -0.15002E-05   -0.14428E-06  8070   0.118E-02
   1 F= -.70754924E+03 E0= -.70754924E+03  d E =-.207821E-13  mag=    12.0000
  in kB      -1.28255    -2.00561     1.11121    -1.31292    -0.97167    16.38781
  largest force 713.5 meV/Å
point 2
DAV:  16    -0.707865245780E+03    0.93612E-06   -0.20960E-05 13320   0.231E-02
   1 F= -.70786525E+03 E0= -.70786525E+03  d E =-.305816E-17  mag=    12.0000
  in kB      -0.99013    -1.92378    -1.31436    -0.07738    -0.28387     3.98692
  largest force 63.1 meV/Å
point 3
DAV:  14    -0.707869098876E+03   -0.16226E-05   -0.90597E-06 11130   0.149E-02
   1 F= -.70786910E+03 E0= -.70786910E+03  d E =-.118904E-14  mag=    12.0000
  in kB      -2.34952    -2.13833    -2.32491    -0.01593     0.00506     3.69638
  largest force 56.8 meV/Å
point 4
DAV:  15    -0.707873838901E+03   -0.63732E-06   -0.20962E-05 12315   0.253E-02
   1 F= -.70787384E+03 E0= -.70787384E+03  d E =-.168984E-75  mag=    12.0000
  in kB      -2.44986    -2.30296    -2.42873     0.02095     0.06534     3.49897
  largest force 24.5 meV/Å
point 5
DAV:  13    -0.707870968733E+03    0.15526E-05   -0.24714E-05 13815   0.243E-02
   1 F= -.70787097E+03 E0= -.70787097E+03  d E =-.669310E-60  mag=    12.0000
  in kB      -2.10763    -2.25134    -2.31768     0.04876     0.13411     3.08397
  largest force 98.2 meV/Å
point 6
DAV:  15    -0.707874538961E+03    0.24527E-06   -0.78784E-06  9690   0.179E-02
   1 F= -.70787454E+03 E0= -.70787454E+03  d E =-.734503E-39  mag=    12.0000
  in kB      -2.23446    -2.16894    -2.25369    -0.03717     0.02115     3.32546
  largest force 6.2 meV/Å
```

The last point's cell, positions and forces are:

```
  volume of cell :     1562.25
      direct lattice vectors                 reciprocal lattice vectors
     9.403757763  0.020087794  0.007564318     0.106354819 -0.010930308  0.011185803
     1.374194956 13.135979092 -0.229930264    -0.000141269  0.075696985 -0.025399515
    -0.889086660  4.217728316 12.574842988    -0.000066560  0.001390690  0.079052698

 POSITION                                       TOTAL-FORCE (eV/Angst)
 -----------------------------------------------------------------------------------
      1.52031     12.17162      2.97489         0.001274     -0.002751      0.000046
      8.36984      5.20659      9.37810        -0.001369      0.002574      0.000263
      5.52837      5.60636      3.05156         0.001072     -0.000473     -0.000132
      4.36306     11.77270      9.30068        -0.001094      0.000486      0.000238
      3.34749     10.61256     10.14698         0.001092     -0.000329     -0.000636
      6.54382      6.76667      2.20542        -0.001035      0.000468      0.000395
      4.36584      4.30983      2.88580        -0.001287     -0.000494     -0.001582
      5.52546     13.06934      9.46627         0.001183      0.000691      0.001445
      8.17974      4.86016      7.46268        -0.000135     -0.000270      0.000590
      1.71117     12.51875      4.89006         0.000005      0.000310     -0.000310
      4.16203     11.42212      7.34311        -0.000802      0.000289     -0.000834
      5.72926      5.95689      5.00914         0.000759     -0.000246      0.000969
      9.70073     10.82985      2.75487         0.004962     -0.001649     -0.003233
      0.18913      6.54840      9.59924        -0.003235      0.001434      0.001546
      7.30967      4.00527     10.31902        -0.001546      0.001479     -0.001559
      2.58016     13.37242      2.03328         0.001580     -0.000603      0.000833
      7.14457      7.93656      4.20121        -0.000208     -0.000348      0.000923
      0.60654     15.64550     11.28934        -0.002076     -0.001072      0.002919
      1.59611     11.55742     11.19598        -0.002357      0.001101      0.000512
      2.05330     12.84743      7.35081        -0.000466     -0.000889     -0.000773
      9.28348      1.73240      1.06301         0.002239      0.001125     -0.003366
      2.74659      9.44263      8.15124         0.000300      0.000278     -0.001022
      7.83825      4.53195      5.00173         0.000344      0.000802      0.000826
      8.29518      5.82197      1.15630         0.002393     -0.001155     -0.000388
      8.87371      8.40555     10.82188         0.000185      0.000212      0.000948
      0.18589      6.98612      7.22410        -0.000629     -0.000335      0.000208
      3.68498      7.35903      5.13131         0.000589     -0.000375      0.000584
      1.01615      8.97320      1.53143         0.000286     -0.000399     -0.000361
      7.51801     12.36312     10.31802         0.000160      0.000210      0.000045
      6.20626     10.01987      7.22069        -0.001108      0.000723     -0.001028
      9.70521     10.39267      5.12992         0.000587      0.000300     -0.000244
      2.37347      5.01650      2.03404        -0.000194     -0.000292      0.000065
      3.12014     14.51976      4.10182        -0.000310     -0.000095      0.000936
      4.59522      9.11521     11.37015         0.000184     -0.000284      0.000614
      5.55670      5.01417     11.34945        -0.001939      0.001283      0.000325
      6.05577      6.27329      7.45697        -0.000016     -0.001088     -0.000086
      5.29610      8.26409      0.98219         0.000527      0.000461     -0.001042
      6.77031      2.85893      8.24995         0.000559      0.000203     -0.000829
      3.83527     11.10577      4.89534        -0.000104      0.000820      0.000114
      4.33335     12.36382      1.00289         0.001787     -0.001206     -0.000071
      4.85004     14.91830     10.64774        -0.000294      0.000187      0.000846
      5.58816     13.54778      7.13924        -0.000972      0.000363      0.000232
      9.05804     13.92165      5.03336         0.000088     -0.000465      0.001242
      5.04110      2.46088      1.70415         0.000218     -0.000360     -0.000438
      2.18817      5.76736     10.42787        -0.000075      0.000119      0.000543
      0.83287      3.45720      7.31949        -0.000329      0.000657     -0.001411
      4.30324      3.83110      5.21277         0.000813     -0.000409     -0.000262
      7.70158     11.61115      1.92669         0.000165     -0.000147     -0.000343
      3.12127      7.74909      2.60021         0.000648     -0.000877      0.000794
      6.77053      9.63104      9.75150        -0.002066      0.000222      0.000368
      7.15977      1.19703      2.73326        -0.000171     -0.000910     -0.000376
      2.73074     16.18196      9.61965        -0.000182      0.000726      0.000958
 -----------------------------------------------------------------------------------
    total drift:                               -0.000246     -0.001588     -0.000531
```

The levels, in eV, are:

```
on the mesh  k = 0.5000 0.5000 0.5000  spin 1  highest filled -0.2451  lowest empty 1.7179
on the mesh  k = 0.5000 0.5000 0.0000  spin 1  highest filled -0.2570  lowest empty 1.7137
```

The gap is 1.7137 − (-0.2451) = 1.9588 eV.

The table follows the longest of each kind of bond that the unstrained crystal has, which are the contacts within 1.2 times an atom's nearest distance and under 1 Å longer than the sum of the covalent radii, or else under 1.1 times that sum, counting only a cation's distances to anions. Together, the steps are:

| strain (%) | stress (GPa) | energy (meV/atom) | volume (Å³/atom) | space group | gap on the mesh (eV) | cell's moment (μB) | largest atom's moment (μB) | longest Ag–Br (Å) | longest Al–Br (Å) | longest Al–O (Å) | longest Cr–Br (Å) | longest Cr–O (Å) | longest Ga–Br (Å) | longest Ga–O (Å) |
| --- | --- | --- | --- | --- | --- | --- | --- | --- | --- | --- | --- | --- | --- | --- |
| 0.00 | -0.002 | 0.00 | 29.606 | P1 | 1.954 | 12.00 | 2.52 | 2.885 | 2.393 | 1.759 | 2.576 | 1.998 | 2.430 | 1.858 |
| 5.34 | 0.217 | 1.15 | 29.720 | P-1 | 1.959 | 12.00 | 2.52 | 2.885 | 2.392 | 1.759 | 2.576 | 1.999 | 2.428 | 1.858 |
| 10.80 | 0.333 | 4.08 | 30.043 | P-1 | 1.959 | 12.00 | 2.52 | 2.904 | 2.390 | 1.759 | 2.578 | 1.999 | 2.426 | 1.858 |

In the relaxed steps the other five stresses stay within 0.003 GPa of the unstrained cell's. The first step's rise in stress over its strain is 4.1 GPa, where the elastic tensor, calculated separately, gives 4.4 for a very small one. The work of a step is the mean of stress times volume at its two ends, times its logarithmic strain, summed over the components. Up to step 2 that comes to 3.9 meV per atom, against a rise in energy of 4.1.

The stress was at its highest in the last relaxed step, and the next step did not finish, so that stress, 0.33 GPa at a strain of 10.8%, is only a lower bound on this path's strength.

### All the loads

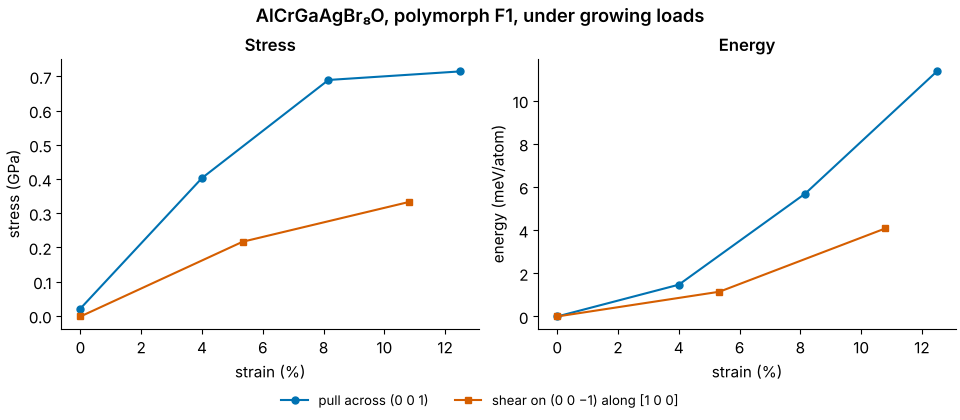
The stress (left) and the energy (right) of polymorph F1 along each load, with the other strains and the atoms relaxed at every step. A curve that ends without a peak gives only a lower bound on its strength.

These strengths are for a perfect crystal at 0 K, with its symmetry kept, and along these loads alone. The weakest direction may be another, and vibrations and flaws would lower them all. Their ranges come from the steps' size alone, and leave out the k-mesh and the functional's error.
